# Simulated properties of Li20Zr2Ti, polymorph F3

Li20Zr2Ti is treated as an alloy, with no charges. A structure search gave the polymorphs and their orderings their names. “The learned potential” is the interatomic potential of that search. Our DFT code, like VASP, is a plane-wave DFT code. These logs supplement a report on the compound, whose other calculations supply the inputs that aren't derived here.

F3-1, one ordering of polymorph F3, as relaxed in r²SCAN+rVV10 with no U, in fractional coordinates:
P1; a 3.022, b 5.902, c 55.144, α 90.5, β 90.2, γ 104.0
Li 0.558 0.539 0.819
Li 0.102 0.649 0.696
Li 0.826 0.020 0.260
Li 0.386 0.182 0.689
Li 0.109 0.599 0.081
Li 0.564 0.496 0.254
Li 0.232 0.829 0.560
Li 0.386 0.132 0.086
Li 0.853 0.055 0.518
Li 0.494 0.387 0.037
Li 0.042 0.450 0.345
Li 0.941 0.325 0.862
Li 0.755 0.894 0.949
Li 0.437 0.246 0.301
Li 0.003 0.358 0.130
Li 0.955 0.275 0.211
Li 0.497 0.434 0.739
Li 0.338 0.084 0.610
Li 0.871 0.150 0.996
Li 0.347 0.111 0.906
Li 0.271 0.008 0.825
Li 0.778 0.966 0.733
Li 0.624 0.619 0.603
Li 0.715 0.865 0.653
Li 0.889 0.221 0.782
Li 0.220 0.806 0.216
Li 0.948 0.300 0.568
Li 0.730 0.830 0.124
Li 0.562 0.513 0.523
Li 0.772 0.905 0.043
Li 0.779 0.953 0.342
Li 0.672 0.796 0.869
Li 0.488 0.377 0.955
Li 0.172 0.720 0.298
Li 0.344 0.054 0.167
Li 0.615 0.586 0.173
Li 0.174 0.752 0.776
Li 0.009 0.399 0.646
Li 0.145 0.678 0.996
Li 0.085 0.580 0.911
Zr 0.196 0.743 0.477
Zr 0.405 0.181 0.394
Zr 0.458 0.265 0.470
Zr 0.666 0.704 0.389
Ti 0.795 0.948 0.435
Ti 0.065 0.495 0.429
Li has 4 to 13 neighbours at 2.85–3.51 Å (uncounted ones from 3.02); Zr has 8 or 9 neighbours at 2.91–3.16 Å (uncounted ones from 3.17); Ti has 12 neighbours at 2.91–3.15 Å.

A calculation below may use another cell or other axes, or relax the structure again.

## Charges and bonding of Li20Zr2Ti in polymorph F3

Values are weighted means over 2 orderings of this polymorph, ordering F3-1 (P1) (97%) and ordering F3-4 (P1) (3%), which together stand for 100% of its weight at 300 K. Each one's share includes the orderings that it stands for, which have no DFT of their own.

Bader's analysis divides space at the surfaces across which the electron density has no gradient, so that each nucleus has a basin. The basins were found in the density of all electrons, rebuilt from the projector-augmented waves, with the weights of Yu and Trinkle in critic2. The smooth valence density was then added up in them, since a grid can't resolve the cusps at the nuclei.

### Ordering F3-1 (P1)

The cell has 46 atoms, and these vectors in Å, which fix the axes x, y and z and all fractional coordinates: a₁ = (3.0222, 0.0320, 0.0000); a₂ = (1.5359, 5.7438, -0.0119); a₃ = (0.1423, 0.6082, 55.1404). The density is that of r²SCAN+rVV10 in VASP at 600 eV, on an 11×6×1 mesh of k-points, and is tabulated on a grid of 54×100×960 points.

```
       N       E                     dE             d eps       ncg     rms          rms(c)
DAV:   1     0.196097938569E+04    0.19610E+04   -0.10836E+05 12496   0.149E+03
DAV:   2     0.495778643238E+01   -0.19560E+04   -0.18652E+04 13432   0.683E+02
DAV:   3    -0.360474157784E+03   -0.36543E+03   -0.35259E+03 17432   0.279E+02
DAV:   4    -0.375025367477E+03   -0.14551E+02   -0.13834E+02 16264   0.672E+01
DAV:   5    -0.375828015319E+03   -0.80265E+00   -0.78673E+00 17736   0.139E+01
DAV:   6    -0.375864162866E+03   -0.36148E-01   -0.35861E-01 17784   0.340E+00    0.742E+01
DAV:   7    -0.376597971579E+03   -0.73381E+00   -0.18193E+02 13112   0.302E+01    0.472E+01
DAV:   8    -0.290710638652E+03    0.85887E+02   -0.17093E+02 16424   0.261E+01    0.580E+01
DAV:   9    -0.294145988986E+03   -0.34354E+01   -0.18335E+01 14312   0.128E+01    0.467E+01
DAV:  10    -0.296007048489E+03   -0.18611E+01   -0.34580E+01 14728   0.141E+01    0.315E+01
DAV:  11    -0.296899841367E+03   -0.89279E+00   -0.36925E+01 15544   0.155E+01    0.181E+01
DAV:  12    -0.294156298831E+03    0.27435E+01   -0.99804E+00 15840   0.753E+00    0.162E+01
DAV:  13    -0.296398993573E+03   -0.22427E+01   -0.98327E-01 16456   0.326E+00    0.194E+01
DAV:  14    -0.292634567895E+03    0.37644E+01   -0.36430E+00 14944   0.314E+00    0.150E+01
DAV:  15    -0.290591838514E+03    0.20427E+01   -0.24604E+00 15264   0.592E+00    0.117E+01
DAV:  16    -0.289909526796E+03    0.68231E+00   -0.43642E+00 15192   0.413E+00    0.968E+00
DAV:  17    -0.288986455945E+03    0.92307E+00   -0.20887E+00 15552   0.494E+00    0.586E+00
DAV:  18    -0.288584139542E+03    0.40232E+00   -0.13633E+00 15400   0.474E+00    0.310E+00
DAV:  19    -0.288503800627E+03    0.80339E-01   -0.25786E-01 16584   0.170E+00    0.248E+00
DAV:  20    -0.288568674950E+03   -0.64874E-01   -0.23731E-01 14424   0.940E-01    0.293E+00
DAV:  21    -0.288489340042E+03    0.79335E-01   -0.85361E-02 15792   0.707E-01    0.233E+00
DAV:  22    -0.288558372220E+03   -0.69032E-01   -0.10120E-01 14896   0.502E-01    0.285E+00
DAV:  23    -0.288438607526E+03    0.11976E+00   -0.12091E-01 15544   0.888E-01    0.161E+00
DAV:  24    -0.288378319403E+03    0.60288E-01   -0.11104E-01 15968   0.104E+00    0.784E-01
DAV:  25    -0.288369241524E+03    0.90779E-02   -0.10529E-02 15920   0.409E-01    0.554E-01
DAV:  26    -0.288364887707E+03    0.43538E-02   -0.25605E-03 16600   0.163E-01    0.478E-01
DAV:  27    -0.288359298789E+03    0.55889E-02   -0.72345E-03 15888   0.298E-01    0.304E-01
DAV:  28    -0.288360737965E+03   -0.14392E-02   -0.32530E-03 15888   0.211E-01    0.234E-01
DAV:  29    -0.288358452247E+03    0.22857E-02   -0.19775E-03 15416   0.123E-01    0.150E-01
DAV:  30    -0.288358190393E+03    0.26185E-03   -0.26795E-04 12888   0.576E-02    0.136E-01
DAV:  31    -0.288356610252E+03    0.15801E-02   -0.12525E-03 12168   0.884E-02    0.106E-01
DAV:  32    -0.288357373331E+03   -0.76308E-03   -0.17987E-04 14728   0.582E-02    0.656E-02
DAV:  33    -0.288357102162E+03    0.27117E-03   -0.47551E-05  7920   0.350E-02    0.549E-02
DAV:  34    -0.288357412795E+03   -0.31063E-03   -0.89801E-05 12088   0.406E-02    0.354E-02
DAV:  35    -0.288357245259E+03    0.16754E-03   -0.12316E-04  6944   0.394E-02    0.181E-02
DAV:  36    -0.288357019171E+03    0.22609E-03   -0.70383E-05  7728   0.322E-02    0.116E-02
DAV:  37    -0.288357062193E+03   -0.43022E-04   -0.69225E-06  6416   0.320E-02    0.772E-03
DAV:  38    -0.288357002517E+03    0.59676E-04   -0.47918E-06  6288   0.245E-02    0.998E-03
DAV:  39    -0.288357080340E+03   -0.77823E-04   -0.15617E-05  6224   0.229E-02    0.441E-03
DAV:  40    -0.288357123298E+03   -0.42958E-04   -0.25346E-06  6136   0.183E-02    0.269E-03
DAV:  41    -0.288357093322E+03    0.29976E-04   -0.27000E-06  6104   0.154E-02    0.334E-03
DAV:  42    -0.288357124416E+03   -0.31095E-04   -0.30596E-06  6072   0.147E-02    0.224E-03
DAV:  43    -0.288357107793E+03    0.16624E-04   -0.12965E-06  5984   0.130E-02    0.226E-03
DAV:  44    -0.288357104782E+03    0.30104E-05   -0.87855E-07  5912   0.103E-02
   1 F= -.28835710E+03 E0= -.28829938E+03  d E =-.115450E+00
```

This is critic2's table, with the atoms in order of atomic number. Volumes are in bohr³, each of 0.14818 Å³. The last column has the valence electrons in each basin, and the columns cp, ncp and mult, which label the sites, aren't used. Nor are Pop and Lap, the sums of the whole density and its Laplacian, which the cusps spoil.

```
* Integrated atomic properties
# Integrable properties 1 to 4
# Id   cp   ncp   Name  Z   mult     Volume            Pop             Lap          electrons
  1    1    1      Li   3   --   3.45248190E+01  2.18351829E+00 -2.68387661E-03  2.18340044E+00
  2    2    2      Li   3   --   3.45754916E+01  2.18391162E+00 -4.85972691E-03  2.18376172E+00
  3    3    3      Li   3   --   3.44073665E+01  2.18441753E+00 -5.68480737E-04  2.18444714E+00
  4    4    4      Li   3   --   3.45823086E+01  2.18337814E+00 -7.93953185E-03  2.18351227E+00
  5    5    5      Li   3   --   3.44944257E+01  2.18454015E+00 -2.30343046E-03  2.18471076E+00
  6    6    6      Li   3   --   3.45389290E+01  2.18249878E+00  3.75899988E-03  2.18290742E+00
  7    7    7      Li   3   --   3.47215973E+01  2.18513426E+00  2.42890732E-03  2.18477144E+00
  8    8    8      Li   3   --   3.45951365E+01  2.18297742E+00 -2.86974970E-03  2.18317781E+00
  9    9    9      Li   3   --   3.13062845E+01  2.17573794E+00  1.10447304E-02  2.17622077E+00
  10   10   10     Li   3   --   3.47204101E+01  2.18344501E+00 -2.46674567E-03  2.18385423E+00
  11   11   11     Li   3   --   3.17898297E+01  2.17650214E+00  1.05721168E-02  2.17640969E+00
  12   12   12     Li   3   --   3.45569136E+01  2.18297190E+00 -1.88150126E-03  2.18327352E+00
  13   13   13     Li   3   --   3.48803578E+01  2.18206777E+00  8.30282683E-04  2.18264580E+00
  14   14   14     Li   3   --   3.47863028E+01  2.18898717E+00  9.19500630E-02  2.18928762E+00
  15   15   15     Li   3   --   3.46340122E+01  2.18304182E+00 -3.16667730E-03  2.18323762E+00
  16   16   16     Li   3   --   3.46058374E+01  2.18282580E+00 -1.23609111E-03  2.18307304E+00
  17   17   17     Li   3   --   3.45047620E+01  2.18316011E+00  2.47851574E-03  2.18372233E+00
  18   18   18     Li   3   --   3.42847525E+01  2.18361235E+00  5.84146820E-02  2.18408051E+00
  19   19   19     Li   3   --   3.45979744E+01  2.18970647E+00 -8.77998180E-03  2.18876156E+00
  20   20   20     Li   3   --   3.46765489E+01  2.18414029E+00  1.51316076E-02  2.18298754E+00
  21   21   21     Li   3   --   3.44910940E+01  2.18375161E+00 -1.31405499E-03  2.18389368E+00
  22   22   22     Li   3   --   3.45307869E+01  2.18285540E+00  1.66613542E-03  2.18336226E+00
  23   23   23     Li   3   --   3.42567061E+01  2.18502398E+00 -5.30045484E-03  2.18444246E+00
  24   24   24     Li   3   --   3.43821533E+01  2.18297433E+00 -2.91879947E-05  2.18344303E+00
  25   25   25     Li   3   --   3.44714803E+01  2.18536168E+00 -6.08673552E-03  2.18370973E+00
  26   26   26     Li   3   --   3.44782232E+01  2.18350178E+00  2.20324994E-03  2.18392204E+00
  27   27   27     Li   3   --   3.45140582E+01  2.18814288E+00 -6.79529068E-04  2.18610400E+00
  28   28   28     Li   3   --   3.46038232E+01  2.18345128E+00  2.06405887E-03  2.18366092E+00
  29   29   29     Li   3   --   3.23431237E+01  2.17472214E+00  1.18453323E-03  2.17495469E+00
  30   30   30     Li   3   --   3.48958981E+01  2.18214559E+00  1.16772680E-03  2.18219659E+00
  31   31   31     Li   3   --   3.28494915E+01  2.17483146E+00 -2.35012735E-02  2.17499570E+00
  32   32   32     Li   3   --   3.45347025E+01  2.18362997E+00 -7.87501264E-04  2.18381332E+00
  33   33   33     Li   3   --   3.47156332E+01  2.18458368E+00 -5.68136068E-03  2.18424054E+00
  34   34   34     Li   3   --   3.50473729E+01  2.18474483E+00  2.60572099E-03  2.18447725E+00
  35   35   35     Li   3   --   3.46237566E+01  2.18338484E+00 -3.21615477E-02  2.18378747E+00
  36   36   36     Li   3   --   3.46315590E+01  2.18309049E+00 -1.42154483E-03  2.18343631E+00
  37   37   37     Li   3   --   3.44910614E+01  2.18403106E+00  3.20378246E-03  2.18384198E+00
  38   38   38     Li   3   --   3.43868151E+01  2.18430240E+00 -3.73760024E-04  2.18364094E+00
  39   39   39     Li   3   --   3.50516015E+01  2.17983332E+00  9.72544389E-04  2.17957467E+00
  40   40   40     Li   3   --   3.45117700E+01  2.18585014E+00 -6.51869980E-03  2.18495395E+00
  41   41   41     Ti   22  --   1.07584463E+02  2.15345280E+01 -2.40180275E-02  1.16000156E+01
  42   42   42     Ti   22  --   1.07773145E+02  2.12466279E+01  5.59454900E-01  1.16136255E+01
  43   43   43     Zr   40  --   2.64661714E+02  3.95025348E+01 -2.05686307E-01  1.30622134E+01
  44   44   44     Zr   40  --   2.14879212E+02  4.90634765E+01  3.04070063E+00  1.24354889E+01
  45   45   45     Zr   40  --   2.20072583E+02  3.92878678E+01  2.30938667E-01  1.25982795E+01
  46   46   46     Zr   40  --   2.65808274E+02  4.01624478E+01 -3.71721542E+00  1.31640120E+01
  47    --   --    ??   --  --   1.06697120E+02  8.23561944E-01  7.16782553E-03  8.23582630E-01
  48    --   --    ??   --  --   1.59464436E+02  1.22420655E+00  2.96614269E-02  1.22423535E+00
  49    --   --    ??   --  --   7.36011820E+01  5.81062452E-01  9.37258775E-04  5.81052138E-01
  50    --   --    ??   --  --   5.78132833E+01  4.49043155E-01 -9.95911013E-03  4.49052167E-01
  51    --   --    ??   --  --   1.02625326E+02  7.94181840E-01  5.09558138E-03  7.94199977E-01
  52    --   --    ??   --  --   8.07986150E+01  6.27621217E-01  4.15410682E-03  6.27600922E-01
  53    --   --    ??   --  --   1.05550417E+02  8.12682996E-01  4.32074115E-03  8.12661295E-01
  54    --   --    ??   --  --   9.78815492E+01  7.59805972E-01  6.57381337E-03  7.59779229E-01
  55    --   --    ??   --  --   5.32027168E+01  4.13624401E-01 -4.14143454E-03  4.13633196E-01
  56    --   --    ??   --  --   2.37076291E+01  1.84128281E-01  2.07781900E-04  1.84132726E-01
  57    --   --    ??   --  --   9.61804195E+01  7.39419115E-01 -8.17715324E-03  7.39398469E-01
  58    --   --    ??   --  --   4.43027159E+01  3.49867689E-01 -1.45837658E-02  3.49863384E-01
  59    --   --    ??   --  --   2.14852481E+01  1.70487041E-01  6.45756345E-04  1.70484637E-01
  60    --   --    ??   --  --   5.09916183E+00  4.05063382E-02 -2.53619417E-04  4.05074011E-02
  61    --   --    ??   --  --   1.88912947E+01  1.49357254E-01 -9.92262367E-05  1.49355286E-01
  62    --   --    ??   --  --   3.05484479E+01  2.33526298E-01  1.58947214E-02  2.33533065E-01
  63    --   --    ??   --  --   7.30015725E+00  5.70450491E-02  7.90641807E-03  5.70437211E-02
  64    --   --    ??   --  --   1.25634286E+01  9.93918340E-02  5.10866509E-04  9.93897327E-02
  65    --   --    ??   --  --   6.26130778E+00  4.84235125E-02 -5.92397370E-04  4.84245141E-02
  66    --   --    ??   --  --   8.82521043E+01  6.82068934E-01  2.25125763E-03  6.82038501E-01
  67    --   --    ??   --  --   3.68546729E+00  2.81781490E-02 -3.51689207E-03  2.81787422E-02
  68    --   --    ??   --  --   4.37304351E+00  3.39710950E-02  5.96716244E-04  3.39700474E-02
  69    --   --    ??   --  --   1.09994583E+01  8.65754437E-02  1.25228123E-03  8.65765498E-02
  70    --   --    ??   --  --   3.05915582E+01  2.39918956E-01  2.21747049E-02  2.39917818E-01
  71    --   --    ??   --  --   5.98630770E+00  4.73602556E-02  2.03445039E-03  4.73599262E-02
  72    --   --    ??   --  --   5.53989234E+00  4.23846399E-02  1.49607731E-03  4.23852013E-02
  73    --   --    ??   --  --   1.08570290E+01  8.58827505E-02 -1.82516300E-03  8.58808816E-02
  74    --   --    ??   --  --   7.03866154E+01  5.50023080E-01 -6.57381438E-03  5.50012319E-01
  75    --   --    ??   --  --   5.27739634E+01  4.11718696E-01 -1.66512877E-03  4.11700580E-01
  76    --   --    ??   --  --   6.30982857E+01  4.94537734E-01  2.26160416E-03  4.94554732E-01
  77    --   --    ??   --  --   1.21865078E+01  9.61604332E-02 -4.65618911E-02  9.61611836E-02
  78    --   --    ??   --  --   4.33037125E-01  3.38272446E-03  1.33236998E-05  3.38280808E-03
  79    --   --    ??   --  --   4.38112748E+01  3.43622764E-01  2.15284442E-03  3.43639112E-01
  80    --   --    ??   --  --   4.56671619E+01  3.55574364E-01 -4.50912078E-04  3.55564961E-01
  81    --   --    ??   --  --   2.88814465E+00  2.26255633E-02  5.15833525E-04  2.26254961E-02
  82    --   --    ??   --  --   2.21795900E+01  1.73822563E-01 -2.53408767E-03  1.73822964E-01
  83    --   --    ??   --  --   7.32015365E+01  5.62899875E-01 -2.14559925E-03  5.62883128E-01
  84    --   --    ??   --  --   4.49374497E+01  3.51081888E-01 -3.08241419E-02  3.51077484E-01
  85    --   --    ??   --  --   4.70195112E+01  3.68578136E-01  1.35593100E-03  3.68570675E-01
  86    --   --    ??   --  --   3.70762346E+01  2.88602571E-01  5.13815638E-04  2.88595823E-01
  87    --   --    ??   --  --   5.14317050E+01  4.02330334E-01  2.63407850E-02  4.02335734E-01
  88    --   --    ??   --  --   4.79064838E+01  3.75232766E-01 -1.39399274E-03  3.75225955E-01
  89    --   --    ??   --  --   5.38094066E+01  4.19653507E-01  4.69934732E-03  4.19645198E-01
  90    --   --    ??   --  --   4.65072199E+01  3.63301209E-01 -5.32726011E-03  3.63314054E-01
  91    --   --    ??   --  --   5.73392150E+01  4.48390698E-01  6.15411464E-03  4.48398391E-01
  92    --   --    ??   --  --   4.81548459E+01  3.76917183E-01  5.22828559E-04  3.76910603E-01
  93    --   --    ??   --  --   4.39818327E+01  3.43890583E-01 -4.00068853E-03  3.43884799E-01
  94    --   --    ??   --  --   1.53251982E+01  1.19829624E-01  6.64833827E-03  1.19826674E-01
  95    --   --    ??   --  --   1.37924675E+01  1.05695103E-01 -2.23944067E-04  1.05692206E-01
  96    --   --    ??   --  --   2.84683966E+01  2.22932463E-01  1.53859503E-03  2.22927003E-01
  97    --   --    ??   --  --   1.75209801E+00  1.33407243E-02 -1.27505226E-03  1.33409501E-02
  98    --   --    ??   --  --   1.59207957E+01  1.24814647E-01  2.05338209E-03  1.24813973E-01
  99    --   --    ??   --  --   4.92254028E+01  3.83239305E-01 -2.32014589E-03  3.83244958E-01
  100   --   --    ??   --  --   3.58539072E+01  2.80399601E-01 -8.31502507E-04  2.80391207E-01
  101   --   --    ??   --  --   5.07272379E+01  3.95850449E-01 -1.73132639E-03  3.95839737E-01
  102   --   --    ??   --  --   5.07977819E+01  3.96232359E-01 -6.29452708E-03  3.96224798E-01
  103   --   --    ??   --  --   3.44317767E+00  2.72039557E-02 -3.05773119E-04  2.72033406E-02
  104   --   --    ??   --  --   5.21815694E+01  4.06830447E-01 -3.43981235E-03  4.06820561E-01
  105   --   --    ??   --  --   4.04589465E+01  3.15031292E-01 -1.52662764E-04  3.15044633E-01
  106   --   --    ??   --  --   3.26740776E+00  2.55590078E-02  2.79859783E-04  2.55602461E-02
  107   --   --    ??   --  --   2.31641787E+00  1.82165031E-02 -2.81322161E-03  1.82165680E-02
  108   --   --    ??   --  --   4.89993836E+01  3.81081632E-01  2.07770480E-02  3.81073112E-01
  109   --   --    ??   --  --   4.23260101E+01  3.29934449E-01  9.72026919E-04  3.29926360E-01
  110   --   --    ??   --  --   3.31794334E+01  2.58812195E-01  3.95882488E-03  2.58805362E-01
  111   --   --    ??   --  --   4.15912291E+01  3.24436180E-01  1.58074618E-03  3.24428648E-01
  112   --   --    ??   --  --   3.04346215E-01  2.39810540E-03 -1.70676456E-04  2.39821160E-03
  113   --   --    ??   --  --   4.16453065E+01  3.24875086E-01 -4.31700337E-04  3.24867281E-01
  114   --   --    ??   --  --   3.71681984E+00  2.92707207E-02  4.21028822E-04  2.92702444E-02
  115   --   --    ??   --  --   5.19709836E+00  4.05462347E-02  4.75609974E-03  4.05463600E-02
  116   --   --    ??   --  --   2.44209706E+00  1.91885692E-02  5.18239591E-05  1.91883249E-02
  117   --   --    ??   --  --   4.44123044E+01  3.46398883E-01  3.82359418E-03  3.46388060E-01
  118   --   --    ??   --  --   3.51603429E+01  2.72343619E-01  2.20956003E-03  2.72338218E-01
  119   --   --    ??   --  --   4.43865611E+01  3.44563190E-01  3.50253214E-02  3.44568610E-01
  120   --   --    ??   --  --   4.71472723E+01  3.66834052E-01 -2.67686546E-03  3.66835432E-01
  121   --   --    ??   --  --   3.45514035E+01  2.68950138E-01  3.03263082E-03  2.68941201E-01
  122   --   --    ??   --  --   1.12859672E+00  8.84665416E-03  6.24573989E-04  8.84649277E-03
  123   --   --    ??   --  --   5.82882263E+00  4.55421062E-02 -2.13840575E-04  4.55410512E-02
  124   --   --    ??   --  --   4.37551159E+01  3.40479963E-01 -3.21967563E-03  3.40469596E-01
  125   --   --    ??   --  --   7.19307785E+00  5.60253523E-02  6.16376476E-04  5.60233572E-02
  126   --   --    ??   --  --   2.05762350E+00  1.60466103E-02  2.91305110E-04  1.60462046E-02
  127   --   --    ??   --  --   2.20087560E+01  1.71094740E-01 -2.04541906E-02  1.71091776E-01
  128   --   --    ??   --  --   3.59992209E+01  2.77182816E-01 -1.26579080E-03  2.77171067E-01
  129   --   --    ??   --  --   4.52740793E+00  3.55207223E-02 -8.91666761E-04  3.55198495E-02
  130   --   --    ??   --  --   5.40450507E+00  4.22002337E-02 -3.39231467E-03  4.22005093E-02
  131   --   --    ??   --  --   7.28421336E+00  5.69867856E-02  5.30392717E-05  5.69849804E-02
  132   --   --    ??   --  --   3.41435741E+01  2.65001219E-01  8.31835355E-04  2.64992542E-01
  133   --   --    ??   --  --   1.21432200E+01  9.46076239E-02  2.07689954E-03  9.46088049E-02
  134   --   --    ??   --  --   3.89554991E+00  3.03663948E-02 -3.11863363E-04  3.03670704E-02
  135   --   --    ??   --  --   8.70994824E+00  6.77568806E-02 -8.15051546E-03  6.77590571E-02
  136   --   --    ??   --  --   1.24860728E+01  9.69226633E-02  7.74721201E-04  9.69239683E-02
  137   --   --    ??   --  --   4.11545640E+01  3.18396705E-01  7.30172772E-04  3.18388041E-01
  138   --   --    ??   --  --   1.23252553E+00  9.65817380E-03 -3.61560601E-05  9.65826793E-03
  139   --   --    ??   --  --   5.51129987E+00  4.29195274E-02  8.15797949E-04  4.29215055E-02
  140   --   --    ??   --  --   3.19381765E+01  2.47865940E-01  9.19059671E-03  2.47870988E-01
  141   --   --    ??   --  --   1.04098890E+00  8.08133858E-03 -2.42810376E-05  8.08098830E-03
  142   --   --    ??   --  --   2.90216690E-01  2.27498616E-03 -3.08341564E-05  2.27494145E-03
  143   --   --    ??   --  --   2.71091293E+00  2.11530703E-02 -6.20763815E-04  2.11534377E-02
  144   --   --    ??   --  --   3.33613561E+01  2.59337354E-01  2.90566186E-03  2.59330433E-01
  145   --   --    ??   --  --   7.17935605E-01  5.59904967E-03  1.50129139E-04  5.59894353E-03
  146   --   --    ??   --  --   2.37278579E+00  1.85843033E-02 -1.14113717E-04  1.85842012E-02
  147   --   --    ??   --  --   6.09370248E+00  4.77572572E-02 -4.60853026E-04  4.77562642E-02
  148   --   --    ??   --  --   9.95549546E+00  7.73074565E-02  3.55026663E-04  7.73071384E-02
  149   --   --    ??   --  --   3.48518107E+01  2.69996458E-01 -8.22196521E-03  2.69995981E-01
  150   --   --    ??   --  --   3.27121699E-01  2.50729903E-03  1.83416957E-05  2.50723672E-03
  151   --   --    ??   --  --   1.90746805E+00  1.48712729E-02  4.10236914E-04  1.48714568E-02
  152   --   --    ??   --  --   3.60367297E+00  2.82147553E-02 -3.13124412E-04  2.82142407E-02
  153   --   --    ??   --  --   3.84898072E+00  3.01521440E-02  1.58037286E-04  3.01514248E-02
  154   --   --    ??   --  --   7.74740614E+00  6.04970385E-02 -6.95477347E-04  6.04959826E-02
  155   --   --    ??   --  --   4.61936576E-01  3.60396411E-03 -4.55039177E-04  3.60393433E-03
  156   --   --    ??   --  --   3.36278734E+01  2.60389968E-01 -7.51110845E-03  2.60387034E-01
  157   --   --    ??   --  --   6.25075146E-01  4.87137419E-03 -7.60828728E-04  4.87131193E-03
  158   --   --    ??   --  --   9.79784113E+00  7.64824066E-02 -5.76705475E-04  7.64808981E-02
  159   --   --    ??   --  --   5.69670774E+00  4.42905239E-02  1.89770639E-03  4.42891733E-02
  160   --   --    ??   --  --   4.16362853E+00  3.25172895E-02  6.03839536E-04  3.25167230E-02
  161   --   --    ??   --  --   1.50579545E+01  1.17229633E-01  3.03928306E-04  1.17225359E-01
  162   --   --    ??   --  --   1.12712950E+01  8.77166775E-02  1.33977210E-03  8.77139485E-02
  163   --   --    ??   --  --   3.32436289E+00  2.60332813E-02  3.84307595E-03  2.60339605E-02
  164   --   --    ??   --  --   5.59422941E-01  4.36000710E-03  5.88117319E-04  4.35991156E-03
  165   --   --    ??   --  --   3.04611579E+00  2.36444318E-02  2.92089685E-03  2.36443465E-02
  166   --   --    ??   --  --   6.56054310E+00  5.10005609E-02  2.13052873E-04  5.09994959E-02
  167   --   --    ??   --  --   2.79795842E+00  2.16963395E-02  6.46603101E-04  2.16965156E-02
  168   --   --    ??   --  --   4.76272180E+00  3.71409479E-02  5.06272703E-04  3.71402336E-02
  169   --   --    ??   --  --   3.82122849E+00  2.97913001E-02 -8.15188666E-04  2.97904962E-02
  170   --   --    ??   --  --   3.88962992E+01  3.00861083E-01 -3.99663432E-03  3.00853417E-01
  171   --   --    ??   --  --   2.12163302E+00  1.64809976E-02  1.41159810E-04  1.64817129E-02
  172   --   --    ??   --  --   4.79884192E+01  3.70403097E-01  6.81132638E-04  3.70394273E-01
  173   --   --    ??   --  --   5.31634890E+00  4.13063229E-02  1.13984398E-03  4.13050851E-02
  174   --   --    ??   --  --   5.14474467E+00  3.99739022E-02 -4.24791181E-04  3.99732791E-02
  175   --   --    ??   --  --   1.05621848E+01  8.19157503E-02  4.98160211E-04  8.19149152E-02
  176   --   --    ??   --  --   3.85583890E+00  3.00951194E-02  7.74367279E-04  3.00939958E-02
  177   --   --    ??   --  --   3.38373768E+01  2.61463882E-01  1.36222679E-03  2.61468528E-01
  178   --   --    ??   --  --   1.03803944E+01  8.03595837E-02 -8.68691523E-04  8.03606634E-02
  179   --   --    ??   --  --   2.78067831E+00  2.15523421E-02  1.02467829E-02  2.15520845E-02
  180   --   --    ??   --  --   3.17549199E+00  2.46921158E-02 -1.45870854E-05  2.46914410E-02
  181   --   --    ??   --  --   5.51257831E+00  4.25669445E-02 -2.00907538E-04  4.25652916E-02
  182   --   --    ??   --  --   1.44857570E+01  1.12660905E-01 -1.23984752E-03  1.12658399E-01
  183   --   --    ??   --  --   6.68699984E-02  5.23871081E-04 -1.01610576E-05  5.23848742E-04
  184   --   --    ??   --  --   6.62863761E+00  5.15126448E-02 -4.63690045E-04  5.15123438E-02
  185   --   --    ??   --  --   4.20889181E+00  3.26077611E-02 -1.63282399E-03  3.26069012E-02
  186   --   --    ??   --  --   5.88980365E+00  4.55040917E-02 -1.15580509E-04  4.55030763E-02
  187   --   --    ??   --  --   3.08842706E-01  2.39810799E-03  1.71437607E-03  2.39800612E-03
  188   --   --    ??   --  --   2.06143520E+01  1.57499850E-01  2.13238784E-03  1.57495504E-01
  189   --   --    ??   --  --   3.20494651E+00  2.49015456E-02 -6.54888573E-05  2.49007677E-02
  190   --   --    ??   --  --   3.98713786E+00  3.07727485E-02  1.82602661E-03  3.07719981E-02
  191   --   --    ??   --  --   6.18053844E+00  4.77113302E-02  1.09965476E-05  4.77128697E-02
  192   --   --    ??   --  --   3.17316145E+00  2.44843125E-02 -1.76183880E-05  2.44837347E-02
  193   --   --    ??   --  --   1.82093062E+01  1.40381338E-01 -7.23846746E-04  1.40375286E-01
  194   --   --    ??   --  --   3.71381756E+00  2.89325037E-02  1.72174540E-04  2.89316422E-02
  195   --   --    ??   --  --   8.21278033E+00  6.36868710E-02 -4.28487060E-04  6.36852815E-02
  196   --   --    ??   --  --   2.07816321E+00  1.61826707E-02  7.67542238E-04  1.61829010E-02
  197   --   --    ??   --  --   1.45653605E+00  1.12946505E-02  5.37486025E-05  1.12947994E-02
  198   --   --    ??   --  --   9.72276452E-01  7.50747572E-03  9.91517242E-05  7.50734095E-03
  199   --   --    ??   --  --   1.60868015E+01  1.23712028E-01 -2.43938286E-03  1.23707060E-01
  200   --   --    ??   --  --   3.50356437E+00  2.73431851E-02  4.55795259E-04  2.73433668E-02
  201   --   --    ??   --  --   4.16260981E+00  3.22879017E-02 -5.91399689E-04  3.22871861E-02
  202   --   --    ??   --  --   1.25716115E-01  9.76390808E-04 -1.54843831E-06  9.76355086E-04
  203   --   --    ??   --  --   1.62049169E+01  1.24082234E-01 -8.27641116E-03  1.24078407E-01
  204   --   --    ??   --  --   2.00600053E+00  1.56177568E-02 -3.13110569E-04  1.56173613E-02
  205   --   --    ??   --  --   3.88145662E+01  2.98608545E-01  8.71577136E-04  2.98603278E-01
  206   --   --    ??   --  --   3.63225465E+00  2.82412979E-02 -1.67694984E-03  2.82404620E-02
  207   --   --    ??   --  --   2.81339936E+00  2.16857962E-02 -1.16741156E-04  2.16849183E-02
  208   --   --    ??   --  --   4.68750135E-02  3.63656281E-04 -1.67328712E-06  3.63646573E-04
  209   --   --    ??   --  --   2.90268366E+00  2.24551955E-02  9.87328862E-05  2.24544099E-02
  210   --   --    ??   --  --   7.64141084E-01  5.94940543E-03  1.29089275E-03  5.94927675E-03
  211   --   --    ??   --  --   4.04008893E+00  3.13218332E-02  2.24942750E-04  3.13208666E-02
  212   --   --    ??   --  --   2.09380162E+00  1.62646302E-02 -1.28722665E-03  1.62652673E-02
  213   --   --    ??   --  --   3.84160264E+00  2.97341138E-02 -5.21647055E-04  2.97333447E-02
  214   --   --    ??   --  --   2.46773627E+00  1.91766220E-02  4.61304829E-04  1.91760202E-02
  215   --   --    ??   --  --   2.52274034E+00  1.95740417E-02  7.20820199E-05  1.95738426E-02
  216   --   --    ??   --  --   1.54330161E+00  1.19364552E-02  4.45625428E-04  1.19361943E-02
  217   --   --    ??   --  --   3.86339725E-01  2.97985965E-03 -6.51688888E-04  2.97980680E-03
  218   --   --    ??   --  --   2.89940360E-01  2.24125336E-03  3.75368709E-05  2.24126729E-03
  219   --   --    ??   --  --   1.53388320E+01  1.17675372E-01 -8.83658401E-04  1.17671664E-01
  220   --   --    ??   --  --   2.18508392E-01  1.68341056E-03 -5.08322768E-05  1.68336150E-03
  221   --   --    ??   --  --   3.53099645E+00  2.73604413E-02 -1.92151192E-04  2.73604778E-02
  222   --   --    ??   --  --   2.56409501E-01  1.98125610E-03  1.82067382E-05  1.98126745E-03
  223   --   --    ??   --  --   1.17509585E+00  9.13022002E-03 -1.50775266E-05  9.13038420E-03
  224   --   --    ??   --  --   2.55790791E+00  1.97683797E-02  9.10349984E-04  1.97684022E-02
  225   --   --    ??   --  --   1.34702018E+01  1.01289950E-01  1.98718409E-03  1.01287550E-01
  226   --   --    ??   --  --   2.65382312E-01  2.04487384E-03 -1.23453857E-03  2.04483410E-03
  227   --   --    ??   --  --   3.17713360E+00  2.45770383E-02 -2.00213219E-02  2.45761851E-02
  228   --   --    ??   --  --   1.13202165E+01  8.50075081E-02 -7.83843272E-04  8.50056944E-02
  229   --   --    ??   --  --   1.57894720E+00  1.21903946E-02 -1.67610515E-04  1.21900080E-02
  230   --   --    ??   --  --   1.45568822E-01  1.11903960E-03  3.51422841E-04  1.11902870E-03
  231   --   --    ??   --  --   7.36180008E+00  5.65163089E-02 -7.65351586E-05  5.65171728E-02
  232   --   --    ??   --  --   3.00180985E-01  2.30587639E-03 -2.41468873E-04  2.30586348E-03
  233   --   --    ??   --  --   4.96596588E+00  3.81891260E-02 -1.04020722E-03  3.81882482E-02
  234   --   --    ??   --  --   3.79212777E+00  2.92125655E-02  9.43867913E-04  2.92133623E-02
  235   --   --    ??   --  --   3.27231067E+00  2.47331477E-02  3.97963994E-04  2.47326458E-02
  236   --   --    ??   --  --   1.11398234E+00  8.58467249E-03  5.55981089E-04  8.58494237E-03
  237   --   --    ??   --  --   4.15093966E-01  3.18206303E-03 -4.06129482E-04  3.18202852E-03
  238   --   --    ??   --  --   3.34728340E-01  2.56558275E-03 -6.86636643E-04  2.56559062E-03
  239   --   --    ??   --  --   5.32616028E+00  4.07527996E-02  5.57130290E-04  4.07523070E-02
  240   --   --    ??   --  --   1.99078979E+00  1.50594067E-02 -5.44858490E-06  1.50589015E-02
  241   --   --    ??   --  --   2.25034028E+00  1.72549700E-02  3.12594325E-05  1.72545134E-02
  242   --   --    ??   --  --   3.11752875E-01  2.38924009E-03 -1.01014499E-03  2.38918834E-03
  243   --   --    ??   --  --   3.27559707E-01  2.50452501E-03 -2.50118678E-04  2.50461256E-03
  244   --   --    ??   --  --   1.48937653E-01  1.13972916E-03 -8.17128827E-04  1.13974363E-03
  245   --   --    ??   --  --   1.78948883E+00  1.36669107E-02 -7.97679193E-04  1.36667709E-02
  246   --   --    ??   --  --   2.86360059E-01  2.18288929E-03 -3.04947901E-04  2.18281847E-03
  247   --   --    ??   --  --   1.57203926E-01  1.15425554E-03 -1.08350221E-03  1.15422444E-03
------------------------------------------------------------------------------------------------
  Sum                            6.44121398E+03  3.28326241E+02  8.58824904E-12  1.92000000E+02
```

critic2 took 27.4 s, reading the grids included, with 16 threads (AMD EPYC).

The basins hold 192.001 of the cell's 192 valence electrons, and fill 954.49 of its 954.49 Å³. An atom's charge is the valence count that the calculation gives it, less the electrons N in its basin. Its radius is that of a sphere of the basin's volume.

| Site | Atoms | Fractional position | Valence | N | Charge (e) | Volume (Å³) | Radius (Å) |
| --- | --- | --- | --- | --- | --- | --- | --- |
| Li1 | 1 | 0.982 0.461 0.819 | 3 | 2.183 | +0.817 | 5.12 | 1.07 |
| Li2 | 1 | 0.547 0.351 0.696 | 3 | 2.184 | +0.816 | 5.12 | 1.07 |
| Li3 | 1 | 0.195 0.980 0.260 | 3 | 2.184 | +0.816 | 5.10 | 1.07 |
| Li4 | 1 | 0.796 0.818 0.689 | 3 | 2.183 | +0.817 | 5.12 | 1.07 |
| Li5 | 1 | 0.490 0.401 0.081 | 3 | 2.185 | +0.815 | 5.11 | 1.07 |
| Li6 | 1 | 0.932 0.504 0.254 | 3 | 2.183 | +0.817 | 5.12 | 1.07 |
| Li7 | 1 | 0.597 0.171 0.560 | 3 | 2.185 | +0.815 | 5.15 | 1.07 |
| Li8 | 1 | 0.745 0.868 0.086 | 3 | 2.183 | +0.817 | 5.13 | 1.07 |
| Li9 | 1 | 0.201 0.945 0.518 | 3 | 2.176 | +0.824 | 4.64 | 1.03 |
| Li10 | 1 | 0.893 0.613 0.037 | 3 | 2.184 | +0.816 | 5.14 | 1.07 |
| Li11 | 1 | 0.409 0.550 0.345 | 3 | 2.176 | +0.824 | 4.71 | 1.04 |
| Li12 | 1 | 0.383 0.675 0.862 | 3 | 2.183 | +0.817 | 5.12 | 1.07 |
| Li13 | 1 | 0.139 0.106 0.949 | 3 | 2.183 | +0.817 | 5.17 | 1.07 |
| Li14 | 1 | 0.809 0.754 0.301 | 3 | 2.189 | +0.811 | 5.15 | 1.07 |
| Li15 | 1 | 0.355 0.642 0.130 | 3 | 2.183 | +0.817 | 5.13 | 1.07 |
| Li16 | 1 | 0.321 0.725 0.211 | 3 | 2.183 | +0.817 | 5.13 | 1.07 |
| Li17 | 1 | 0.936 0.566 0.739 | 3 | 2.184 | +0.816 | 5.11 | 1.07 |
| Li18 | 1 | 0.746 0.916 0.610 | 3 | 2.184 | +0.816 | 5.08 | 1.07 |
| Li19 | 1 | 0.280 0.850 0.996 | 3 | 2.189 | +0.811 | 5.13 | 1.07 |
| Li20 | 1 | 0.763 0.889 0.906 | 3 | 2.183 | +0.817 | 5.14 | 1.07 |
| Li21 | 1 | 0.737 0.992 0.825 | 3 | 2.184 | +0.816 | 5.11 | 1.07 |
| Li22 | 1 | 0.188 0.034 0.733 | 3 | 2.183 | +0.817 | 5.12 | 1.07 |
| Li23 | 1 | 0.994 0.381 0.603 | 3 | 2.184 | +0.816 | 5.08 | 1.07 |
| Li24 | 1 | 0.150 0.135 0.653 | 3 | 2.183 | +0.817 | 5.09 | 1.07 |
| Li25 | 1 | 0.332 0.779 0.782 | 3 | 2.184 | +0.816 | 5.11 | 1.07 |
| Li26 | 1 | 0.585 0.194 0.216 | 3 | 2.184 | +0.816 | 5.11 | 1.07 |
| Li27 | 1 | 0.352 0.700 0.568 | 3 | 2.186 | +0.814 | 5.11 | 1.07 |
| Li28 | 1 | 0.100 0.170 0.124 | 3 | 2.184 | +0.816 | 5.13 | 1.07 |
| Li29 | 1 | 0.951 0.487 0.523 | 3 | 2.175 | +0.825 | 4.79 | 1.05 |
| Li30 | 1 | 0.133 0.095 0.043 | 3 | 2.182 | +0.818 | 5.17 | 1.07 |
| Li31 | 1 | 0.175 0.047 0.342 | 3 | 2.175 | +0.825 | 4.87 | 1.05 |
| Li32 | 1 | 0.123 0.204 0.869 | 3 | 2.184 | +0.816 | 5.12 | 1.07 |
| Li33 | 1 | 0.889 0.623 0.955 | 3 | 2.184 | +0.816 | 5.14 | 1.07 |
| Li34 | 1 | 0.548 0.280 0.298 | 3 | 2.184 | +0.816 | 5.19 | 1.07 |
| Li35 | 1 | 0.710 0.946 0.167 | 3 | 2.184 | +0.816 | 5.13 | 1.07 |
| Li36 | 1 | 0.971 0.414 0.173 | 3 | 2.183 | +0.817 | 5.13 | 1.07 |
| Li37 | 1 | 0.578 0.248 0.776 | 3 | 2.184 | +0.816 | 5.11 | 1.07 |
| Li38 | 1 | 0.390 0.601 0.646 | 3 | 2.184 | +0.816 | 5.10 | 1.07 |
| Li39 | 1 | 0.533 0.322 0.996 | 3 | 2.180 | +0.820 | 5.19 | 1.07 |
| Li40 | 1 | 0.496 0.420 0.911 | 3 | 2.185 | +0.815 | 5.11 | 1.07 |
| Zr1 | 1 | 0.547 0.257 0.477 | 12 | 13.062 | -1.062 | 39.22 | 2.11 |
| Zr2 | 1 | 0.776 0.819 0.394 | 12 | 12.435 | -0.435 | 31.84 | 1.97 |
| Zr3 | 1 | 0.808 0.735 0.470 | 12 | 12.598 | -0.598 | 32.61 | 1.98 |
| Zr4 | 1 | 0.038 0.296 0.389 | 12 | 13.164 | -1.164 | 39.39 | 2.11 |
| Ti1 | 1 | 0.153 0.052 0.435 | 12 | 11.600 | +0.400 | 15.94 | 1.56 |
| Ti2 | 1 | 0.430 0.505 0.429 | 12 | 11.614 | +0.386 | 15.97 | 1.56 |

The density also has 201 maxima away from the nuclei, whose 30.20 electrons a cell belong to no atom here. The largest holds 1.22.

For an error bar the charges were found again in r²SCAN with lighter settings: 500 eV, an 8×4×1 mesh, a grid of 48×90×768 points and no rVV10.

```
* Integrated atomic properties
# Integrable properties 1 to 4
# Id   cp   ncp   Name  Z   mult     Volume            Pop             Lap          electrons
  1    1    1      Li   3   --   3.44340173E+01  2.18242447E+00 -3.15207497E-03  2.18257943E+00
  2    2    2      Li   3   --   3.45496640E+01  2.18220476E+00  4.62753804E-03  2.18330938E+00
  3    3    3      Li   3   --   3.42611057E+01  2.18238605E+00 -1.14098850E-02  2.18295111E+00
  4    4    4      Li   3   --   3.45920215E+01  2.18234692E+00 -1.11725448E-02  2.18305168E+00
  5    5    5      Li   3   --   3.43713700E+01  2.18349515E+00 -1.49925451E-02  2.18338740E+00
  6    6    6      Li   3   --   3.44852810E+01  2.18280002E+00 -8.14290558E-03  2.18229623E+00
  7    7    7      Li   3   --   3.46313987E+01  2.18352542E+00  1.32422339E-01  2.18376850E+00
  8    8    8      Li   3   --   3.46076017E+01  2.18481817E+00 -1.53611246E-02  2.18302838E+00
  9    9    9      Li   3   --   3.11771989E+01  2.17628361E+00 -2.14250968E-02  2.17498175E+00
  10   10   10     Li   3   --   3.46206044E+01  2.18247210E+00 -1.45481340E-02  2.18293410E+00
  11   11   11     Li   3   --   3.16683198E+01  2.17513091E+00  3.70520886E-03  2.17517232E+00
  12   12   12     Li   3   --   3.44398214E+01  2.18167959E+00 -1.27427265E-02  2.18213266E+00
  13   13   13     Li   3   --   3.47512285E+01  2.18078515E+00 -6.57089070E-03  2.18144031E+00
  14   14   14     Li   3   --   3.47068375E+01  2.18825686E+00  2.30160630E-03  2.18834312E+00
  15   15   15     Li   3   --   3.46286233E+01  2.18242634E+00 -8.43776322E-03  2.18317813E+00
  16   16   16     Li   3   --   3.45654140E+01  2.18185811E+00 -9.31956502E-03  2.18274702E+00
  17   17   17     Li   3   --   3.44956647E+01  2.18389612E+00 -1.40476989E-02  2.18350853E+00
  18   18   18     Li   3   --   3.42126269E+01  2.18252023E+00 -9.29652945E-04  2.18335238E+00
  19   19   19     Li   3   --   3.45140793E+01  2.18727996E+00 -6.54823500E-03  2.18766859E+00
  20   20   20     Li   3   --   3.45477903E+01  2.18262645E+00 -1.61720944E-02  2.18191711E+00
  21   21   21     Li   3   --   3.43985918E+01  2.18285346E+00 -1.06352222E-02  2.18294523E+00
  22   22   22     Li   3   --   3.45175777E+01  2.18445138E+00 -1.49194930E-02  2.18319825E+00
  23   23   23     Li   3   --   3.41008377E+01  2.18286030E+00 -1.36811255E-02  2.18281363E+00
  24   24   24     Li   3   --   3.42711295E+01  2.18263773E+00 -1.13780842E-02  2.18248593E+00
  25   25   25     Li   3   --   3.44330489E+01  2.18408414E+00 -1.84871542E-02  2.18307132E+00
  26   26   26     Li   3   --   3.43890652E+01  2.18286104E+00  1.56532522E-02  2.18318568E+00
  27   27   27     Li   3   --   3.44195430E+01  2.18823810E+00 -2.29452567E-02  2.18504101E+00
  28   28   28     Li   3   --   3.45706326E+01  2.18396926E+00 -1.65550322E-02  2.18328230E+00
  29   29   29     Li   3   --   3.21850966E+01  2.17360162E+00 -5.79542188E-03  2.17354493E+00
  30   30   30     Li   3   --   3.48501688E+01  2.18141276E+00 -5.46502476E-03  2.18171714E+00
  31   31   31     Li   3   --   3.26215400E+01  2.17254614E+00  5.73618419E-03  2.17324476E+00
  32   32   32     Li   3   --   3.44064832E+01  2.18287302E+00 -1.03262418E-02  2.18262564E+00
  33   33   33     Li   3   --   3.46492463E+01  2.18252413E+00 -9.96525660E-03  2.18350707E+00
  34   34   34     Li   3   --   3.49720968E+01  2.18397259E+00 -5.96664322E-03  2.18355060E+00
  35   35   35     Li   3   --   3.46274384E+01  2.18263070E+00 -8.53437862E-03  2.18346395E+00
  36   36   36     Li   3   --   3.46190046E+01  2.18302114E+00 -1.21440282E-02  2.18288595E+00
  37   37   37     Li   3   --   3.44280578E+01  2.18300128E+00 -2.55481954E-02  2.18295462E+00
  38   38   38     Li   3   --   3.42573594E+01  2.18309191E+00 -1.93055815E-02  2.18253991E+00
  39   39   39     Li   3   --   3.49391905E+01  2.17913178E+00 -1.02359136E-02  2.17865460E+00
  40   40   40     Li   3   --   3.44135169E+01  2.18431863E+00 -1.33303466E-02  2.18372346E+00
  41   41   41     Ti   22  --   1.10200331E+02  2.12650764E+01 -1.48916529E-01  1.16696251E+01
  42   42   42     Ti   22  --   1.10232701E+02  2.09220378E+01 -3.34841827E-01  1.16787905E+01
  43   43   43     Zr   40  --   2.61175532E+02  4.24041272E+01  3.65487819E-01  1.29917017E+01
  44   44   44     Zr   40  --   2.16361739E+02  3.88485241E+01 -3.83726266E-01  1.24398925E+01
  45   45   45     Zr   40  --   2.20524467E+02  4.18604718E+01 -3.85586013E-01  1.25970263E+01
  46   46   46     Zr   40  --   2.61451760E+02  3.94777524E+01  8.12836769E-01  1.30895875E+01
  47    --   --    ??   --  --   1.09772406E+02  8.48425339E-01 -1.19071950E-02  8.47280829E-01
  48    --   --    ??   --  --   3.25119930E+01  2.50091618E-01 -6.55879538E-03  2.49710489E-01
  49    --   --    ??   --  --   1.27447921E+02  9.79143551E-01  4.29759327E-03  9.77999597E-01
  50    --   --    ??   --  --   1.13321695E+02  8.74126978E-01 -9.55351019E-05  8.74817524E-01
  51    --   --    ??   --  --   1.04891524E+02  8.09779498E-01  4.86988327E-03  8.10782461E-01
  52    --   --    ??   --  --   6.86421225E+01  5.30939815E-01  1.91737001E-03  5.30466578E-01
  53    --   --    ??   --  --   3.90924342E+01  3.05154570E-01  1.89501548E-03  3.04952677E-01
  54    --   --    ??   --  --   5.26096180E+01  4.07721141E-01  1.42260411E-02  4.07259851E-01
  55    --   --    ??   --  --   5.67031771E+01  4.41414047E-01  2.21800020E-02  4.40970493E-01
  56    --   --    ??   --  --   6.95938723E+00  5.44758778E-02  6.90391594E-03  5.45351600E-02
  57    --   --    ??   --  --   2.92305020E+01  2.32632530E-01  7.05466275E-03  2.32542520E-01
  58    --   --    ??   --  --   3.89835837E+01  3.07052143E-01  4.44031490E-03  3.07007819E-01
  59    --   --    ??   --  --   4.04718739E+01  3.19805121E-01 -3.16918491E-03  3.19633982E-01
  60    --   --    ??   --  --   1.75925825E+01  1.35770482E-01 -3.07576004E-03  1.35671181E-01
  61    --   --    ??   --  --   1.00010247E+01  7.69401289E-02  5.93083496E-05  7.70168828E-02
  62    --   --    ??   --  --   3.15099613E+00  2.48987871E-02  1.15506540E-03  2.48918241E-02
  63    --   --    ??   --  --   9.92644813E+00  7.87256642E-02  1.79383660E-03  7.87182068E-02
  64    --   --    ??   --  --   1.33153494E+01  1.05623072E-01  2.24960024E-03  1.05597013E-01
  65    --   --    ??   --  --   1.04191946E+01  8.25421905E-02  4.23740342E-04  8.25188748E-02
  66    --   --    ??   --  --   2.02482082E+01  1.60754627E-01 -2.94863105E-02  1.60768139E-01
  67    --   --    ??   --  --   6.24549904E+00  4.75297614E-02 -4.77875798E-04  4.74797075E-02
  68    --   --    ??   --  --   1.08623060E+02  8.39757581E-01  1.29939208E-02  8.40943346E-01
  69    --   --    ??   --  --   5.59128900E+00  4.40711818E-02 -9.34220791E-04  4.40554474E-02
  70    --   --    ??   --  --   3.51963226E+01  2.74240612E-01  7.39129451E-03  2.74353988E-01
  71    --   --    ??   --  --   5.18355474E+01  4.02235614E-01  4.13506453E-03  4.02803707E-01
  72    --   --    ??   --  --   4.85668083E+00  3.84344979E-02 -1.03211234E-03  3.84148896E-02
  73    --   --    ??   --  --   4.95081497E+00  3.88509188E-02  8.48391637E-04  3.88704575E-02
  74    --   --    ??   --  --   8.50345256E+00  6.52393214E-02  3.09230272E-03  6.53226054E-02
  75    --   --    ??   --  --   1.12667519E+01  8.88919746E-02 -2.51797844E-02  8.88554271E-02
  76    --   --    ??   --  --   9.91611448E+00  7.61750616E-02 -1.64080069E-03  7.60971435E-02
  77    --   --    ??   --  --   1.22920926E+01  9.68250775E-02 -7.69474276E-04  9.68393141E-02
  78    --   --    ??   --  --   2.11245194E+00  1.66278808E-02 -1.93891099E-04  1.66290519E-02
  79    --   --    ??   --  --   3.92961010E+01  3.07311501E-01  1.03559541E-02  3.06985808E-01
  80    --   --    ??   --  --   6.42553413E+00  5.10325165E-02  1.23386207E-02  5.10539616E-02
  81    --   --    ??   --  --   2.21132084E+01  1.73520878E-01 -8.55062674E-03  1.73527340E-01
  82    --   --    ??   --  --   4.86384743E+01  3.78972289E-01  6.19613636E-03  3.79482827E-01
  83    --   --    ??   --  --   1.03790336E+01  8.09184144E-02 -9.90675209E-04  8.08656832E-02
  84    --   --    ??   --  --   4.23341648E+01  3.29479403E-01  3.96074795E-03  3.29552513E-01
  85    --   --    ??   --  --   1.44767234E+01  1.10589145E-01 -2.95629453E-03  1.10450275E-01
  86    --   --    ??   --  --   3.28276557E+00  2.56107135E-02  1.64704804E-03  2.56242669E-02
  87    --   --    ??   --  --   8.83649343E-01  6.86071500E-03  2.16298794E-04  6.85311932E-03
  88    --   --    ??   --  --   2.57428773E+00  2.01122433E-02  3.75734028E-05  2.01402706E-02
  89    --   --    ??   --  --   3.89585366E+00  3.07909510E-02  1.79472055E-04  3.07977062E-02
  90    --   --    ??   --  --   5.71906236E+00  4.46911026E-02  2.36353134E-04  4.46619809E-02
  91    --   --    ??   --  --   4.16438415E-01  3.25859521E-03 -1.91339710E-05  3.25521155E-03
  92    --   --    ??   --  --   3.22095758E+00  2.54142528E-02 -7.09320583E-03  2.54031787E-02
  93    --   --    ??   --  --   7.65717120E+01  5.89683367E-01  9.73353689E-03  5.89894515E-01
  94    --   --    ??   --  --   3.45830250E+01  2.71150540E-01 -2.10040339E-03  2.70845270E-01
  95    --   --    ??   --  --   4.28518510E+00  3.37870629E-02  1.91832134E-03  3.37715495E-02
  96    --   --    ??   --  --   1.45900627E+00  1.14478225E-02  1.92258929E-04  1.14428564E-02
  97    --   --    ??   --  --   2.75646096E+01  2.16562565E-01 -2.72593875E-03  2.16655062E-01
  98    --   --    ??   --  --   1.64388748E+01  1.28558746E-01  1.78634575E-02  1.28489389E-01
  99    --   --    ??   --  --   3.57572948E+01  2.79325282E-01  3.92253218E-03  2.79359573E-01
  100   --   --    ??   --  --   7.86911488E+00  6.02826864E-02 -2.60915126E-04  6.03121232E-02
  101   --   --    ??   --  --   1.51866561E+01  1.18450460E-01  4.68634853E-04  1.18417911E-01
  102   --   --    ??   --  --   2.42479416E+01  1.89214945E-01 -5.47263711E-03  1.89129945E-01
  103   --   --    ??   --  --   1.82223883E+01  1.42822711E-01  1.14699156E-03  1.42833591E-01
  104   --   --    ??   --  --   5.61385020E+00  4.41343578E-02  1.29077240E-03  4.41159649E-02
  105   --   --    ??   --  --   2.15876616E+01  1.68830563E-01  4.58718994E-03  1.69092559E-01
  106   --   --    ??   --  --   1.03355507E+01  8.06709206E-02  6.95051447E-04  8.05854315E-02
  107   --   --    ??   --  --   2.81356460E+01  2.14253659E-01  1.79309053E-03  2.14378112E-01
  108   --   --    ??   --  --   9.70760053E+00  7.58351598E-02  3.34174863E-03  7.57577428E-02
  109   --   --    ??   --  --   1.55850422E+01  1.21800087E-01  3.25634476E-03  1.21898295E-01
  110   --   --    ??   --  --   4.20908039E+00  3.31711111E-02  4.78680998E-04  3.31991466E-02
  111   --   --    ??   --  --   2.79983396E+01  2.18499887E-01  3.18151542E-03  2.18610413E-01
  112   --   --    ??   --  --   1.29839407E+01  1.02191177E-01  1.76006503E-03  1.02281875E-01
  113   --   --    ??   --  --   2.97151364E+01  2.31651052E-01  1.86666278E-03  2.31504515E-01
  114   --   --    ??   --  --   1.80907304E+01  1.40262378E-01 -1.39758318E-03  1.40246623E-01
  115   --   --    ??   --  --   3.33294955E+00  2.62278232E-02 -1.01136815E-03  2.62380290E-02
  116   --   --    ??   --  --   1.95772999E+00  1.53710669E-02 -9.93677556E-05  1.53742640E-02
  117   --   --    ??   --  --   1.77001631E+01  1.38450057E-01  5.98952653E-03  1.38531520E-01
  118   --   --    ??   --  --   1.46496667E+01  1.15069944E-01  9.83218566E-04  1.15214945E-01
  119   --   --    ??   --  --   2.66179513E-01  2.09549147E-03  1.63400795E-04  2.09339159E-03
  120   --   --    ??   --  --   1.34871269E+01  1.05651761E-01 -1.51565311E-04  1.05802515E-01
  121   --   --    ??   --  --   1.88285159E+01  1.47024881E-01  5.66677917E-03  1.47049023E-01
  122   --   --    ??   --  --   7.64942975E+00  6.00750987E-02  3.80100262E-03  6.01214879E-02
  123   --   --    ??   --  --   1.01902793E+01  7.94014397E-02 -1.51703106E-02  7.94580835E-02
  124   --   --    ??   --  --   2.62000745E+00  2.05563670E-02  4.86586508E-04  2.05774626E-02
  125   --   --    ??   --  --   5.38375066E+00  4.23137823E-02  6.90685155E-04  4.23421422E-02
  126   --   --    ??   --  --   1.99181475E+01  1.55375509E-01  5.04586296E-03  1.55527569E-01
  127   --   --    ??   --  --   1.24282870E+01  9.73026504E-02  3.38560473E-03  9.73286152E-02
  128   --   --    ??   --  --   5.40209654E+00  4.23085783E-02  4.43338313E-05  4.23424637E-02
  129   --   --    ??   --  --   6.62058217E-01  5.19476682E-03  1.52225729E-03  5.20044712E-03
  130   --   --    ??   --  --   2.38331246E+00  1.88064614E-02 -1.06655411E-04  1.88251109E-02
  131   --   --    ??   --  --   6.66679571E+00  5.22618839E-02 -8.95962431E-04  5.23157453E-02
  132   --   --    ??   --  --   1.59556194E+01  1.24868789E-01  2.59223702E-02  1.24976884E-01
  133   --   --    ??   --  --   1.64687859E+01  1.28642152E-01  2.96572935E-03  1.28725348E-01
  134   --   --    ??   --  --   4.05248361E+01  3.15867565E-01  1.14275559E-02  3.16102460E-01
  135   --   --    ??   --  --   4.39314381E-01  3.44866904E-03  5.93727868E-04  3.44482055E-03
  136   --   --    ??   --  --   7.98171338E+00  6.26159961E-02  8.87953914E-04  6.26907705E-02
  137   --   --    ??   --  --   1.56438491E+01  1.22023897E-01  5.22048273E-04  1.22213046E-01
  138   --   --    ??   --  --   2.39974137E+01  1.86362463E-01  6.37060489E-04  1.86546552E-01
  139   --   --    ??   --  --   2.09482448E+00  1.64037732E-02  3.53324533E-04  1.63906013E-02
  140   --   --    ??   --  --   1.17000390E+01  9.15933345E-02  3.26919269E-04  9.16033406E-02
  141   --   --    ??   --  --   2.25507643E+01  1.76566015E-01 -8.50314072E-04  1.76768007E-01
  142   --   --    ??   --  --   6.40597814E+00  5.00566272E-02  4.01668996E-03  5.00792474E-02
  143   --   --    ??   --  --   5.81079448E-01  4.56479333E-03 -1.15574721E-06  4.56938547E-03
  144   --   --    ??   --  --   4.98688367E+00  3.89065560E-02  4.85897691E-04  3.89334311E-02
  145   --   --    ??   --  --   1.35715680E+00  1.06300928E-02 -8.70445655E-05  1.06353515E-02
  146   --   --    ??   --  --   2.09097338E+01  1.63376830E-01  6.17266403E-04  1.63508012E-01
  147   --   --    ??   --  --   6.70837390E+00  5.25317134E-02  5.73560609E-03  5.25466463E-02
  148   --   --    ??   --  --   5.10939655E+00  4.00867914E-02  1.48516937E-03  4.01315401E-02
  149   --   --    ??   --  --   1.01563499E+01  7.94877156E-02  1.56238024E-03  7.94966909E-02
  150   --   --    ??   --  --   3.66049647E+01  2.83901265E-01 -4.64269639E-03  2.84414493E-01
  151   --   --    ??   --  --   7.45575942E+00  5.83154518E-02  7.54557601E-04  5.82550919E-02
  152   --   --    ??   --  --   7.23272240E+00  5.64497970E-02  2.36168843E-03  5.65208254E-02
  153   --   --    ??   --  --   3.40358285E+00  2.66459906E-02 -6.23418549E-05  2.66107962E-02
  154   --   --    ??   --  --   6.65990531E+00  5.21923145E-02  3.67351355E-04  5.22687644E-02
  155   --   --    ??   --  --   3.52121708E+00  2.76663211E-02 -8.37110746E-03  2.76780153E-02
  156   --   --    ??   --  --   2.26262211E+01  1.76167641E-01  2.09300735E-03  1.76304547E-01
  157   --   --    ??   --  --   3.63635635E+00  2.82062190E-02 -6.16310219E-05  2.81931580E-02
  158   --   --    ??   --  --   2.26993826E+01  1.77572901E-01  3.68867759E-03  1.77713182E-01
  159   --   --    ??   --  --   2.05066913E+01  1.60065584E-01  3.07590430E-04  1.60219640E-01
  160   --   --    ??   --  --   1.96317138E+01  1.52958624E-01 -1.36687332E-03  1.53059834E-01
  161   --   --    ??   --  --   2.62859908E+01  2.03882384E-01 -9.95008542E-03  2.03943369E-01
  162   --   --    ??   --  --   8.28653368E+00  6.48886305E-02  3.79695512E-04  6.49274439E-02
  163   --   --    ??   --  --   1.13158620E+00  8.87103496E-03  1.14074614E-03  8.87352562E-03
  164   --   --    ??   --  --   8.08279446E+00  6.33099439E-02  1.01361295E-03  6.33768778E-02
  165   --   --    ??   --  --   2.73723639E+01  2.12720090E-01  3.08441145E-03  2.12870376E-01
  166   --   --    ??   --  --   1.93847434E+01  1.51007522E-01  2.63552453E-03  1.51099688E-01
  167   --   --    ??   --  --   1.43380786E+01  1.11165849E-01 -8.11871869E-05  1.11174314E-01
  168   --   --    ??   --  --   7.68002513E+00  6.02188666E-02  1.96230679E-03  6.02618910E-02
  169   --   --    ??   --  --   1.77033166E+01  1.38176821E-01  3.93340008E-03  1.38273816E-01
  170   --   --    ??   --  --   1.54850628E+01  1.20694464E-01  1.92833016E-03  1.20745006E-01
  171   --   --    ??   --  --   8.92164650E+00  6.93307645E-02  3.88239407E-04  6.93989162E-02
  172   --   --    ??   --  --   5.46043468E+00  4.26464397E-02 -1.84375448E-05  4.27078720E-02
  173   --   --    ??   --  --   7.13518804E+00  5.56982768E-02 -4.45539518E-03  5.57017584E-02
  174   --   --    ??   --  --   1.37116387E+00  1.07053091E-02  3.64744679E-04  1.07141473E-02
  175   --   --    ??   --  --   1.34346615E+01  1.05034828E-01  3.96763841E-03  1.05104053E-01
  176   --   --    ??   --  --   1.52658065E+01  1.19055797E-01  5.51220106E-04  1.19128291E-01
  177   --   --    ??   --  --   7.40019337E+00  5.80766733E-02 -7.83290846E-04  5.81286471E-02
  178   --   --    ??   --  --   8.23187722E+00  6.44394225E-02  1.02482411E-02  6.45106800E-02
  179   --   --    ??   --  --   2.49531294E+00  1.94827592E-02 -2.82809843E-05  1.94952083E-02
  180   --   --    ??   --  --   6.90165879E-01  5.39498480E-03 -3.90799630E-06  5.38824915E-03
  181   --   --    ??   --  --   1.27930254E+00  1.00388036E-02  3.12775233E-04  1.00422891E-02
  182   --   --    ??   --  --   3.10695752E+00  2.41989873E-02 -5.31508541E-05  2.42091131E-02
  183   --   --    ??   --  --   8.71625438E+00  6.82477123E-02  2.53462005E-03  6.82907618E-02
  184   --   --    ??   --  --   3.83016827E+01  2.96262880E-01  1.13506270E-02  2.96395610E-01
  185   --   --    ??   --  --   2.62771476E+00  2.03672704E-02  1.47377165E-05  2.03556265E-02
  186   --   --    ??   --  --   1.84809157E+01  1.40700754E-01 -6.22848844E-04  1.40878480E-01
  187   --   --    ??   --  --   2.01333228E+01  1.56383482E-01  2.39235403E-04  1.56448560E-01
  188   --   --    ??   --  --   3.54475000E+00  2.77102363E-02  3.19346736E-04  2.77314475E-02
  189   --   --    ??   --  --   1.34259943E+01  1.04242523E-01  2.42567048E-04  1.04384740E-01
  190   --   --    ??   --  --   9.38451979E+00  7.33432090E-02  2.22461561E-03  7.34241766E-02
  191   --   --    ??   --  --   8.71576283E+00  6.77597331E-02 -2.54717028E-03  6.78002230E-02
  192   --   --    ??   --  --   1.30267531E+00  1.01844844E-02  1.25459696E-04  1.01900952E-02
  193   --   --    ??   --  --   7.89592885E-01  6.21983214E-03  4.54601938E-04  6.22667113E-03
  194   --   --    ??   --  --   4.44386727E-01  3.47442264E-03 -6.78283004E-05  3.46962622E-03
  195   --   --    ??   --  --   2.78648546E+01  2.17044931E-01  2.90057723E-03  2.17106025E-01
  196   --   --    ??   --  --   1.29382522E+01  1.00806963E-01  6.65091589E-04  1.00889839E-01
  197   --   --    ??   --  --   5.19182353E+00  4.06112488E-02  1.68359183E-03  4.06562786E-02
  198   --   --    ??   --  --   7.35992784E+00  5.74508311E-02 -6.08950885E-05  5.75015540E-02
  199   --   --    ??   --  --   2.46233319E+00  1.92531534E-02 -4.50829451E-04  1.92366684E-02
  200   --   --    ??   --  --   4.27532122E+00  3.33010890E-02 -8.34518650E-05  3.33064064E-02
  201   --   --    ??   --  --   4.38968482E+01  3.40716149E-01  2.34558981E-05  3.41202040E-01
  202   --   --    ??   --  --   1.08674954E+01  8.45680606E-02 -2.28155663E-03  8.46455990E-02
  203   --   --    ??   --  --   9.49502056E+00  7.41891666E-02  2.07916398E-03  7.42238142E-02
  204   --   --    ??   --  --   1.73194748E+00  1.35672031E-02  2.39679526E-04  1.35713218E-02
  205   --   --    ??   --  --   1.62861949E+00  1.27597960E-02 -3.61726365E-04  1.27475754E-02
  206   --   --    ??   --  --   3.08533950E+01  2.39528484E-01  4.07062959E-03  2.39571451E-01
  207   --   --    ??   --  --   1.07893066E+01  8.39563580E-02  2.69685951E-03  8.40255186E-02
  208   --   --    ??   --  --   5.67340671E+00  4.43793067E-02  7.90224890E-03  4.44222344E-02
  209   --   --    ??   --  --   1.41686007E+00  1.10313485E-02  2.81605555E-03  1.10372028E-02
  210   --   --    ??   --  --   1.31288977E+01  1.02296350E-01 -1.64261344E-03  1.02373579E-01
  211   --   --    ??   --  --   7.00644028E+00  5.47019940E-02  4.10485442E-04  5.47360584E-02
  212   --   --    ??   --  --   4.67385664E+00  3.64729243E-02 -1.59030411E-04  3.65036068E-02
  213   --   --    ??   --  --   2.08799185E+01  1.61767361E-01  2.24164643E-03  1.61874400E-01
  214   --   --    ??   --  --   8.50711977E+00  6.67978664E-02  2.37568080E-03  6.68696256E-02
  215   --   --    ??   --  --   7.91667479E+00  6.17043258E-02  9.53788397E-04  6.17399687E-02
  216   --   --    ??   --  --   9.69882803E+00  7.55083140E-02  4.93574111E-03  7.55661329E-02
  217   --   --    ??   --  --   7.73577643E+00  6.03551115E-02  9.95480213E-04  6.03702588E-02
  218   --   --    ??   --  --   1.84734102E+01  1.43603116E-01  6.08744667E-03  1.43718643E-01
  219   --   --    ??   --  --   2.06093920E+00  1.61207576E-02  1.55182342E-03  1.61248542E-02
  220   --   --    ??   --  --   3.58318780E+00  2.79002213E-02  7.48310165E-04  2.79120083E-02
  221   --   --    ??   --  --   5.13611188E+00  4.03818254E-02  1.15070113E-03  4.04007131E-02
  222   --   --    ??   --  --   1.63702367E+01  1.27345123E-01  1.14411997E-03  1.27459563E-01
  223   --   --    ??   --  --   3.94173252E+00  3.07906648E-02  3.44167932E-03  3.08195581E-02
  224   --   --    ??   --  --   6.31819616E+00  4.93385935E-02  3.85891692E-03  4.93695075E-02
  225   --   --    ??   --  --   3.28782866E+00  2.55557264E-02 -3.49652984E-04  2.55672769E-02
  226   --   --    ??   --  --   1.45416667E+00  1.13499787E-02  2.23795663E-04  1.13569658E-02
  227   --   --    ??   --  --   3.33251106E+00  2.58795011E-02  2.48385131E-04  2.58849218E-02
  228   --   --    ??   --  --   4.19938238E+00  3.28045150E-02  6.71326696E-06  3.28240465E-02
  229   --   --    ??   --  --   4.76547400E+00  3.71916940E-02  3.67544697E-04  3.72180801E-02
  230   --   --    ??   --  --   4.56695383E+00  3.56757484E-02  5.88995067E-04  3.57071821E-02
  231   --   --    ??   --  --   5.22897214E+00  4.06305509E-02  9.28577988E-04  4.06635009E-02
  232   --   --    ??   --  --   8.26641408E+00  6.44890957E-02  9.65509485E-03  6.45316387E-02
  233   --   --    ??   --  --   5.18950053E+00  4.04867217E-02  5.99120982E-04  4.05193130E-02
  234   --   --    ??   --  --   1.44861473E+00  1.11526327E-02  1.87745981E-03  1.11668095E-02
  235   --   --    ??   --  --   1.59272736E+00  1.24973044E-02  4.60275820E-05  1.25080184E-02
  236   --   --    ??   --  --   6.50098088E-01  5.10300443E-03  1.51373349E-04  5.10732518E-03
  237   --   --    ??   --  --   2.87546391E+00  2.24786852E-02 -2.69581654E-04  2.24648040E-02
  238   --   --    ??   --  --   3.58028937E+00  2.78851798E-02 -2.87853140E-04  2.78935589E-02
  239   --   --    ??   --  --   4.93084238E+00  3.84783905E-02  7.81002446E-04  3.85058499E-02
  240   --   --    ??   --  --   4.29601577E+00  3.34967026E-02  1.38341299E-05  3.35210582E-02
  241   --   --    ??   --  --   6.70161045E+00  5.25165102E-02  1.17553784E-04  5.25220353E-02
  242   --   --    ??   --  --   9.10421345E+00  7.08744208E-02  6.87322425E-03  7.09482552E-02
  243   --   --    ??   --  --   6.44121275E+00  5.02144650E-02 -3.13086865E-04  5.02811101E-02
  244   --   --    ??   --  --   4.57796259E+00  3.57200218E-02  5.57054385E-04  3.57451830E-02
  245   --   --    ??   --  --   8.47755994E+00  6.60115152E-02  8.36431658E-04  6.60820192E-02
  246   --   --    ??   --  --   7.17855708E+00  5.60297312E-02  1.91091719E-03  5.60928152E-02
  247   --   --    ??   --  --   9.58320481E+00  7.50427099E-02  2.08400925E-03  7.50875974E-02
  248   --   --    ??   --  --   1.04518359E+00  8.17812367E-03  3.57485118E-05  8.18523026E-03
  249   --   --    ??   --  --   1.37040174E+01  1.06689217E-01  1.06437357E-02  1.06705804E-01
  250   --   --    ??   --  --   7.07308888E+00  5.50998321E-02 -4.32618787E-03  5.51551604E-02
  251   --   --    ??   --  --   9.77920683E+00  7.59943154E-02  2.95422210E-03  7.60725783E-02
  252   --   --    ??   --  --   7.02300279E+00  5.45829697E-02  4.90930004E-03  5.45976834E-02
  253   --   --    ??   --  --   6.72400916E-01  5.21530701E-03 -5.78372131E-04  5.21722063E-03
  254   --   --    ??   --  --   4.33112665E+00  3.38085812E-02  6.04835696E-03  3.38442587E-02
  255   --   --    ??   --  --   7.15936335E-01  5.59402151E-03 -6.90262017E-05  5.58974088E-03
  256   --   --    ??   --  --   7.52907219E+00  5.85863352E-02  2.60556536E-03  5.86372425E-02
  257   --   --    ??   --  --   6.46947025E+00  5.02275886E-02 -7.18663324E-04  5.02792505E-02
  258   --   --    ??   --  --   3.00875382E-01  2.34160632E-03  2.08277080E-06  2.34319691E-03
  259   --   --    ??   --  --   5.99492943E+00  4.67360099E-02  7.66799556E-04  4.67557608E-02
  260   --   --    ??   --  --   7.30689903E+00  5.70184784E-02 -8.62409861E-03  5.70533252E-02
  261   --   --    ??   --  --   1.37029248E+00  1.07430034E-02  1.90363873E-04  1.07505136E-02
  262   --   --    ??   --  --   3.36188183E+00  2.63914740E-02  4.94164230E-04  2.64079851E-02
  263   --   --    ??   --  --   1.05284151E+00  8.21797606E-03 -1.70338728E-04  8.22401659E-03
  264   --   --    ??   --  --   2.02383960E+00  1.57589217E-02  7.03822914E-04  1.57479538E-02
  265   --   --    ??   --  --   3.80528828E+00  2.96512505E-02  1.44786220E-03  2.96619278E-02
  266   --   --    ??   --  --   5.08137214E+00  3.95295591E-02  1.14849111E-04  3.95555202E-02
  267   --   --    ??   --  --   1.05288186E+00  8.25810929E-03 -3.26377918E-04  8.25092852E-03
  268   --   --    ??   --  --   5.03328029E+00  3.92380438E-02  1.16518580E-04  3.92584733E-02
  269   --   --    ??   --  --   2.10778954E+00  1.64819990E-02 -1.16417392E-04  1.64888040E-02
  270   --   --    ??   --  --   1.77177986E+01  1.37126098E-01  2.65293048E-03  1.37289726E-01
  271   --   --    ??   --  --   1.85049129E+00  1.43847395E-02 -1.86363258E-04  1.44064901E-02
  272   --   --    ??   --  --   4.64842242E+00  3.61651904E-02  1.34011422E-03  3.61769218E-02
  273   --   --    ??   --  --   7.14776106E-01  5.57967283E-03  1.93873433E-05  5.58277128E-03
  274   --   --    ??   --  --   1.35885728E+00  1.05809204E-02  4.96180594E-05  1.05861339E-02
  275   --   --    ??   --  --   4.91776080E+00  3.82078147E-02 -1.47447893E-03  3.82177301E-02
  276   --   --    ??   --  --   6.99523859E+00  5.41593323E-02 -9.42761491E-04  5.41737985E-02
  277   --   --    ??   --  --   7.79381045E+00  6.04085394E-02 -3.25328074E-04  6.04162253E-02
  278   --   --    ??   --  --   1.36996937E+01  1.06374877E-01 -4.97971495E-04  1.06449070E-01
  279   --   --    ??   --  --   4.80964801E+00  3.74093070E-02 -3.97912740E-04  3.74193901E-02
  280   --   --    ??   --  --   6.98711163E+00  5.45051789E-02 -2.24503866E-04  5.45500832E-02
  281   --   --    ??   --  --   1.23002414E+00  9.59821010E-03  1.30885590E-04  9.60435556E-03
  282   --   --    ??   --  --   5.46099645E-01  4.23408986E-03  1.22783397E-04  4.23651044E-03
  283   --   --    ??   --  --   9.83098552E-01  7.70186273E-03  2.27678532E-04  7.70974790E-03
  284   --   --    ??   --  --   5.05640982E+00  3.92882505E-02  1.20909933E-03  3.93377006E-02
  285   --   --    ??   --  --   7.57199548E+00  5.85560066E-02 -2.95983357E-04  5.86406078E-02
  286   --   --    ??   --  --   8.94737219E+00  6.97099918E-02 -2.28690161E-04  6.97709380E-02
  287   --   --    ??   --  --   8.81316743E+00  6.85787922E-02  1.65496946E-03  6.86431056E-02
  288   --   --    ??   --  --   4.08921583E+00  3.20774992E-02  3.15779354E-04  3.21002685E-02
  289   --   --    ??   --  --   1.05876363E+00  8.22983038E-03  5.07584099E-06  8.23432656E-03
  290   --   --    ??   --  --   1.26521994E+00  9.90071530E-03 -1.05075681E-04  9.90472217E-03
  291   --   --    ??   --  --   6.47927488E+00  5.00831255E-02  3.59929079E-03  5.01047792E-02
  292   --   --    ??   --  --   6.00692850E-01  4.70890191E-03  7.76636986E-04  4.70443284E-03
  293   --   --    ??   --  --   2.68170732E+00  2.09653990E-02  1.14569028E-03  2.09832325E-02
  294   --   --    ??   --  --   1.11689754E+00  8.71686002E-03  1.71234078E-04  8.72162707E-03
  295   --   --    ??   --  --   5.76019085E+00  4.47105525E-02  2.79148864E-04  4.47545897E-02
  296   --   --    ??   --  --   3.18389967E+00  2.45921031E-02  3.98935050E-03  2.46212058E-02
  297   --   --    ??   --  --   1.35484078E+00  1.05331608E-02  3.59795407E-03  1.05460066E-02
  298   --   --    ??   --  --   8.61586531E-01  6.71861021E-03 -2.27141945E-05  6.71305727E-03
  299   --   --    ??   --  --   1.48916229E+00  1.16073391E-02 -8.37014241E-05  1.16193832E-02
  300   --   --    ??   --  --   1.86710133E+00  1.45196361E-02 -1.10996554E-04  1.45305363E-02
  301   --   --    ??   --  --   5.60671629E+00  4.36702316E-02 -1.62590966E-04  4.37037583E-02
  302   --   --    ??   --  --   1.27473779E+00  9.97562659E-03  3.24623510E-04  9.98054672E-03
  303   --   --    ??   --  --   3.78295636E+00  2.94160149E-02  3.20232863E-04  2.94366383E-02
  304   --   --    ??   --  --   8.56338794E+00  6.62882756E-02 -4.42426793E-04  6.63410426E-02
  305   --   --    ??   --  --   1.56325326E+00  1.22218862E-02  4.88788149E-05  1.22331046E-02
  306   --   --    ??   --  --   5.59235241E-01  4.36766511E-03  1.13184240E-04  4.37212304E-03
  307   --   --    ??   --  --   7.11681257E-01  5.56798707E-03 -1.71922792E-04  5.57101454E-03
  308   --   --    ??   --  --   4.07348993E+00  3.16160873E-02  4.03470535E-04  3.16517899E-02
  309   --   --    ??   --  --   1.78446021E+00  1.38862871E-02  3.00911311E-05  1.39037951E-02
  310   --   --    ??   --  --   1.93425674E+01  1.49663152E-01  3.88205360E-04  1.49892000E-01
  311   --   --    ??   --  --   3.87423726E+00  3.02764560E-02  6.44258270E-04  3.02954437E-02
  312   --   --    ??   --  --   1.50446932E+00  1.17221504E-02  5.24880183E-06  1.17287690E-02
  313   --   --    ??   --  --   3.73848989E+00  2.89877146E-02  3.44161804E-04  2.90134966E-02
  314   --   --    ??   --  --   3.38705273E+00  2.63286141E-02 -2.09626928E-05  2.63359740E-02
  315   --   --    ??   --  --   3.98243495E+00  3.09148524E-02 -2.43407222E-05  3.09433290E-02
  316   --   --    ??   --  --   4.74063583E+00  3.68152009E-02 -1.64827646E-04  3.68298128E-02
  317   --   --    ??   --  --   3.27356834E+00  2.53779160E-02 -2.95785478E-04  2.54044921E-02
  318   --   --    ??   --  --   2.10638933E+00  1.64487184E-02  1.59158988E-04  1.64601880E-02
  319   --   --    ??   --  --   1.24340197E+01  9.62245462E-02 -3.87185219E-03  9.62838448E-02
  320   --   --    ??   --  --   1.46697969E+01  1.13136469E-01  1.71602173E-04  1.13303190E-01
  321   --   --    ??   --  --   1.25101048E+01  9.68133345E-02 -1.88821047E-03  9.68612482E-02
  322   --   --    ??   --  --   2.72757826E-01  2.11751710E-03 -3.62960977E-05  2.11600712E-03
  323   --   --    ??   --  --   2.24622957E+00  1.74331397E-02 -1.05897953E-04  1.74466634E-02
  324   --   --    ??   --  --   7.99806922E+00  6.17121316E-02  3.47292958E-03  6.17752499E-02
  325   --   --    ??   --  --   7.64562568E+00  5.94093644E-02  5.28197380E-05  5.94596318E-02
  326   --   --    ??   --  --   2.42952837E+01  1.87742890E-01  1.21311846E-03  1.87935860E-01
  327   --   --    ??   --  --   3.34978149E+00  2.61320200E-02 -8.81772945E-04  2.61547175E-02
  328   --   --    ??   --  --   3.24481553E+00  2.52380247E-02 -4.56011592E-04  2.52301810E-02
  329   --   --    ??   --  --   1.33767978E+00  1.03518393E-02  7.47238663E-04  1.03555458E-02
  330   --   --    ??   --  --   7.67423198E+00  5.90663878E-02 -1.88816258E-04  5.91401084E-02
  331   --   --    ??   --  --   5.88958252E+00  4.54515453E-02 -1.00829170E-04  4.55011232E-02
  332   --   --    ??   --  --   4.06187998E-01  3.15419854E-03  5.76839317E-06  3.15631520E-03
  333   --   --    ??   --  --   9.24724583E-02  7.21949201E-04 -2.19233178E-05  7.22317586E-04
  334   --   --    ??   --  --   1.76863060E+00  1.37664300E-02 -5.53328784E-05  1.37746294E-02
  335   --   --    ??   --  --   2.47169712E+00  1.91525443E-02 -6.05579583E-05  1.91554515E-02
  336   --   --    ??   --  --   4.79718573E-01  3.72051375E-03 -2.24494047E-05  3.72400280E-03
  337   --   --    ??   --  --   9.49465369E+00  7.28370081E-02 -2.88799590E-04  7.29329006E-02
  338   --   --    ??   --  --   4.21661982E+00  3.26099366E-02 -1.13415000E-04  3.26615412E-02
  339   --   --    ??   --  --   3.52202769E-01  2.73256161E-03  1.77630421E-04  2.73062816E-03
  340   --   --    ??   --  --   5.38848139E+00  4.12066046E-02 -1.41175831E-04  4.12608604E-02
  341   --   --    ??   --  --   2.66732533E+00  2.05393233E-02 -4.45530597E-05  2.05392561E-02
  342   --   --    ??   --  --   7.14453952E-01  5.57468468E-03  3.92491495E-03  5.57812015E-03
  343   --   --    ??   --  --   1.20192645E+00  9.29166252E-03  1.54057693E-03  9.29887951E-03
  344   --   --    ??   --  --   2.19442618E+00  1.71073934E-02  1.95374711E-03  1.71202519E-02
  345   --   --    ??   --  --   1.01080925E+01  7.82251518E-02 -2.51588922E-03  7.82818627E-02
  346   --   --    ??   --  --   3.48508738E-01  2.70870788E-03 -2.10656085E-06  2.71047491E-03
  347   --   --    ??   --  --   3.07479195E-01  2.38325515E-03 -7.57222051E-06  2.38513699E-03
  348   --   --    ??   --  --   3.93864563E-01  3.06327044E-03  3.78138706E-08  3.06549761E-03
  349   --   --    ??   --  --   1.19579185E+01  9.23026769E-02  3.71783642E-03  9.24126316E-02
  350   --   --    ??   --  --   1.37007171E+00  1.06636196E-02  3.48257062E-04  1.06726479E-02
  351   --   --    ??   --  --   3.16541028E-01  2.45585323E-03  1.12985656E-04  2.45624871E-03
  352   --   --    ??   --  --   4.30164021E-01  3.33911888E-03 -9.83152663E-05  3.34153449E-03
  353   --   --    ??   --  --   7.55543559E+00  5.84406996E-02  3.47712784E-03  5.84834216E-02
  354   --   --    ??   --  --   4.24821719E+00  3.29360180E-02  2.74345987E-04  3.29561244E-02
  355   --   --    ??   --  --   6.17593215E+00  4.76617439E-02  3.97144174E-05  4.76847039E-02
  356   --   --    ??   --  --   7.94555104E+00  6.16598803E-02 -4.60150552E-04  6.16763654E-02
  357   --   --    ??   --  --   2.56257201E+01  1.96725484E-01  6.18927846E-03  1.96923641E-01
  358   --   --    ??   --  --   3.65235879E+00  2.84595889E-02 -9.51272296E-04  2.84832204E-02
  359   --   --    ??   --  --   2.19930886E+00  1.71541252E-02  1.25042539E-03  1.71516703E-02
  360   --   --    ??   --  --   1.54766968E+00  1.19129567E-02 -3.13204262E-03  1.19162081E-02
  361   --   --    ??   --  --   3.97885189E+00  3.08672853E-02  1.02181752E-03  3.08745178E-02
  362   --   --    ??   --  --   1.65567739E+00  1.29310739E-02  1.11977726E-04  1.29346241E-02
  363   --   --    ??   --  --   9.94158070E-01  7.69938868E-03 -8.66704393E-06  7.70368618E-03
  364   --   --    ??   --  --   3.37931363E-01  2.61942902E-03  7.31422036E-04  2.62059756E-03
  365   --   --    ??   --  --   4.35131972E+00  3.35600341E-02 -2.30588264E-04  3.35769830E-02
  366   --   --    ??   --  --   1.52760544E+00  1.18388958E-02 -1.25075956E-04  1.18494157E-02
  367   --   --    ??   --  --   6.65377720E-01  5.16190488E-03 -4.64974713E-05  5.16227893E-03
  368   --   --    ??   --  --   3.45503569E+00  2.69987442E-02  2.33132796E-04  2.69991250E-02
  369   --   --    ??   --  --   1.65525300E+01  1.26302164E-01  5.35013255E-04  1.26325694E-01
  370   --   --    ??   --  --   5.62436814E+00  4.36296904E-02 -1.10826043E-02  4.36524060E-02
  371   --   --    ??   --  --   1.72369306E+01  1.32182628E-01  7.18541421E-04  1.32239321E-01
  372   --   --    ??   --  --   4.19322305E+00  3.24782142E-02  2.98271401E-03  3.25039428E-02
  373   --   --    ??   --  --   6.57149509E+00  5.05842976E-02 -6.39014661E-04  5.05974693E-02
  374   --   --    ??   --  --   7.19127792E-01  5.55438910E-03  8.27699446E-04  5.55733153E-03
  375   --   --    ??   --  --   3.15256483E-01  2.43918869E-03  5.54916358E-04  2.44205535E-03
  376   --   --    ??   --  --   8.69463704E-01  6.70905128E-03 -2.17850034E-05  6.71517762E-03
  377   --   --    ??   --  --   2.86842187E+00  2.21622360E-02  4.55994731E-04  2.21825079E-02
  378   --   --    ??   --  --   2.19061584E+01  1.68696176E-01  1.75277195E-03  1.68834356E-01
  379   --   --    ??   --  --   1.83037869E+00  1.40620991E-02  3.35026765E-03  1.40736142E-02
  380   --   --    ??   --  --   3.66143009E+00  2.82305063E-02 -8.79243189E-05  2.82620078E-02
  381   --   --    ??   --  --   5.56569783E-01  4.30329016E-03  1.04511146E-03  4.30659768E-03
  382   --   --    ??   --  --   2.84561836E+00  2.20389183E-02 -1.87003395E-04  2.20448281E-02
  383   --   --    ??   --  --   7.41711605E-02  5.76041852E-04  3.93536913E-07  5.76527821E-04
  384   --   --    ??   --  --   4.47422654E+00  3.42941524E-02  6.86702975E-05  3.42976406E-02
  385   --   --    ??   --  --   8.85293406E-01  6.88357535E-03  4.48309297E-04  6.88383749E-03
  386   --   --    ??   --  --   4.92061920E-01  3.80248757E-03  2.34630052E-03  3.80011975E-03
  387   --   --    ??   --  --   3.21274588E+00  2.48984303E-02  1.92696691E-04  2.49089791E-02
  388   --   --    ??   --  --   1.52332202E+00  1.18339997E-02 -1.37381723E-04  1.18343742E-02
  389   --   --    ??   --  --   4.14151389E-01  3.20168742E-03  5.94324771E-06  3.20371365E-03
  390   --   --    ??   --  --   1.88906326E+00  1.45481524E-02 -4.59818737E-03  1.45549149E-02
  391   --   --    ??   --  --   4.69202254E-01  3.62893670E-03  1.15216749E-03  3.63346616E-03
  392   --   --    ??   --  --   2.15091109E+00  1.66216742E-02 -1.43340460E-04  1.66367421E-02
  393   --   --    ??   --  --   7.23927654E+00  5.59021033E-02  6.73694417E-04  5.59513544E-02
  394   --   --    ??   --  --   1.31579889E+00  1.01804922E-02  2.15740291E-05  1.01863601E-02
  395   --   --    ??   --  --   2.98607495E+00  2.31516922E-02 -3.02556861E-05  2.31790802E-02
  396   --   --    ??   --  --   4.81160620E-01  3.71907394E-03  3.54411914E-04  3.71940684E-03
  397   --   --    ??   --  --   8.16714338E-02  6.31118253E-04  7.60400748E-07  6.31334827E-04
  398   --   --    ??   --  --   2.58231152E-01  2.00142686E-03 -3.52755071E-07  2.00166175E-03
  399   --   --    ??   --  --   3.12486446E+00  2.43105163E-02 -2.30074253E-03  2.43422932E-02
  400   --   --    ??   --  --   5.09323845E+00  3.91839366E-02 -3.96200954E-04  3.92024116E-02
  401   --   --    ??   --  --   1.43102081E+00  1.10617283E-02  1.62235338E-03  1.10722492E-02
  402   --   --    ??   --  --   2.19649834E+00  1.69712244E-02 -6.96315257E-05  1.69872041E-02
  403   --   --    ??   --  --   3.50330289E+00  2.70365473E-02  2.50577461E-03  2.70552858E-02
  404   --   --    ??   --  --   5.65890550E-01  4.37256723E-03  1.02434785E-03  4.37619126E-03
  405   --   --    ??   --  --   4.68711621E+00  3.61552740E-02 -1.86805953E-04  3.61745180E-02
  406   --   --    ??   --  --   1.52752986E+00  1.18370684E-02  2.14329459E-04  1.18407821E-02
  407   --   --    ??   --  --   4.41472926E+00  3.40674408E-02  3.36263614E-03  3.40848861E-02
  408   --   --    ??   --  --   8.58590650E+00  6.57163072E-02 -3.44021577E-04  6.57227626E-02
  409   --   --    ??   --  --   2.58871261E+00  2.00816179E-02  1.35815642E-04  2.01024821E-02
  410   --   --    ??   --  --   4.75474233E+00  3.66477547E-02  3.84653126E-04  3.66808867E-02
  411   --   --    ??   --  --   4.50135751E+00  3.47278491E-02 -1.82154891E-04  3.47584967E-02
  412   --   --    ??   --  --   8.07190949E-01  6.19965886E-03  2.51512824E-05  6.20536588E-03
  413   --   --    ??   --  --   1.98052335E+00  1.53933782E-02 -9.13948662E-05  1.54087564E-02
  414   --   --    ??   --  --   7.59369410E+00  5.81226807E-02  3.43686091E-03  5.81897000E-02
  415   --   --    ??   --  --   4.07251992E+00  3.13963504E-02  1.95605180E-04  3.14229995E-02
  416   --   --    ??   --  --   2.41970751E+00  1.87298912E-02  2.04569046E-04  1.87521680E-02
  417   --   --    ??   --  --   1.34735759E+00  1.04295578E-02  7.37074309E-05  1.04394936E-02
  418   --   --    ??   --  --   7.79373757E-01  6.02608711E-03 -4.19323084E-05  6.03103490E-03
  419   --   --    ??   --  --   1.23023538E+00  9.52064189E-03 -6.96004390E-05  9.53056517E-03
  420   --   --    ??   --  --   6.01711297E-01  4.63456257E-03 -1.86630350E-03  4.63741512E-03
  421   --   --    ??   --  --   4.20857756E-01  3.25799954E-03 -1.13845160E-04  3.25883277E-03
  422   --   --    ??   --  --   6.41143733E-01  4.93198986E-03  3.07135445E-04  4.93630696E-03
  423   --   --    ??   --  --   1.71456406E+00  1.29717042E-02 -2.77928039E-03  1.29901183E-02
  424   --   --    ??   --  --   5.93051690E+00  4.54395343E-02  9.00246620E-05  4.54629643E-02
  425   --   --    ??   --  --   3.07403167E-01  2.36163059E-03  1.07123813E-04  2.36214782E-03
  426   --   --    ??   --  --   2.68849109E-01  2.06827931E-03  1.08934922E-03  2.06881926E-03
  427   --   --    ??   --  --   3.83770940E-01  2.95085135E-03  4.11617557E-04  2.95194072E-03
  428   --   --    ??   --  --   1.75558402E+00  1.35056163E-02  3.17250721E-05  1.35199780E-02
  429   --   --    ??   --  --   4.81453426E+00  3.69183503E-02 -3.77183383E-05  3.69456353E-02
  430   --   --    ??   --  --   2.40554670E+00  1.84260099E-02  1.16105430E-04  1.84277151E-02
  431   --   --    ??   --  --   1.52421540E+00  1.17580060E-02 -4.60055520E-04  1.17688868E-02
  432   --   --    ??   --  --   3.16529183E+00  2.44815713E-02 -3.84150687E-05  2.44946163E-02
  433   --   --    ??   --  --   1.23658817E+00  9.57038966E-03  2.33386955E-04  9.58078159E-03
  434   --   --    ??   --  --   1.37699517E-01  1.05228363E-03 -1.84094481E-05  1.05269188E-03
  435   --   --    ??   --  --   3.45382351E+00  2.63112523E-02  4.80576154E-03  2.63110921E-02
  436   --   --    ??   --  --   1.30104213E+00  9.97534549E-03  4.69708885E-04  9.99074542E-03
  437   --   --    ??   --  --   4.73645119E-01  3.62718426E-03  7.19130367E-04  3.62915171E-03
  438   --   --    ??   --  --   4.91500101E-01  3.75858376E-03  7.10703925E-04  3.76439104E-03
  439   --   --    ??   --  --   1.03402265E+00  7.96802636E-03 -3.05449141E-04  7.97155543E-03
  440   --   --    ??   --  --   6.78997066E-01  5.23366852E-03  1.00668005E-05  5.23750336E-03
  441   --   --    ??   --  --   2.11482129E+00  1.61482092E-02 -1.15175613E-05  1.61476678E-02
  442   --   --    ??   --  --   2.34342098E+00  1.79535837E-02 -1.52275063E-05  1.79660863E-02
  443   --   --    ??   --  --   1.62093457E-01  1.24438665E-03 -3.43126897E-05  1.24533562E-03
  444   --   --    ??   --  --   1.23922893E+00  9.48568797E-03 -1.09756306E-03  9.49296856E-03
  445   --   --    ??   --  --   1.10828862E+01  8.29658793E-02  4.23097856E-04  8.30638312E-02
  446   --   --    ??   --  --   9.20585961E-01  7.04143424E-03 -6.72861523E-05  7.04858063E-03
  447   --   --    ??   --  --   2.63110347E-01  2.01679856E-03  5.09700484E-04  2.01889348E-03
  448   --   --    ??   --  --   1.00758449E+00  7.73450124E-03 -8.67148554E-05  7.73838858E-03
  449   --   --    ??   --  --   5.47979965E-01  4.20438200E-03 -6.18093729E-05  4.20664754E-03
  450   --   --    ??   --  --   2.84355281E-01  2.16338432E-03  9.92510370E-05  2.16605194E-03
  451   --   --    ??   --  --   2.82182150E-01  2.14849271E-03  5.36467690E-04  2.15137714E-03
  452   --   --    ??   --  --   4.57294532E+00  3.42787987E-02  6.67153729E-05  3.43176026E-02
  453   --   --    ??   --  --   1.72713940E+00  1.30355035E-02 -1.62101250E-04  1.30498718E-02
  454   --   --    ??   --  --   7.01534067E-01  5.23471335E-03 -1.77609748E-05  5.23918123E-03
  455   --   --    ??   --  --   8.47363590E-01  6.31405467E-03  6.31317074E-05  6.30586328E-03
  456   --   --    ??   --  --   9.53884169E-01  7.11790542E-03  2.16359163E-03  7.12105081E-03
  457   --   --    ??   --  --   1.17308076E+00  8.70947597E-03 -2.17512867E-04  8.72019826E-03
  458   --   --    ??   --  --   2.04027170E+00  1.50685994E-02  8.11841543E-06  1.50884491E-02
  459   --   --    ??   --  --   2.57115246E+00  1.89807960E-02  7.83080512E-06  1.89907665E-02
  460   --   --    ??   --  --   1.12363829E+00  8.26482861E-03 -8.36116633E-05  8.26982000E-03
  461   --   --    ??   --  --   4.31423223E-01  3.11399646E-03  8.11404626E-03  3.10801385E-03
------------------------------------------------------------------------------------------------
  Sum                            6.44121398E+03  3.22303243E+02  2.38805503E-13  1.91999996E+02
```

critic2 took 13.1 s, reading the grids included, with 16 threads (AMD EPYC).

The error bar is the size of the change in each element's mean. It covers the settings, but neither the functional nor the choice of how to divide space.

| Element | First run (e) | Lighter settings (e) | ± |
| --- | --- | --- | --- |
| Li | +0.817 | +0.818 | 0.001 |
| Zr | -0.815 | -0.780 | 0.035 |
| Ti | +0.393 | +0.326 | 0.067 |

Hirshfeld's rule divides space otherwise. It shares the density at each point among the atoms in proportion to their free, neutral densities, and usually gives smaller charges. Here it was applied to the smooth valence density of the first run.

```
* Integrated atomic properties
# Integrable properties 1 to 4
# Id   cp   ncp   Name  Z   mult     Volume            Pop             Lap          electrons
  1    1    1      Li   3   --   1.39249509E+02  2.99971753E+00  8.70945250E-05  2.99957653E+00
  2    2    2      Li   3   --   1.39318232E+02  2.99956353E+00 -1.46706377E-04  2.99943263E+00
  3    3    3      Li   3   --   1.38745059E+02  3.00131049E+00  5.12139918E-04  3.00133974E+00
  4    4    4      Li   3   --   1.39406505E+02  2.99889252E+00 -2.00578518E-04  2.99904657E+00
  5    5    5      Li   3   --   1.39566622E+02  3.00244262E+00 -2.36182808E-04  3.00259645E+00
  6    6    6      Li   3   --   1.39277868E+02  2.99902202E+00  3.23472796E-04  2.99942575E+00
  7    7    7      Li   3   --   1.37449137E+02  2.99328586E+00  1.72954375E-02  2.99281280E+00
  8    8    8      Li   3   --   1.39822316E+02  2.99995683E+00  2.86529966E-04  3.00013895E+00
  9    9    9      Li   3   --   1.14965008E+02  2.99932913E+00  1.70523152E-01  2.99418107E+00
  10   10   10     Li   3   --   1.40430818E+02  2.99983282E+00 -1.56980622E-04  3.00021775E+00
  11   11   11     Li   3   --   1.17202884E+02  2.99646818E+00  1.65848951E-01  2.99091698E+00
  12   12   12     Li   3   --   1.39485787E+02  2.99954951E+00  6.76223873E-06  2.99982882E+00
  13   13   13     Li   3   --   1.40869456E+02  2.99767872E+00  3.86674337E-05  2.99822324E+00
  14   14   14     Li   3   --   1.38359889E+02  2.99838976E+00  1.03432228E-02  2.99864361E+00
  15   15   15     Li   3   --   1.39890589E+02  2.99922012E+00 -2.57947943E-05  2.99939701E+00
  16   16   16     Li   3   --   1.39545712E+02  2.99865724E+00  2.83999374E-04  2.99890349E+00
  17   17   17     Li   3   --   1.39231891E+02  2.99969765E+00  2.00978349E-05  3.00025346E+00
  18   18   18     Li   3   --   1.37851152E+02  2.99982856E+00  8.25751555E-04  3.00029610E+00
  19   19   19     Li   3   --   1.39432377E+02  3.00623017E+00  1.57848197E-03  3.00527561E+00
  20   20   20     Li   3   --   1.39951534E+02  3.00027497E+00  6.57180929E-05  2.99909184E+00
  21   21   21     Li   3   --   1.39149911E+02  3.00008434E+00  9.80009514E-05  3.00020345E+00
  22   22   22     Li   3   --   1.39370966E+02  2.99907422E+00  7.83690541E-05  2.99957664E+00
  23   23   23     Li   3   --   1.37752423E+02  3.00217180E+00  4.26762932E-04  3.00159085E+00
  24   24   24     Li   3   --   1.38550330E+02  2.99927085E+00  3.15728306E-04  2.99975146E+00
  25   25   25     Li   3   --   1.39060212E+02  3.00216794E+00 -2.44887494E-04  3.00049732E+00
  26   26   26     Li   3   --   1.39185937E+02  3.00091556E+00 -6.16099803E-05  3.00133453E+00
  27   27   27     Li   3   --   1.37971164E+02  3.00105681E+00  5.58996282E-03  2.99898784E+00
  28   28   28     Li   3   --   1.39735582E+02  2.99996381E+00 -2.72043713E-05  3.00015607E+00
  29   29   29     Li   3   --   1.19472899E+02  2.98721934E+00  1.48053633E-01  2.98288442E+00
  30   30   30     Li   3   --   1.41063122E+02  2.99733495E+00 -2.31284829E-05  2.99735894E+00
  31   31   31     Li   3   --   1.21000066E+02  2.98655275E+00  1.43565550E-01  2.98192877E+00
  32   32   32     Li   3   --   1.39355225E+02  3.00003802E+00  1.65053105E-04  3.00019976E+00
  33   33   33     Li   3   --   1.40243494E+02  3.00080955E+00 -9.52253224E-05  3.00043654E+00
  34   34   34     Li   3   --   1.39706436E+02  2.99464383E+00  8.89342542E-03  2.99432900E+00
  35   35   35     Li   3   --   1.39731226E+02  2.99932431E+00  6.38267910E-05  2.99972558E+00
  36   36   36     Li   3   --   1.39816356E+02  2.99934719E+00 -8.04979537E-05  2.99969334E+00
  37   37   37     Li   3   --   1.39062230E+02  3.00052297E+00  7.76779797E-05  3.00031620E+00
  38   38   38     Li   3   --   1.38419653E+02  3.00126495E+00 -1.09634359E-04  3.00061295E+00
  39   39   39     Li   3   --   1.42128496E+02  2.99492846E+00 -1.49149670E-03  2.99463440E+00
  40   40   40     Li   3   --   1.39496484E+02  3.00318676E+00 -3.08788759E-04  3.00226151E+00
  41   41   41     Ti   22  --   1.21053634E+02  2.19338902E+01 -1.41584080E-01  1.19939102E+01
  42   42   42     Ti   22  --   1.20676002E+02  2.16344128E+01 -1.32192675E-01  1.19958552E+01
  43   43   43     Zr   40  --   1.81278484E+02  3.84558517E+01 -1.35800614E-01  1.20240213E+01
  44   44   44     Zr   40  --   1.75884091E+02  4.86178498E+01 -8.77374881E-02  1.19964573E+01
  45   45   45     Zr   40  --   1.73174944E+02  3.86931262E+01 -6.53964741E-02  1.20109322E+01
  46   46   46     Zr   40  --   1.78822267E+02  3.90318833E+01 -1.09447422E-01  1.20427459E+01
------------------------------------------------------------------------------------------------
  Sum                            6.44121398E+03  3.28326241E+02  6.45226608E-10  1.92000000E+02
```

critic2 took 47.2 s, reading the grids included, with 16 threads (AMD EPYC).

| Element | Valence | Mean N | Hirshfeld charge (e) | Bader charge (e) |
| --- | --- | --- | --- | --- |
| Li | 3 | 2.998 | +0.002 | +0.817 |
| Zr | 12 | 12.019 | -0.019 | -0.815 |
| Ti | 12 | 11.995 | +0.005 | +0.393 |

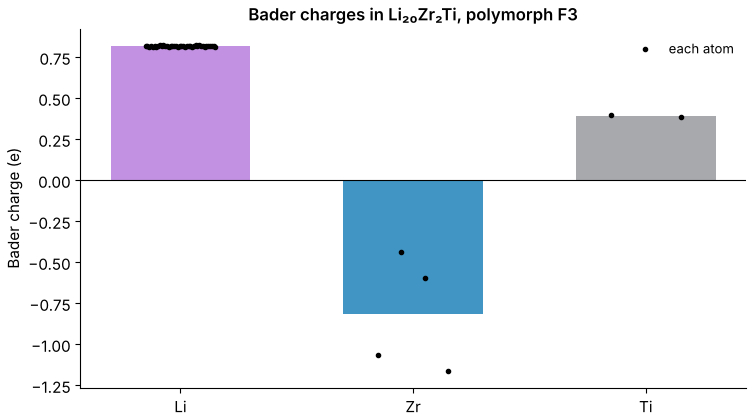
Ordering F3-1 (P1). The Bader charge of each atom (dots) and each element's mean (bars).

Neighbours are pairs with no third atom in the sphere that they span, and within 1.2 times either atom's nearest distance, with each distance scaled by the two covalent radii. A contact with under a fifth of the density of the densest one between the same elements is left out, as is one whose line dips twice. Along each pair's straight line the density of all electrons was interpolated, and its least value found. That lies close to the bond critical point of an unbent bond. It is low where closed shells touch, and higher where electrons are shared. Its place divides the distance into two radii.

| Pair | Distance (Å) | In the cell | Least density (e/Å³) | First radius (Å) | Second radius (Å) |
| --- | --- | --- | --- | --- | --- |
| Zr2–Zr4 | 3.008 | 1 | 0.192 | 1.50 | 1.50 |
| Zr1–Zr3 | 3.020 | 1 | 0.188 | 1.51 | 1.51 |
| Zr1–Zr1 | 3.022 | 1 | 0.209 | 1.51 | 1.51 |
| Zr2–Zr2 | 3.022 | 1 | 0.195 | 1.51 | 1.51 |
| Zr3–Zr3 | 3.022 | 1 | 0.199 | 1.51 | 1.51 |
| Zr4–Zr4 | 3.022 | 1 | 0.209 | 1.51 | 1.51 |
| Zr2–Zr4 | 3.115 | 1 | 0.189 | 1.56 | 1.56 |
| Zr1–Zr3 | 3.126 | 1 | 0.188 | 1.56 | 1.56 |
| Zr2–Zr4 | 3.154 | 1 | 0.187 | 1.58 | 1.58 |
| Zr1–Zr3 | 3.163 | 1 | 0.185 | 1.58 | 1.58 |
| Zr4–Ti1 | 2.905 | 1 | 0.207 | 1.51 | 1.39 |
| Zr4–Ti2 | 2.953 | 1 | 0.205 | 1.54 | 1.42 |
| Zr1–Ti2 | 2.958 | 1 | 0.197 | 1.54 | 1.42 |
| Zr4–Ti2 | 2.967 | 1 | 0.204 | 1.54 | 1.42 |
| Zr1–Ti1 | 2.981 | 1 | 0.201 | 1.55 | 1.43 |
| Zr1–Ti1 | 2.994 | 1 | 0.200 | 1.56 | 1.44 |
| Zr3–Ti2 | 3.006 | 1 | 0.191 | 1.56 | 1.44 |
| Zr3–Ti2 | 3.009 | 1 | 0.191 | 1.56 | 1.44 |
| Zr3–Ti1 | 3.010 | 1 | 0.189 | 1.60 | 1.41 |
| Zr2–Ti2 | 3.032 | 1 | 0.186 | 1.61 | 1.43 |
| Zr3–Ti1 | 3.045 | 1 | 0.186 | 1.61 | 1.43 |
| Zr2–Ti1 | 3.053 | 1 | 0.185 | 1.59 | 1.47 |
| Zr2–Ti1 | 3.059 | 1 | 0.184 | 1.59 | 1.47 |
| Zr2–Ti2 | 3.063 | 1 | 0.184 | 1.62 | 1.44 |
| Ti1–Ti2 | 2.993 | 1 | 0.178 | 1.50 | 1.50 |
| Ti1–Ti1 | 3.022 | 1 | 0.174 | 1.51 | 1.51 |
| Ti2–Ti2 | 3.022 | 1 | 0.176 | 1.51 | 1.51 |
| Ti1–Ti2 | 3.041 | 1 | 0.173 | 1.52 | 1.52 |
| Ti1–Ti2 | 3.153 | 1 | 0.162 | 1.58 | 1.58 |
| Li31–Zr4 | 2.974 | 1 | 0.071 | 0.95 | 2.02 |
| Li11–Zr4 | 3.173 | 1 | 0.076 | 0.95 | 2.22 |
| Li11–Zr4 | 3.182 | 1 | 0.076 | 0.95 | 2.23 |
| Li29–Zr1 | 3.226 | 1 | 0.073 | 0.97 | 2.26 |
| Li9–Zr1 | 3.252 | 1 | 0.074 | 0.94 | 2.31 |
| Li29–Zr3 | 3.257 | 1 | 0.072 | 0.98 | 2.28 |
| Li9–Zr1 | 3.275 | 1 | 0.074 | 0.95 | 2.33 |
| Li9–Zr3 | 3.292 | 1 | 0.074 | 0.95 | 2.34 |
| Li29–Zr1 | 3.304 | 1 | 0.073 | 0.96 | 2.35 |
| Li9–Zr3 | 3.313 | 1 | 0.073 | 0.96 | 2.35 |
| Li11–Zr2 | 3.435 | 1 | 0.071 | 0.96 | 2.47 |
| Li11–Zr2 | 3.466 | 1 | 0.071 | 0.97 | 2.50 |
| Li31–Zr2 | 3.466 | 1 | 0.068 | 0.97 | 2.50 |
| Li31–Zr2 | 3.509 | 1 | 0.068 | 0.98 | 2.53 |
| Li11–Li31 | 2.853 | 1 | 0.047 | 1.08 | 1.77 |
| Li19–Li30 | 2.947 | 1 | 0.051 | 1.89 | 1.06 |
| Li13–Li19 | 2.949 | 1 | 0.051 | 1.06 | 1.89 |
| Li7–Li9 | 3.038 | 1 | 0.048 | 1.94 | 1.09 |
| Li11–Li34 | 3.042 | 1 | 0.046 | 1.10 | 1.95 |
| Li27–Li9 | 3.058 | 1 | 0.048 | 1.99 | 1.07 |
| Li11–Li14 | 3.070 | 1 | 0.047 | 1.07 | 2.00 |
| Li11–Li14 | 3.088 | 1 | 0.047 | 1.08 | 2.01 |
| Li27–Li29 | 3.114 | 1 | 0.049 | 2.06 | 1.06 |
| Li31–Li34 | 3.129 | 1 | 0.046 | 1.10 | 2.03 |
| Li31–Li34 | 3.146 | 1 | 0.046 | 1.10 | 2.04 |
| Li14–Li31 | 3.152 | 1 | 0.048 | 2.08 | 1.07 |
| Li27–Li29 | 3.159 | 1 | 0.049 | 2.08 | 1.07 |
| Li14–Li31 | 3.216 | 1 | 0.048 | 2.15 | 1.06 |

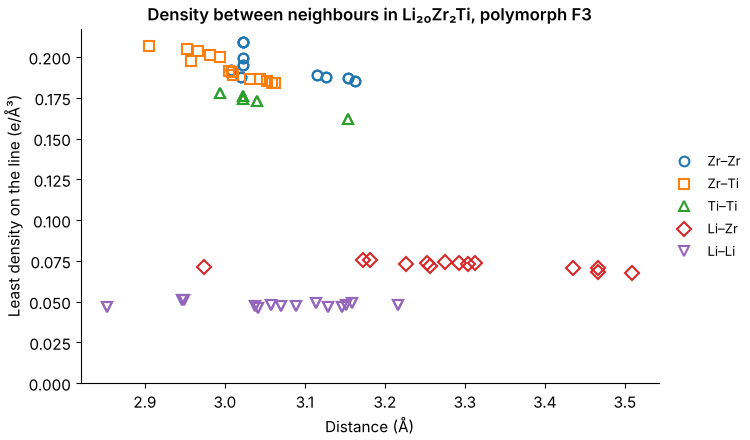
Ordering F3-1 (P1). The least electron density on the straight line between each pair of neighbours, against their distance.

This is the density in e/Å³ along the densest contact of each pair of elements, against the share of the way from the first atom to the second.

| Share | Zr–Zr, 3.02 Å | Zr–Ti, 2.91 Å | Ti–Ti, 2.99 Å | Li–Zr, 3.17 Å | Li–Li, 2.95 Å |
| --- | --- | --- | --- | --- | --- |
| 0.15 | 7.26 | 8.18 | 7.57 | 0.696 | 0.947 |
| 0.20 | 3.81 | 4.16 | 3.46 | 0.188 | 0.255 |
| 0.25 | 1.97 | 2.22 | 1.36 | 0.0881 | 0.0906 |
| 0.30 | 0.941 | 1.08 | 0.553 | 0.0756 | 0.0563 |
| 0.35 | 0.478 | 0.543 | 0.289 | 0.0796 | 0.0509 |
| 0.40 | 0.295 | 0.323 | 0.208 | 0.0866 | 0.0513 |
| 0.45 | 0.226 | 0.238 | 0.183 | 0.0949 | 0.0524 |
| 0.50 | 0.209 | 0.21 | 0.178 | 0.107 | 0.053 |
| 0.55 | 0.226 | 0.21 | 0.183 | 0.129 | 0.0527 |
| 0.60 | 0.295 | 0.241 | 0.207 | 0.183 | 0.0519 |
| 0.65 | 0.478 | 0.346 | 0.288 | 0.322 | 0.0516 |
| 0.70 | 0.941 | 0.672 | 0.552 | 0.689 | 0.057 |
| 0.75 | 1.97 | 1.6 | 1.35 | 1.58 | 0.0911 |
| 0.80 | 3.81 | 3.9 | 3.46 | 3.33 | 0.255 |
| 0.85 | 7.26 | 8.04 | 7.57 | 6.37 | 0.947 |

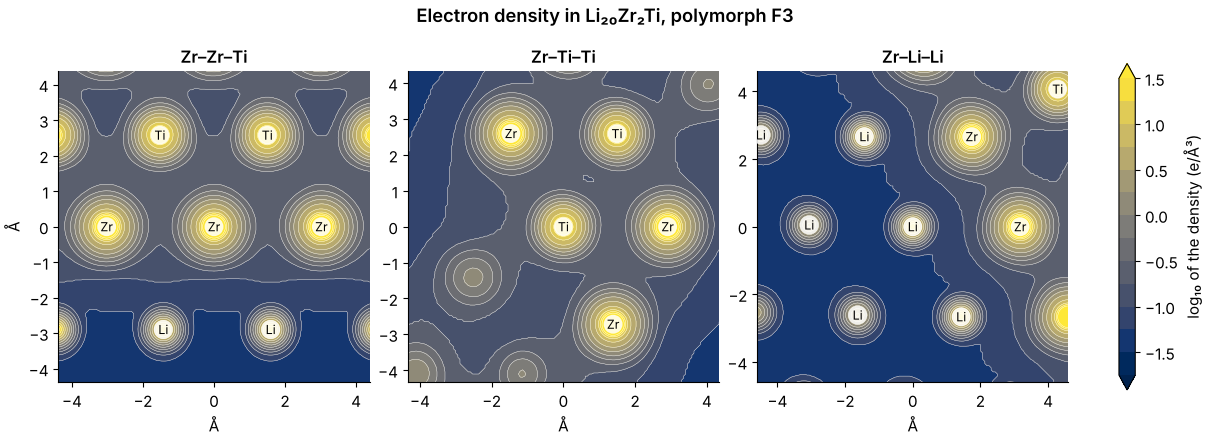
Ordering F3-1 (P1). The density of all electrons in planes through Zr–Zr–Ti, Zr–Ti–Ti and Zr–Li–Li, with contours a quarter of a decade apart. Atoms within 0.35 Å of a plane are labelled.

The electron localisation function, ELF, is near 1 where electrons pair, 0.5 in a uniform gas, and near 0 between closed shells. It was found from the smooth valence orbitals on a grid of 18×36×336 points, so it is only qualitative near a nucleus, and means nothing inside the cores. These are its values along the same lines.

| Share | Zr–Zr | Zr–Ti | Ti–Ti | Li–Zr | Li–Li |
| --- | --- | --- | --- | --- | --- |
| 0.25 | 0.80 | 0.81 | 0.55 | 0.02 | 0.02 |
| 0.30 | 0.57 | 0.60 | 0.23 | 0.07 | 0.02 |
| 0.35 | 0.32 | 0.31 | 0.11 | 0.28 | 0.08 |
| 0.40 | 0.20 | 0.17 | 0.12 | 0.40 | 0.29 |
| 0.45 | 0.20 | 0.16 | 0.21 | 0.35 | 0.47 |
| 0.50 | 0.22 | 0.19 | 0.28 | 0.24 | 0.51 |
| 0.55 | 0.20 | 0.17 | 0.21 | 0.14 | 0.47 |
| 0.60 | 0.20 | 0.12 | 0.12 | 0.12 | 0.30 |
| 0.65 | 0.31 | 0.13 | 0.11 | 0.21 | 0.08 |
| 0.70 | 0.58 | 0.29 | 0.23 | 0.47 | 0.02 |
| 0.75 | 0.80 | 0.60 | 0.55 | 0.75 | 0.01 |

| Pair | Mean ELF where the density is least |
| --- | --- |
| Zr–Zr | 0.20 |
| Zr–Ti | 0.23 |
| Ti–Ti | 0.31 |
| Li–Zr | 0.08 |
| Li–Li | 0.11 |

Its maxima above 0.6 that lie over 0.45 Å from every nucleus mark bonding pairs, lone pairs, or the closed outer shell of an anion or a cation. One this close to a heavy atom can lie inside its core. In a void with almost no density the function is unreliable. This is the highest beside each site.

| Nearest site | ELF | Fractional position | Distance (Å) | Next nearest | Its distance (Å) |
| --- | --- | --- | --- | --- | --- |
| Zr2 | 0.87 | 0.667 0.778 0.387 | 0.60 | Zr4 | 2.78 |
| Zr3 | 0.87 | 0.833 0.694 0.461 | 0.52 | Ti2 | 2.56 |
| Zr4 | 0.87 | 0.056 0.278 0.378 | 0.61 | Li31 | 2.41 |
| Zr1 | 0.87 | 0.500 0.306 0.467 | 0.59 | Ti2 | 2.38 |
| Ti2 | 0.83 | 0.389 0.583 0.426 | 0.49 | Zr2 | 2.65 |
| Ti1 | 0.83 | 0.000 0.056 0.432 | 0.50 | Zr2 | 2.71 |
| Li27 | 0.77 | 0.944 0.500 0.560 | 1.92 | Li29 | 2.01 |
| Li14 | 0.77 | 0.222 0.972 0.304 | 1.90 | Li31 | 2.15 |
| Li34 | 0.76 | 0.278 0.028 0.307 | 1.94 | Li31 | 1.96 |
| Li7 | 0.76 | 0.056 0.417 0.560 | 1.88 | Li29 | 2.05 |
| Li29 | 0.76 | 0.944 0.500 0.554 | 1.68 | Li27 | 2.02 |
| Li23 | 0.75 | 0.444 0.639 0.610 | 1.97 | Li38 | 2.01 |
| Li18 | 0.75 | 0.389 0.694 0.604 | 1.94 | Li27 | 2.02 |
| Li3 | 0.74 | 0.611 0.194 0.253 | 1.91 | Li26 | 2.02 |
| Li17 | 0.74 | 0.500 0.306 0.732 | 2.01 | Li2 | 2.03 |
| Li40 | 0.74 | 0.167 0.194 0.911 | 1.87 | Li13 | 2.20 |
| Li33 | 0.74 | 0.778 0.889 0.973 | 1.83 | Li19 | 1.94 |
| Li6 | 0.74 | 0.889 0.778 0.247 | 1.64 | Li3 | 1.84 |
| Li8 | 0.73 | 0.833 0.583 0.092 | 1.68 | Li5 | 1.81 |
| Li10 | 0.73 | 0.833 0.889 0.021 | 1.83 | Li19 | 1.89 |
| Li31 | 0.73 | 0.611 0.111 0.360 | 1.79 | Zr4 | 2.39 |
| Li20 | 0.73 | 0.111 0.111 0.914 | 1.94 | Li13 | 1.97 |
| Li21 | 0.73 | 0.278 0.750 0.818 | 1.91 | Li25 | 2.01 |
| Li19 | 0.73 | 0.722 0.861 0.997 | 1.36 | Li10 | 2.62 |
| Li13 | 0.73 | 0.167 0.194 0.917 | 1.88 | Li40 | 1.89 |
| Li26 | 0.73 | 0.611 0.194 0.247 | 1.69 | Li3 | 2.00 |
| Li4 | 0.73 | 0.167 0.028 0.696 | 1.93 | Li22 | 2.01 |
| Li30 | 0.73 | 0.222 0.806 0.045 | 1.67 | Li10 | 1.76 |
| Li25 | 0.73 | 0.889 0.528 0.777 | 1.95 | Li17 | 2.09 |
| Li37 | 0.73 | 0.944 0.472 0.783 | 1.99 | Li1 | 2.01 |
| Li38 | 0.73 | 0.444 0.639 0.616 | 1.68 | Li23 | 2.06 |
| Li22 | 0.73 | 0.556 0.250 0.738 | 1.93 | Li37 | 2.08 |
| Li2 | 0.73 | 0.611 0.306 0.732 | 2.02 | Li22 | 2.03 |
| Li24 | 0.73 | 0.778 0.917 0.652 | 1.93 | Li4 | 2.14 |
| Li36 | 0.73 | 0.056 0.139 0.190 | 1.85 | Li26 | 1.98 |
| Li32 | 0.73 | 0.611 0.250 0.848 | 1.88 | Li21 | 1.95 |
| Li5 | 0.73 | 0.222 0.139 0.080 | 1.94 | Li8 | 1.95 |
| Li15 | 0.73 | 0.444 0.361 0.146 | 1.84 | Li36 | 2.04 |
| Li16 | 0.72 | 0.278 0.000 0.205 | 1.63 | Li26 | 1.78 |
| Li35 | 0.72 | 0.167 0.972 0.188 | 1.81 | Li16 | 1.90 |
| Li1 | 0.72 | 0.389 0.667 0.824 | 1.90 | Li12 | 2.09 |
| Li28 | 0.72 | 0.056 0.444 0.107 | 1.83 | Li5 | 1.92 |
| Li12 | 0.72 | 0.722 0.889 0.869 | 1.87 | Li20 | 2.06 |

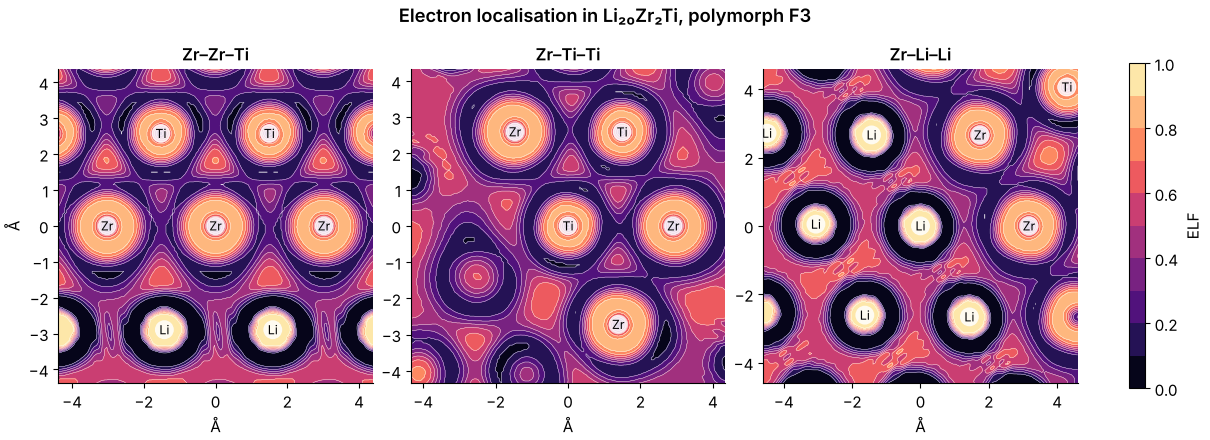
Ordering F3-1 (P1). The electron localisation function of the valence electrons in planes through Zr–Zr–Ti, Zr–Ti–Ti and Zr–Li–Li. Atoms within 0.35 Å of a plane are labelled, and values inside their cores mean nothing. Any specks or ragged edges where the density is low are numerical noise.

VASP averages an electron's electrostatic energy in the smooth density over a small sphere round each nucleus. Between atoms of one element, a lower energy tends to bind the core electrons more tightly. It isn't a core level, which also feels exchange and correlation, and the true shape of the atom's own shells inside its sphere. So calculated core levels can split by more or less. These are VASP's values in eV, with the atoms in order of atomic number.

```
 average (electrostatic) potential at core
       1 -45.2995       2 -45.2956       3 -45.2994       4 -45.2948       5 -45.2823
       6 -45.3085       7 -45.3171       8 -45.3068       9 -44.8073      10 -45.3208
      11 -44.8811      12 -45.2973      13 -45.3292      14 -45.2887      15 -45.3055
      16 -45.3119      17 -45.2891      18 -45.2827      19 -45.3209      20 -45.3110
      21 -45.2944      22 -45.2967      23 -45.2697      24 -45.2885      25 -45.2875
      26 -45.2857      27 -45.2579      28 -45.2996      29 -45.0369      30 -45.3438
      31 -45.1027      32 -45.2972      33 -45.3170      34 -45.3193      35 -45.3054
      36 -45.3027      37 -45.2882      38 -45.2748      39 -45.3395      40 -45.2838
      41-107.9354      42-107.9255      43-112.4036      44-112.4536      45-112.4023
      46-112.3295
```

| Site | Energy at the core (eV) | Below the element's mean (eV) | Madelung potential of the Bader charges (V) |
| --- | --- | --- | --- |
| Li1 | -45.300 | +0.03 | +144.25 |
| Li2 | -45.296 | +0.03 | +52.82 |
| Li3 | -45.299 | +0.03 | -56.17 |
| Li4 | -45.295 | +0.03 | +46.01 |
| Li5 | -45.282 | +0.02 | +124.15 |
| Li6 | -45.309 | +0.04 | -48.34 |
| Li7 | -45.317 | +0.05 | -122.74 |
| Li8 | -45.307 | +0.04 | +120.95 |
| Li9 | -44.807 | -0.46 | -192.70 |
| Li10 | -45.321 | +0.05 | +147.72 |
| Li11 | -44.881 | -0.38 | -190.57 |
| Li12 | -45.297 | +0.03 | +160.90 |
| Li13 | -45.329 | +0.06 | +170.43 |
| Li14 | -45.289 | +0.02 | -117.68 |
| Li15 | -45.306 | +0.04 | +88.45 |
| Li16 | -45.312 | +0.05 | +6.87 |
| Li17 | -45.289 | +0.02 | +92.33 |
| Li18 | -45.283 | +0.02 | -49.27 |
| Li19 | -45.321 | +0.05 | +162.43 |
| Li20 | -45.311 | +0.04 | +169.73 |
| Li21 | -45.294 | +0.03 | +147.14 |
| Li22 | -45.297 | +0.03 | +87.00 |
| Li23 | -45.270 | 0.00 | -58.62 |
| Li24 | -45.288 | +0.02 | +5.48 |
| Li25 | -45.288 | +0.02 | +123.68 |
| Li26 | -45.286 | +0.02 | -0.12 |
| Li27 | -45.258 | -0.01 | -111.01 |
| Li28 | -45.300 | +0.03 | +93.43 |
| Li29 | -45.037 | -0.23 | -184.49 |
| Li30 | -45.344 | +0.08 | +145.07 |
| Li31 | -45.103 | -0.16 | -184.76 |
| Li32 | -45.297 | +0.03 | +162.69 |
| Li33 | -45.317 | +0.05 | +169.96 |
| Li34 | -45.319 | +0.05 | -112.65 |
| Li35 | -45.305 | +0.04 | +53.86 |
| Li36 | -45.303 | +0.04 | +48.07 |
| Li37 | -45.288 | +0.02 | +119.47 |
| Li38 | -45.275 | +0.01 | -2.41 |
| Li39 | -45.340 | +0.07 | +162.30 |
| Li40 | -45.284 | +0.02 | +170.26 |
| Zr1 | -112.404 | +0.01 | -239.69 |
| Zr2 | -112.454 | +0.06 | -248.62 |
| Zr3 | -112.402 | +0.01 | -248.87 |
| Zr4 | -112.329 | -0.07 | -239.52 |
| Ti1 | -107.935 | 0.00 | -272.91 |
| Ti2 | -107.925 | 0.00 | -272.88 |

The Madelung potentials are Ewald sums over point charges at the other nuclei. A higher one binds electrons more tightly, but it leaves out the atom's own charge and the shapes of its neighbours, so it need not follow small shifts. Their energy, E = ½ Σ qV, is 19.76 eV per atom with the Bader charges.

### Ordering F3-4 (P1)

The cell has 46 atoms, and these vectors in Å, which fix the axes x, y and z and all fractional coordinates: a₁ = (3.0695, 0.0170, 0.0003); a₂ = (1.5092, 5.7124, -0.0013); a₃ = (0.2958, 0.6237, 54.9907). The density is that of r²SCAN+rVV10 in VASP at 600 eV, on an 11×6×1 mesh of k-points, and is tabulated on a grid of 54×100×960 points.

```
       N       E                     dE             d eps       ncg     rms          rms(c)
DAV:   1     0.194664935741E+04    0.19466E+04   -0.10841E+05 12520   0.148E+03
DAV:   2     0.105596363444E+01   -0.19456E+04   -0.18555E+04 13548   0.683E+02
DAV:   3    -0.363463128813E+03   -0.36452E+03   -0.35228E+03 17456   0.279E+02
DAV:   4    -0.377316786976E+03   -0.13854E+02   -0.13188E+02 16192   0.653E+01
DAV:   5    -0.378110725613E+03   -0.79394E+00   -0.77776E+00 17928   0.138E+01
DAV:   6    -0.378147304511E+03   -0.36579E-01   -0.36276E-01 18224   0.329E+00    0.741E+01
DAV:   7    -0.378606690741E+03   -0.45939E+00   -0.19052E+02 13568   0.294E+01    0.471E+01
DAV:   8    -0.289501846093E+03    0.89105E+02   -0.17795E+02 16400   0.256E+01    0.577E+01
DAV:   9    -0.295308197679E+03   -0.58064E+01   -0.21708E+01 14568   0.136E+01    0.476E+01
DAV:  10    -0.295491039878E+03   -0.18284E+00   -0.32822E+01 16528   0.111E+01    0.391E+01
DAV:  11    -0.292259132769E+03    0.32319E+01   -0.31565E+01 15824   0.152E+01    0.304E+01
DAV:  12    -0.292303154855E+03   -0.44022E-01   -0.53599E+00 15592   0.613E+00    0.284E+01
DAV:  13    -0.296031894221E+03   -0.37287E+01   -0.22568E+01 15968   0.952E+00    0.225E+01
DAV:  14    -0.294937956826E+03    0.10939E+01   -0.19050E+00 15016   0.441E+00    0.209E+01
DAV:  15    -0.297161544608E+03   -0.22236E+01   -0.16907E+00 16176   0.655E+00    0.285E+01
DAV:  16    -0.293874881019E+03    0.32867E+01   -0.22780E+01 16296   0.741E+00    0.240E+01
DAV:  17    -0.292104387302E+03    0.17705E+01   -0.42743E+00 15104   0.108E+01    0.190E+01
DAV:  18    -0.291218713973E+03    0.88567E+00   -0.15499E+00 15936   0.483E+00    0.158E+01
DAV:  19    -0.288394142841E+03    0.28246E+01   -0.17831E+01 14896   0.171E+01    0.440E+00
DAV:  20    -0.288620562158E+03   -0.22642E+00   -0.19815E+00 15848   0.518E+00    0.567E+00
DAV:  21    -0.288608679733E+03    0.11882E-01   -0.16997E-01 16480   0.147E+00    0.564E+00
DAV:  22    -0.288503142174E+03    0.10554E+00   -0.36401E-02 16576   0.868E-01    0.487E+00
DAV:  23    -0.288393907855E+03    0.10923E+00   -0.28902E-01 15528   0.268E+00    0.515E+00
DAV:  24    -0.288258580842E+03    0.13533E+00   -0.22114E-01 16352   0.172E+00    0.429E+00
DAV:  25    -0.288163576385E+03    0.95004E-01   -0.17919E-01 15136   0.199E+00    0.316E+00
DAV:  26    -0.288119720395E+03    0.43856E-01   -0.15255E-01 17064   0.154E+00    0.246E+00
DAV:  27    -0.288133308869E+03   -0.13588E-01   -0.13161E-02 14992   0.409E-01    0.259E+00
DAV:  28    -0.288134279757E+03   -0.97089E-03   -0.27946E-03 15512   0.217E-01    0.245E+00
DAV:  29    -0.288105574385E+03    0.28705E-01   -0.97940E-02 15032   0.881E-01    0.153E+00
DAV:  30    -0.288121330394E+03   -0.15756E-01   -0.24744E-02 15312   0.401E-01    0.149E+00
DAV:  31    -0.288113616792E+03    0.77136E-02   -0.72761E-03 16048   0.193E-01    0.129E+00
DAV:  32    -0.288110942935E+03    0.26739E-02   -0.23565E-03 15384   0.204E-01    0.109E+00
DAV:  33    -0.288108214659E+03    0.27283E-02   -0.69233E-03 14888   0.187E-01    0.775E-01
DAV:  34    -0.288105330861E+03    0.28838E-02   -0.81989E-03 16352   0.305E-01    0.392E-01
DAV:  35    -0.288105444338E+03   -0.11348E-03   -0.16647E-03 15856   0.119E-01    0.310E-01
DAV:  36    -0.288105886417E+03   -0.44208E-03   -0.21441E-04 14264   0.577E-02    0.287E-01
DAV:  37    -0.288105530557E+03    0.35586E-03   -0.58408E-04 13792   0.899E-02    0.222E-01
DAV:  38    -0.288105339735E+03    0.19082E-03   -0.47181E-04 15280   0.953E-02    0.147E-01
DAV:  39    -0.288105072615E+03    0.26712E-03   -0.83464E-05 12488   0.414E-02    0.141E-01
DAV:  40    -0.288104829575E+03    0.24304E-03   -0.24767E-04 14768   0.870E-02    0.854E-02
DAV:  41    -0.288104804515E+03    0.25060E-04   -0.50708E-05 10984   0.320E-02    0.777E-02
DAV:  42    -0.288104936405E+03   -0.13189E-03   -0.12760E-04  8928   0.443E-02    0.352E-02
DAV:  43    -0.288104927218E+03    0.91871E-05   -0.10593E-04 12968   0.446E-02
   1 F= -.28810493E+03 E0= -.28804188E+03  d E =-.126100E+00
```

This is critic2's table, with the atoms in order of atomic number. Volumes are in bohr³, each of 0.14818 Å³. The last column has the valence electrons in each basin, and the columns cp, ncp and mult, which label the sites, aren't used. Nor are Pop and Lap, the sums of the whole density and its Laplacian, which the cusps spoil.

```
* Integrated atomic properties
# Integrable properties 1 to 4
# Id   cp   ncp   Name  Z   mult     Volume            Pop             Lap          electrons
  1    1    1      Li   3   --   3.44743645E+01  2.18405929E+00 -1.24539342E-02  2.18435521E+00
  2    2    2      Li   3   --   3.47826302E+01  2.18403037E+00 -1.55751790E-02  2.18355722E+00
  3    3    3      Li   3   --   3.47094251E+01  2.18437475E+00 -9.19014815E-03  2.18425781E+00
  4    4    4      Li   3   --   3.47787754E+01  2.18387573E+00 -3.63031271E-02  2.18362925E+00
  5    5    5      Li   3   --   3.45537099E+01  2.18587769E+00 -1.34114155E-02  2.18571552E+00
  6    6    6      Li   3   --   3.47515693E+01  2.18332560E+00  2.05120850E-02  2.18325279E+00
  7    7    7      Li   3   --   3.48200311E+01  2.18581343E+00  1.09102506E-03  2.18604774E+00
  8    8    8      Li   3   --   3.46685724E+01  2.18311469E+00 -2.99565281E-02  2.18320139E+00
  9    9    9      Li   3   --   3.15032777E+01  2.17687478E+00  3.51962995E-03  2.17682899E+00
  10   10   10     Li   3   --   3.48964912E+01  2.18424861E+00 -1.08180053E-02  2.18429553E+00
  11   11   11     Li   3   --   3.25059450E+01  2.17616523E+00  5.52790790E-02  2.17519950E+00
  12   12   12     Li   3   --   3.46621567E+01  2.18404224E+00 -3.14600955E-03  2.18371956E+00
  13   13   13     Li   3   --   3.51881461E+01  2.18181058E+00 -2.20063480E-03  2.18212842E+00
  14   14   14     Li   3   --   3.56537479E+01  2.18984859E+00 -4.10701721E-02  2.18901492E+00
  15   15   15     Li   3   --   3.46270733E+01  2.18498494E+00 -3.22134328E-02  2.18376824E+00
  16   16   16     Li   3   --   3.46974824E+01  2.18256252E+00 -1.42517520E-03  2.18311685E+00
  17   17   17     Li   3   --   3.47312597E+01  2.18356859E+00 -9.19800108E-03  2.18400579E+00
  18   18   18     Li   3   --   3.45876078E+01  2.18454111E+00 -6.60767590E-03  2.18349233E+00
  19   19   19     Li   3   --   3.49293392E+01  2.18959428E+00 -1.87604363E-03  2.18926685E+00
  20   20   20     Li   3   --   3.48853123E+01  2.18361141E+00 -1.56368094E-02  2.18285146E+00
  21   21   21     Li   3   --   3.44707804E+01  2.18469833E+00 -9.33119777E-03  2.18428857E+00
  22   22   22     Li   3   --   3.47416198E+01  2.18367398E+00 -5.14945798E-03  2.18371182E+00
  23   23   23     Li   3   --   3.44503390E+01  2.18451598E+00 -3.34135255E-02  2.18450648E+00
  24   24   24     Li   3   --   3.46769796E+01  2.18305262E+00  3.84015527E-02  2.18345885E+00
  25   25   25     Li   3   --   3.45939414E+01  2.18394986E+00 -9.15660814E-03  2.18403774E+00
  26   26   26     Li   3   --   3.45619315E+01  2.18482882E+00 -2.03048414E-02  2.18450682E+00
  27   27   27     Li   3   --   3.49770839E+01  2.18553120E+00 -3.18523633E-04  2.18582500E+00
  28   28   28     Li   3   --   3.45861129E+01  2.18376210E+00 -5.91723617E-04  2.18400986E+00
  29   29   29     Li   3   --   3.21412861E+01  2.17491640E+00 -4.21408132E-02  2.17491766E+00
  30   30   30     Li   3   --   3.50554673E+01  2.18351162E+00 -8.16678462E-03  2.18257389E+00
  31   31   31     Li   3   --   3.35068370E+01  2.17192443E+00  2.87240516E-02  2.17211018E+00
  32   32   32     Li   3   --   3.46151156E+01  2.18415460E+00 -6.38133806E-03  2.18428160E+00
  33   33   33     Li   3   --   3.49975423E+01  2.18359035E+00 -2.12684463E-03  2.18421549E+00
  34   34   34     Li   3   --   3.56140446E+01  2.18275880E+00  4.16522797E-03  2.18311278E+00
  35   35   35     Li   3   --   3.46822856E+01  2.18399854E+00 -5.39805469E-02  2.18382068E+00
  36   36   36     Li   3   --   3.46099866E+01  2.18440471E+00  6.74244747E-02  2.18404301E+00
  37   37   37     Li   3   --   3.46103873E+01  2.18389479E+00  3.77597268E-03  2.18367248E+00
  38   38   38     Li   3   --   3.46108149E+01  2.18466075E+00  2.33034819E-03  2.18383371E+00
  39   39   39     Li   3   --   3.53708852E+01  2.17845264E+00 -2.76750681E-03  2.17841756E+00
  40   40   40     Li   3   --   3.47380974E+01  2.18544070E+00 -7.13135643E-03  2.18510880E+00
  41   41   41     Ti   22  --   2.28077616E+02  2.23586685E+01  3.44670942E-01  1.28433148E+01
  42   42   42     Ti   22  --   1.09888532E+02  2.30251343E+01 -7.85431073E-01  1.16226841E+01
  43   43   43     Zr   40  --   1.42522100E+02  3.83552934E+01  1.18305395E+00  1.18155340E+01
  44   44   44     Zr   40  --   2.19478178E+02  4.70820854E+01  2.44217721E+00  1.24080126E+01
  45   45   45     Zr   40  --   2.43178922E+02  3.92668190E+01 -4.36261287E-01  1.27724734E+01
  46   46   46     Zr   40  --   2.71699036E+02  4.85349604E+01 -2.91722340E+00  1.31395831E+01
  47    --   --    ??   --  --   7.12395207E+01  5.48835042E-01  4.64611366E-02  5.48720981E-01
  48    --   --    ??   --  --   5.26701155E+01  4.06754702E-01  2.99000053E-04  4.06647860E-01
  49    --   --    ??   --  --   1.56215744E+01  1.20697776E-01  1.42509669E-02  1.20657092E-01
  50    --   --    ??   --  --   5.96055378E+00  4.43968054E-02  9.19889916E-04  4.43953119E-02
  51    --   --    ??   --  --   6.84099599E+01  5.24562747E-01  8.63751009E-02  5.24455303E-01
  52    --   --    ??   --  --   1.71751511E+01  1.31747368E-01  9.92000015E-04  1.31729898E-01
  53    --   --    ??   --  --   3.24241873E+01  2.53370983E-01  3.11601813E-02  2.53308168E-01
  54    --   --    ??   --  --   1.50947570E+02  1.11430301E+00  7.17014326E-02  1.11397322E+00
  55    --   --    ??   --  --   1.04840849E+02  8.06214820E-01  1.34110153E-02  8.06014308E-01
  56    --   --    ??   --  --   2.48983212E+01  1.92686988E-01 -1.00883813E-02  1.92656158E-01
  57    --   --    ??   --  --   7.30803691E+00  5.69382532E-02 -5.06270823E-04  5.69290158E-02
  58    --   --    ??   --  --   1.92037493E+00  1.48994675E-02  3.31748768E-04  1.48953495E-02
  59    --   --    ??   --  --   1.02993868E+02  7.91802265E-01  1.22886613E-02  7.91662262E-01
  60    --   --    ??   --  --   7.90214133E+01  5.88683735E-01 -1.12602393E-02  5.88542383E-01
  61    --   --    ??   --  --   9.47519512E+01  7.20479914E-01  1.29043529E-03  7.20268342E-01
  62    --   --    ??   --  --   7.80741296E+01  6.06462073E-01  8.81353626E-03  6.06377969E-01
  63    --   --    ??   --  --   1.96335895E+01  1.50809801E-01  6.67625500E-03  1.50771682E-01
  64    --   --    ??   --  --   1.05167140E+02  8.05532734E-01  6.56521381E-03  8.05350469E-01
  65    --   --    ??   --  --   5.97922704E+01  4.68185584E-01 -6.14483282E-02  4.68091863E-01
  66    --   --    ??   --  --   8.44741308E+01  6.39299889E-01 -1.18379007E-03  6.39120318E-01
  67    --   --    ??   --  --   9.97451171E+00  7.81569043E-02 -8.77132949E-03  7.81374392E-02
  68    --   --    ??   --  --   5.15240015E+01  4.04703813E-01  2.74286016E-03  4.04598259E-01
  69    --   --    ??   --  --   7.96774342E+01  6.19422928E-01 -2.36517470E-02  6.19198157E-01
  70    --   --    ??   --  --   2.05864858E+00  1.62167532E-02  1.21048537E-04  1.62139229E-02
  71    --   --    ??   --  --   4.12032844E+01  3.22941287E-01  1.16893805E-03  3.22884579E-01
  72    --   --    ??   --  --   5.55607738E+01  4.33296339E-01  8.73651421E-04  4.33222861E-01
  73    --   --    ??   --  --   8.99366340E+01  6.86139305E-01 -2.06136520E-05  6.86052040E-01
  74    --   --    ??   --  --   4.28824842E+01  3.34943049E-01 -3.08575442E-03  3.34889658E-01
  75    --   --    ??   --  --   3.44871774E+01  2.69564067E-01  1.58308429E-02  2.69516809E-01
  76    --   --    ??   --  --   4.18663738E+01  3.27444552E-01  1.04126680E-03  3.27422544E-01
  77    --   --    ??   --  --   5.07000058E+01  3.95806764E-01  6.08699263E-03  3.95769671E-01
  78    --   --    ??   --  --   4.83247381E+01  3.77427954E-01  6.77336991E-03  3.77389565E-01
  79    --   --    ??   --  --   6.14381478E+00  4.84303192E-02 -3.46635659E-04  4.84178996E-02
  80    --   --    ??   --  --   3.65064620E+01  2.84967534E-01  3.29872528E-03  2.84900750E-01
  81    --   --    ??   --  --   2.18871808E+00  1.66740792E-02 -9.84057679E-05  1.66692104E-02
  82    --   --    ??   --  --   7.98345492E+00  6.27790469E-02 -9.47969659E-03  6.27612575E-02
  83    --   --    ??   --  --   5.19695795E+01  4.01697859E-01  1.05730059E-02  4.01672313E-01
  84    --   --    ??   --  --   4.23413158E+01  3.30912827E-01  4.11450446E-03  3.30851399E-01
  85    --   --    ??   --  --   3.23248325E+01  2.52771294E-01  8.05681747E-03  2.52739498E-01
  86    --   --    ??   --  --   3.86578959E+01  3.01067880E-01  2.09541138E-03  3.01006899E-01
  87    --   --    ??   --  --   5.25902928E+01  4.09205445E-01 -2.05744649E-02  4.09143314E-01
  88    --   --    ??   --  --   5.19789294E+01  4.02272330E-01  8.55401830E-03  4.02132737E-01
  89    --   --    ??   --  --   7.74722664E+00  6.08719348E-02 -1.39923267E-03  6.08562035E-02
  90    --   --    ??   --  --   4.24132835E+01  3.29820328E-01  1.32314088E-02  3.29775091E-01
  91    --   --    ??   --  --   1.35290327E+01  1.06245787E-01 -2.37849332E-03  1.06221766E-01
  92    --   --    ??   --  --   1.71005186E+01  1.34152691E-01 -1.14078402E-02  1.34133493E-01
  93    --   --    ??   --  --   2.03198266E+01  1.58211012E-01 -3.87279870E-02  1.58198176E-01
  94    --   --    ??   --  --   6.77006184E+00  5.29832106E-02  3.91937445E-03  5.29708737E-02
  95    --   --    ??   --  --   4.26393736E+01  3.31902171E-01 -3.46257308E-03  3.31882049E-01
  96    --   --    ??   --  --   3.45877315E+01  2.68788663E-01  8.82704822E-03  2.68762844E-01
  97    --   --    ??   --  --   3.69783756E+00  2.88751309E-02  5.42861539E-04  2.88678318E-02
  98    --   --    ??   --  --   3.31604927E+00  2.60674216E-02  1.20929080E-04  2.60600691E-02
  99    --   --    ??   --  --   3.95017412E+01  3.06911618E-01  3.26626959E-03  3.06879301E-01
  100   --   --    ??   --  --   4.16204322E+01  3.21102962E-01  2.21969620E-02  3.20961371E-01
  101   --   --    ??   --  --   3.47782057E+01  2.70229147E-01  4.93262690E-03  2.70132288E-01
  102   --   --    ??   --  --   5.73615982E+00  4.50530158E-02  1.96470642E-04  4.50398361E-02
  103   --   --    ??   --  --   3.71595663E+01  2.88091133E-01  2.68392501E-03  2.88009412E-01
  104   --   --    ??   --  --   1.35389748E+01  1.05779551E-01  8.97480636E-05  1.05751827E-01
  105   --   --    ??   --  --   3.64491198E+00  2.85642823E-02  1.30544048E-04  2.85581478E-02
  106   --   --    ??   --  --   2.83734291E+00  2.22964444E-02  8.80545396E-04  2.22904538E-02
  107   --   --    ??   --  --   7.43287409E+00  5.78733535E-02 -3.57245189E-04  5.78673896E-02
  108   --   --    ??   --  --   9.73391342E+00  7.60878667E-02 -5.42265148E-04  7.60805080E-02
  109   --   --    ??   --  --   8.09589292E+00  6.33815339E-02  3.52308744E-03  6.33664148E-02
  110   --   --    ??   --  --   9.01178191E+00  6.96307651E-02  3.88787391E-03  6.96034367E-02
  111   --   --    ??   --  --   4.90648588E+01  3.80529214E-01  8.24492978E-03  3.80541228E-01
  112   --   --    ??   --  --   4.76429415E+01  3.68567110E-01  8.92966757E-03  3.68493185E-01
  113   --   --    ??   --  --   1.35578598E+01  1.05583501E-01  2.21242944E-04  1.05558721E-01
  114   --   --    ??   --  --   4.72110330E+01  3.65850656E-01  1.91849013E-03  3.65828438E-01
  115   --   --    ??   --  --   4.78214899E+01  3.70192342E-01 -1.08648999E-02  3.70137768E-01
  116   --   --    ??   --  --   4.65866773E+01  3.60974398E-01  2.71549089E-02  3.60914235E-01
  117   --   --    ??   --  --   3.92258076E+01  3.04118138E-01  4.08209274E-03  3.04090832E-01
  118   --   --    ??   --  --   3.80244651E+00  2.98683485E-02 -3.12886373E-03  2.98637214E-02
  119   --   --    ??   --  --   3.64826731E+01  2.82637417E-01 -1.33907828E-02  2.82601291E-01
  120   --   --    ??   --  --   4.17360619E+01  3.23481392E-01  3.42098835E-02  3.23436206E-01
  121   --   --    ??   --  --   4.86429785E+01  3.77004294E-01 -2.29459022E-03  3.76957049E-01
  122   --   --    ??   --  --   2.69859960E+01  2.09478982E-01  4.59731182E-03  2.09430302E-01
  123   --   --    ??   --  --   3.68360713E+01  2.86237063E-01 -3.93080545E-02  2.86197344E-01
  124   --   --    ??   --  --   5.41001809E+00  4.22949123E-02  6.33204367E-04  4.22902079E-02
  125   --   --    ??   --  --   6.36264617E+00  4.96978290E-02 -1.43986799E-03  4.96840580E-02
  126   --   --    ??   --  --   6.00971822E+00  4.69511088E-02  1.01427993E-02  4.69357082E-02
  127   --   --    ??   --  --   3.59335775E+01  2.78819319E-01  1.30991696E-04  2.78830070E-01
  128   --   --    ??   --  --   7.33961520E+00  5.73745601E-02 -5.60771332E-04  5.73639174E-02
  129   --   --    ??   --  --   6.36919158E-01  4.95256809E-03 -1.30153929E-03  4.95194393E-03
  130   --   --    ??   --  --   1.42186489E+01  1.10588792E-01  3.65235366E-03  1.10563601E-01
  131   --   --    ??   --  --   2.90159599E+00  2.25609675E-02  5.32809741E-03  2.25549181E-02
  132   --   --    ??   --  --   3.89350160E+01  3.01694223E-01  5.36662317E-04  3.01711783E-01
  133   --   --    ??   --  --   4.18751011E+01  3.24298208E-01  2.15264172E-02  3.24249185E-01
  134   --   --    ??   --  --   4.51290755E+00  3.52463340E-02 -8.86745186E-05  3.52364598E-02
  135   --   --    ??   --  --   1.21213732E+01  9.45640528E-02 -2.33583485E-02  9.45441560E-02
  136   --   --    ??   --  --   4.01708931E+01  3.10955125E-01  5.53754177E-03  3.10915702E-01
  137   --   --    ??   --  --   3.46750905E+01  2.68304709E-01  7.80307892E-03  2.68307060E-01
  138   --   --    ??   --  --   3.58720862E+00  2.79549517E-02 -4.00062240E-04  2.79521008E-02
  139   --   --    ??   --  --   1.04725106E+00  8.14659845E-03 -1.67393563E-03  8.14417092E-03
  140   --   --    ??   --  --   2.09871063E+01  1.59418674E-01  1.78316837E-03  1.59387063E-01
  141   --   --    ??   --  --   9.28005913E-01  7.22318566E-03 -1.19478443E-03  7.22076606E-03
  142   --   --    ??   --  --   4.30770643E+01  3.32888964E-01  4.77876136E-03  3.32826087E-01
  143   --   --    ??   --  --   4.60617766E+00  3.60332833E-02 -2.31496007E-02  3.60247261E-02
  144   --   --    ??   --  --   2.89097814E+00  2.26029712E-02  2.31265916E-04  2.26013219E-02
  145   --   --    ??   --  --   3.21315608E+00  2.49704778E-02  3.02290710E-04  2.49681869E-02
  146   --   --    ??   --  --   1.95818595E+00  1.51744476E-02  4.28674202E-03  1.51717731E-02
  147   --   --    ??   --  --   2.10956412E+00  1.64569910E-02 -5.26371702E-04  1.64549849E-02
  148   --   --    ??   --  --   5.40169600E+00  4.20596248E-02  8.24193639E-04  4.20603287E-02
  149   --   --    ??   --  --   6.89166178E-01  5.32704205E-03 -3.81198844E-04  5.32496588E-03
  150   --   --    ??   --  --   2.90671796E+00  2.24601937E-02  6.97812945E-04  2.24583598E-02
  151   --   --    ??   --  --   3.67882255E-01  2.86536859E-03  3.69366920E-03  2.86515478E-03
  152   --   --    ??   --  --   4.09188872E+01  3.03603519E-01  8.21798788E-03  3.03531388E-01
  153   --   --    ??   --  --   3.98170711E+01  3.07247165E-01  4.33919548E-03  3.07194798E-01
  154   --   --    ??   --  --   3.60953397E+01  2.78094066E-01  1.53057082E-02  2.78071311E-01
  155   --   --    ??   --  --   2.04256168E-01  1.58540579E-03 -2.54977865E-04  1.58523657E-03
  156   --   --    ??   --  --   3.71871729E+00  2.88111574E-02  1.60293878E-03  2.88054657E-02
  157   --   --    ??   --  --   8.30541965E+00  6.44685419E-02 -1.03497535E-02  6.44642215E-02
  158   --   --    ??   --  --   5.41522482E+00  4.20972509E-02 -2.00659126E-03  4.20888012E-02
  159   --   --    ??   --  --   9.26112015E-01  7.17228013E-03  1.11804413E-03  7.17054359E-03
  160   --   --    ??   --  --   1.33048952E+00  1.04231847E-02  1.89170010E-03  1.04214022E-02
  161   --   --    ??   --  --   2.58868100E+00  2.01009173E-02  4.93072576E-04  2.00971085E-02
  162   --   --    ??   --  --   1.01320853E+01  7.85549784E-02  6.59902124E-03  7.85476151E-02
  163   --   --    ??   --  --   4.25504073E+01  3.27559997E-01  1.09378460E-02  3.27530281E-01
  164   --   --    ??   --  --   4.58762011E+00  3.56441450E-02 -9.65580344E-04  3.56416789E-02
  165   --   --    ??   --  --   3.81051978E+00  2.96548225E-02  1.73862155E-03  2.96555499E-02
  166   --   --    ??   --  --   4.61721120E+00  3.57818834E-02 -2.32277894E-03  3.57779274E-02
  167   --   --    ??   --  --   3.30312894E+00  2.55975887E-02  2.88063443E-02  2.55899098E-02
  168   --   --    ??   --  --   3.69719328E+01  2.84419655E-01  1.53128099E-03  2.84403805E-01
  169   --   --    ??   --  --   4.99341037E+00  3.85078571E-02  1.87106537E-03  3.85030517E-02
  170   --   --    ??   --  --   2.08086054E+00  1.61083972E-02  1.83863628E-03  1.61069029E-02
  171   --   --    ??   --  --   1.85597282E+00  1.37692184E-02  4.43539701E-04  1.37663926E-02
  172   --   --    ??   --  --   2.76408194E-01  2.14606501E-03 -1.81352778E-05  2.14575722E-03
  173   --   --    ??   --  --   9.23449420E+00  7.14086806E-02  9.49539072E-03  7.14063025E-02
  174   --   --    ??   --  --   9.75900003E+00  7.52359259E-02  3.18473912E-03  7.52316813E-02
  175   --   --    ??   --  --   1.07898877E+01  8.33703629E-02  1.92187086E-04  8.33588927E-02
  176   --   --    ??   --  --   1.64686397E+01  1.27135962E-01  6.31769697E-03  1.27122902E-01
  177   --   --    ??   --  --   4.34483485E+00  3.36712732E-02  1.38568986E-03  3.36675184E-02
  178   --   --    ??   --  --   7.75570449E-01  5.99354784E-03 -1.22152075E-03  5.99232456E-03
  179   --   --    ??   --  --   2.61219010E+00  2.02847913E-02 -9.90436287E-04  2.02849785E-02
  180   --   --    ??   --  --   3.44000931E-01  2.66926139E-03 -1.69991958E-03  2.66884474E-03
  181   --   --    ??   --  --   3.11138753E+00  2.39568069E-02  1.87945984E-03  2.39554925E-02
  182   --   --    ??   --  --   3.99164088E+00  3.09929394E-02  7.47145896E-03  3.09886407E-02
  183   --   --    ??   --  --   2.92439924E+00  2.27252417E-02 -1.96758135E-04  2.27211150E-02
  184   --   --    ??   --  --   6.93946221E+00  5.36080558E-02  1.98713922E-03  5.35967572E-02
  185   --   --    ??   --  --   9.27098067E-01  7.17689011E-03 -1.25215256E-03  7.17484405E-03
  186   --   --    ??   --  --   7.17284091E+00  5.52270889E-02  5.82362341E-03  5.52260688E-02
  187   --   --    ??   --  --   7.07717543E-01  5.45959627E-03 -5.77852483E-04  5.45898919E-03
  188   --   --    ??   --  --   4.35468660E+00  3.38136556E-02 -3.16050063E-03  3.38094296E-02
  189   --   --    ??   --  --   4.67038341E-02  3.61933295E-04 -1.56519121E-04  3.61911524E-04
  190   --   --    ??   --  --   2.15300244E+00  1.66541388E-02  1.23788790E-04  1.66521135E-02
  191   --   --    ??   --  --   8.17517387E+00  6.27396097E-02 -2.45393548E-04  6.27360769E-02
  192   --   --    ??   --  --   2.30955581E+01  1.74480040E-01 -1.29150353E-03  1.74452109E-01
  193   --   --    ??   --  --   3.09438072E+01  2.37924766E-01  5.86497475E-03  2.37884106E-01
  194   --   --    ??   --  --   1.77128190E+01  1.35620160E-01  5.84872437E-03  1.35598709E-01
  195   --   --    ??   --  --   1.81252033E+00  1.38873837E-02 -3.09172380E-04  1.38863293E-02
  196   --   --    ??   --  --   2.01138140E+00  1.54745067E-02  1.89683368E-04  1.54722753E-02
  197   --   --    ??   --  --   3.60086776E+00  2.79024896E-02  1.61558076E-04  2.78972210E-02
  198   --   --    ??   --  --   1.65330240E+00  1.28376121E-02  1.80490236E-03  1.28351201E-02
  199   --   --    ??   --  --   2.13268200E+00  1.65202252E-02 -5.86146059E-03  1.65168156E-02
  200   --   --    ??   --  --   8.01083437E-01  6.15719974E-03 -3.36301718E-03  6.15642269E-03
  201   --   --    ??   --  --   8.77064529E-01  6.73797375E-03 -8.31000122E-05  6.73667492E-03
  202   --   --    ??   --  --   2.06076323E+00  1.59888466E-02 -2.45910219E-02  1.59870533E-02
  203   --   --    ??   --  --   4.48968986E+00  3.46991996E-02 -1.71264324E-04  3.46922827E-02
  204   --   --    ??   --  --   1.06032501E+00  8.15851323E-03 -3.32292813E-03  8.15840619E-03
  205   --   --    ??   --  --   7.86054247E+00  6.05224782E-02  2.25892675E-03  6.05171511E-02
  206   --   --    ??   --  --   4.17265158E+00  3.21406268E-02  1.16100775E-04  3.21351902E-02
  207   --   --    ??   --  --   1.12611817E+01  8.61737421E-02  1.98794977E-02  8.61331075E-02
  208   --   --    ??   --  --   2.33640371E+00  1.80631534E-02 -5.53299992E-03  1.80631552E-02
  209   --   --    ??   --  --   2.78641484E+00  2.15240359E-02  3.38406121E-03  2.15229495E-02
  210   --   --    ??   --  --   3.54398045E+00  2.74132055E-02  3.63234272E-03  2.74078593E-02
  211   --   --    ??   --  --   9.45362306E+00  7.25879041E-02  2.53806178E-03  7.25757751E-02
  212   --   --    ??   --  --   6.30931387E-01  4.84683546E-03 -1.58456126E-03  4.84558948E-03
  213   --   --    ??   --  --   2.50127878E-01  1.92222705E-03  2.93309880E-04  1.92185604E-03
  214   --   --    ??   --  --   3.27993360E+00  2.53468354E-02 -5.01783587E-03  2.53469029E-02
  215   --   --    ??   --  --   2.74315473E+00  2.11841215E-02 -5.27588685E-04  2.11822629E-02
  216   --   --    ??   --  --   2.62471156E+00  2.02761397E-02  2.01188231E-04  2.02750722E-02
  217   --   --    ??   --  --   5.99890347E-02  4.62300465E-04  2.12340795E-06  4.62266176E-04
  218   --   --    ??   --  --   2.39117787E+00  1.83668894E-02  2.85983355E-04  1.83657005E-02
  219   --   --    ??   --  --   1.66496424E+01  1.26945013E-01  2.23299250E-03  1.26919812E-01
  220   --   --    ??   --  --   2.53967165E+00  1.95345241E-02  2.87151535E-03  1.95298176E-02
  221   --   --    ??   --  --   3.16394309E+00  2.44481809E-02  1.41894797E-02  2.44453100E-02
  222   --   --    ??   --  --   9.64619813E-01  7.40260309E-03 -1.35297191E-03  7.40190357E-03
  223   --   --    ??   --  --   2.69101150E+00  2.07921235E-02  6.72989925E-04  2.07876125E-02
  224   --   --    ??   --  --   1.95456082E+01  1.48803243E-01 -1.38574377E-03  1.48787464E-01
  225   --   --    ??   --  --   2.15220155E+00  1.64935787E-02  2.16971738E-04  1.64900118E-02
  226   --   --    ??   --  --   1.18527405E-01  9.09716790E-04  2.43452738E-04  9.09647269E-04
  227   --   --    ??   --  --   4.63143811E+00  3.56808092E-02 -5.00637255E-05  3.56808483E-02
  228   --   --    ??   --  --   5.22086524E-01  3.98759740E-03 -9.44875848E-04  3.98713779E-03
  229   --   --    ??   --  --   3.86709312E+00  2.98096594E-02  1.28044826E-02  2.98086243E-02
  230   --   --    ??   --  --   9.44225472E-01  7.23902169E-03 -7.30415990E-04  7.23706399E-03
  231   --   --    ??   --  --   2.97781187E+00  2.28955940E-02 -4.54266256E-03  2.28909674E-02
  232   --   --    ??   --  --   1.37125436E+01  1.03254455E-01  1.52054004E-03  1.03211119E-01
  233   --   --    ??   --  --   2.39467462E+00  1.84500698E-02 -1.73147630E-04  1.84465080E-02
  234   --   --    ??   --  --   7.65448016E+00  5.86395156E-02 -1.00589311E-03  5.86272322E-02
  235   --   --    ??   --  --   3.87449258E-01  2.95213694E-03 -1.61188015E-04  2.95159684E-03
  236   --   --    ??   --  --   8.07198024E-01  6.17611942E-03 -1.47899654E-03  6.17558184E-03
  237   --   --    ??   --  --   4.65012952E+00  3.56656754E-02 -4.92182151E-04  3.56616278E-02
  238   --   --    ??   --  --   2.18293370E+00  1.66321711E-02  2.81928324E-05  1.66305619E-02
  239   --   --    ??   --  --   5.58606794E-01  4.24599961E-03  6.04040086E-05  4.24516524E-03
  240   --   --    ??   --  --   2.28385723E+00  1.74718563E-02  1.15683866E-03  1.74697212E-02
  241   --   --    ??   --  --   3.15109527E+00  2.41619671E-02  6.27210585E-04  2.41578530E-02
  242   --   --    ??   --  --   8.81447885E-01  6.79594777E-03 -4.89419546E-04  6.79476153E-03
  243   --   --    ??   --  --   1.53727918E-01  1.16830671E-03 -1.23748731E-03  1.16796852E-03
  244   --   --    ??   --  --   7.69338721E-01  5.82713379E-03 -7.62357409E-04  5.82567188E-03
  245   --   --    ??   --  --   9.15263637E+00  6.73774037E-02 -2.64141796E-03  6.73579791E-02
  246   --   --    ??   --  --   7.23420287E+00  5.35768979E-02  1.97977813E-03  5.35574011E-02
  247   --   --    ??   --  --   3.06690334E+00  2.27476039E-02  7.15453500E-04  2.27397300E-02
  248   --   --    ??   --  --   1.10806111E+00  8.08136909E-03 -1.86528543E-04  8.07997276E-03
  249   --   --    ??   --  --   7.84786233E-01  5.64965378E-03 -5.25307502E-04  5.64747326E-03
------------------------------------------------------------------------------------------------
  Sum                            6.49743295E+03  3.36032711E+02  1.10446471E-11  1.92000004E+02
```

critic2 took 36.1 s, reading the grids included, with 16 threads (AMD EPYC).

The basins hold 192.001 of the cell's 192 valence electrons, and fill 962.82 of its 962.82 Å³. An atom's charge is the valence count that the calculation gives it, less the electrons N in its basin. Its radius is that of a sphere of the basin's volume.

| Site | Atoms | Fractional position | Valence | N | Charge (e) | Volume (Å³) | Radius (Å) |
| --- | --- | --- | --- | --- | --- | --- | --- |
| Li1 | 1 | 0.449 0.546 0.181 | 3 | 2.184 | +0.816 | 5.11 | 1.07 |
| Li2 | 1 | 0.883 0.659 0.303 | 3 | 2.184 | +0.816 | 5.15 | 1.07 |
| Li3 | 1 | 0.138 0.030 0.743 | 3 | 2.184 | +0.816 | 5.14 | 1.07 |
| Li4 | 1 | 0.604 0.192 0.310 | 3 | 2.184 | +0.816 | 5.15 | 1.07 |
| Li5 | 1 | 0.899 0.600 0.920 | 3 | 2.186 | +0.814 | 5.12 | 1.07 |
| Li6 | 1 | 0.427 0.504 0.748 | 3 | 2.183 | +0.817 | 5.15 | 1.07 |
| Li7 | 1 | 0.767 0.825 0.439 | 3 | 2.186 | +0.814 | 5.16 | 1.07 |
| Li8 | 1 | 0.624 0.134 0.914 | 3 | 2.183 | +0.817 | 5.14 | 1.07 |
| Li9 | 1 | 0.170 0.034 0.481 | 3 | 2.177 | +0.823 | 4.67 | 1.04 |
| Li10 | 1 | 0.522 0.381 0.963 | 3 | 2.184 | +0.816 | 5.17 | 1.07 |
| Li11 | 1 | 0.944 0.458 0.655 | 3 | 2.175 | +0.825 | 4.82 | 1.05 |
| Li12 | 1 | 0.058 0.327 0.138 | 3 | 2.184 | +0.816 | 5.14 | 1.07 |
| Li13 | 1 | 0.267 0.894 0.051 | 3 | 2.182 | +0.818 | 5.21 | 1.08 |
| Li14 | 1 | 0.540 0.248 0.700 | 3 | 2.189 | +0.811 | 5.28 | 1.08 |
| Li15 | 1 | 0.002 0.360 0.871 | 3 | 2.184 | +0.816 | 5.13 | 1.07 |
| Li16 | 1 | 0.064 0.273 0.791 | 3 | 2.183 | +0.817 | 5.14 | 1.07 |
| Li17 | 1 | 0.494 0.448 0.260 | 3 | 2.184 | +0.816 | 5.15 | 1.07 |
| Li18 | 1 | 0.665 0.078 0.390 | 3 | 2.183 | +0.817 | 5.13 | 1.07 |
| Li19 | 1 | 0.153 0.147 0.004 | 3 | 2.189 | +0.811 | 5.18 | 1.07 |
| Li20 | 1 | 0.665 0.112 0.095 | 3 | 2.183 | +0.817 | 5.17 | 1.07 |
| Li21 | 1 | 0.707 0.009 0.174 | 3 | 2.184 | +0.816 | 5.11 | 1.07 |
| Li22 | 1 | 0.216 0.982 0.267 | 3 | 2.184 | +0.816 | 5.15 | 1.07 |
| Li23 | 1 | 0.384 0.610 0.396 | 3 | 2.184 | +0.816 | 5.10 | 1.07 |
| Li24 | 1 | 0.267 0.867 0.347 | 3 | 2.183 | +0.817 | 5.14 | 1.07 |
| Li25 | 1 | 0.102 0.233 0.217 | 3 | 2.184 | +0.816 | 5.13 | 1.07 |
| Li26 | 1 | 0.760 0.803 0.785 | 3 | 2.184 | +0.816 | 5.12 | 1.07 |
| Li27 | 1 | 0.044 0.295 0.432 | 3 | 2.186 | +0.814 | 5.18 | 1.07 |
| Li28 | 1 | 0.284 0.828 0.877 | 3 | 2.184 | +0.816 | 5.13 | 1.07 |
| Li29 | 1 | 0.432 0.513 0.476 | 3 | 2.175 | +0.825 | 4.76 | 1.04 |
| Li30 | 1 | 0.236 0.900 0.957 | 3 | 2.183 | +0.817 | 5.19 | 1.07 |
| Li31 | 1 | 0.193 0.953 0.658 | 3 | 2.172 | +0.828 | 4.97 | 1.06 |
| Li32 | 1 | 0.311 0.794 0.131 | 3 | 2.184 | +0.816 | 5.13 | 1.07 |
| Li33 | 1 | 0.527 0.374 0.045 | 3 | 2.184 | +0.816 | 5.19 | 1.07 |
| Li34 | 1 | 0.805 0.725 0.704 | 3 | 2.183 | +0.817 | 5.28 | 1.08 |
| Li35 | 1 | 0.675 0.049 0.834 | 3 | 2.184 | +0.816 | 5.14 | 1.07 |
| Li36 | 1 | 0.383 0.582 0.828 | 3 | 2.184 | +0.816 | 5.13 | 1.07 |
| Li37 | 1 | 0.835 0.766 0.224 | 3 | 2.184 | +0.816 | 5.13 | 1.07 |
| Li38 | 1 | 0.997 0.401 0.353 | 3 | 2.184 | +0.816 | 5.13 | 1.07 |
| Li39 | 1 | 0.872 0.675 0.004 | 3 | 2.178 | +0.822 | 5.24 | 1.08 |
| Li40 | 1 | 0.923 0.579 0.089 | 3 | 2.185 | +0.815 | 5.15 | 1.07 |
| Zr1 | 1 | 0.214 0.939 0.561 | 12 | 11.816 | +0.184 | 21.12 | 1.71 |
| Zr2 | 1 | 0.591 0.179 0.606 | 12 | 12.408 | -0.408 | 32.52 | 1.98 |
| Zr3 | 1 | 0.543 0.284 0.526 | 12 | 12.773 | -0.773 | 36.04 | 2.05 |
| Zr4 | 1 | 0.329 0.701 0.610 | 12 | 13.140 | -1.140 | 40.26 | 2.13 |
| Ti1 | 1 | 0.823 0.731 0.521 | 12 | 12.843 | -0.843 | 33.80 | 2.01 |
| Ti2 | 1 | 0.943 0.482 0.569 | 12 | 11.623 | +0.377 | 16.28 | 1.57 |

The density also has 203 maxima away from the nuclei, whose 30.07 electrons a cell belong to no atom here. The largest holds 1.11.

For an error bar the charges were found again in r²SCAN with lighter settings: 500 eV, an 8×4×1 mesh, a grid of 48×90×768 points and no rVV10.

```
* Integrated atomic properties
# Integrable properties 1 to 4
# Id   cp   ncp   Name  Z   mult     Volume            Pop             Lap          electrons
  1    1    1      Li   3   --   3.46303400E+01  2.18562480E+00 -1.43329744E-02  2.18520687E+00
  2    2    2      Li   3   --   3.49319394E+01  2.18388518E+00 -8.10157680E-03  2.18431322E+00
  3    3    3      Li   3   --   3.49698013E+01  2.18514464E+00  8.24536660E-03  2.18568813E+00
  4    4    4      Li   3   --   3.50395167E+01  2.18486415E+00 -2.87100503E-02  2.18507477E+00
  5    5    5      Li   3   --   3.47654560E+01  2.18681017E+00 -1.28073354E-02  2.18683204E+00
  6    6    6      Li   3   --   3.50819369E+01  2.18433695E+00 -1.61962717E-02  2.18540831E+00
  7    7    7      Li   3   --   3.50661439E+01  2.18862206E+00 -4.19864129E-02  2.18768300E+00
  8    8    8      Li   3   --   3.50179744E+01  2.18620789E+00 -1.46278689E-02  2.18552928E+00
  9    9    9      Li   3   --   3.16889912E+01  2.17796572E+00 -4.86890642E-02  2.17787874E+00
  10   10   10     Li   3   --   3.51093006E+01  2.18533770E+00 -1.27638453E-02  2.18561130E+00
  11   11   11     Li   3   --   3.25980153E+01  2.17517883E+00 -1.67345356E-03  2.17541736E+00
  12   12   12     Li   3   --   3.48455011E+01  2.18397134E+00 -6.13625828E-03  2.18462771E+00
  13   13   13     Li   3   --   3.54661483E+01  2.18318810E+00 -7.61636129E-03  2.18385723E+00
  14   14   14     Li   3   --   3.58011940E+01  2.18915664E+00 -4.75316456E-03  2.18993218E+00
  15   15   15     Li   3   --   3.48272388E+01  2.18534140E+00 -7.23467249E-03  2.18499631E+00
  16   16   16     Li   3   --   3.48637449E+01  2.18371650E+00 -7.53183361E-03  2.18433230E+00
  17   17   17     Li   3   --   3.48922385E+01  2.18435665E+00 -5.24879407E-03  2.18489134E+00
  18   18   18     Li   3   --   3.47795882E+01  2.18721560E+00 -1.25820491E-02  2.18460084E+00
  19   19   19     Li   3   --   3.51074637E+01  2.18979608E+00 -5.16693889E-03  2.18985769E+00
  20   20   20     Li   3   --   3.51116328E+01  2.18449726E+00 -7.62570534E-03  2.18443577E+00
  21   21   21     Li   3   --   3.46610563E+01  2.18654521E+00 -1.33149265E-02  2.18536538E+00
  22   22   22     Li   3   --   3.49496323E+01  2.18493765E+00 -8.42543057E-03  2.18503603E+00
  23   23   23     Li   3   --   3.46143323E+01  2.18511117E+00  3.58312592E-02  2.18520996E+00
  24   24   24     Li   3   --   3.48311046E+01  2.18636499E+00 -2.51607211E-03  2.18434052E+00
  25   25   25     Li   3   --   3.48617938E+01  2.18543462E+00 -6.10293358E-03  2.18576551E+00
  26   26   26     Li   3   --   3.47505239E+01  2.18559247E+00 -9.32813866E-03  2.18565377E+00
  27   27   27     Li   3   --   3.52769244E+01  2.18825431E+00 -1.08542718E-02  2.18784952E+00
  28   28   28     Li   3   --   3.47698056E+01  2.18485502E+00  1.20199473E-02  2.18517925E+00
  29   29   29     Li   3   --   3.21958625E+01  2.17478313E+00 -2.69549694E-02  2.17506599E+00
  30   30   30     Li   3   --   3.53181056E+01  2.18468206E+00 -1.23383317E-02  2.18425792E+00
  31   31   31     Li   3   --   3.35311265E+01  2.17187576E+00 -3.39458001E-02  2.17243831E+00
  32   32   32     Li   3   --   3.47255936E+01  2.18495020E+00 -1.29364985E-02  2.18480556E+00
  33   33   33     Li   3   --   3.51871932E+01  2.18492268E+00 -1.21840991E-02  2.18512967E+00
  34   34   34     Li   3   --   3.59719698E+01  2.18509172E+00 -7.14025868E-03  2.18561540E+00
  35   35   35     Li   3   --   3.47963478E+01  2.18358316E+00 -5.68244323E-03  2.18417815E+00
  36   36   36     Li   3   --   3.47455718E+01  2.18454228E+00 -3.70593461E-02  2.18460363E+00
  37   37   37     Li   3   --   3.48269431E+01  2.18858692E+00 -1.93245840E-02  2.18488089E+00
  38   38   38     Li   3   --   3.47823602E+01  2.18534268E+00 -1.49841306E-02  2.18511000E+00
  39   39   39     Li   3   --   3.56217223E+01  2.18077329E+00 -4.33819732E-03  2.18059669E+00
  40   40   40     Li   3   --   3.49222850E+01  2.18615232E+00 -5.01766153E-03  2.18600280E+00
  41   41   41     Ti   22  --   2.26770560E+02  2.22385469E+01  2.22886133E-01  1.28311658E+01
  42   42   42     Ti   22  --   1.12375439E+02  2.08723101E+01  1.62737189E-03  1.16893049E+01
  43   43   43     Zr   40  --   1.42895519E+02  3.84186692E+01  9.34478056E-02  1.18186123E+01
  44   44   44     Zr   40  --   2.21098994E+02  3.88430436E+01 -2.01877550E+00  1.24235867E+01
  45   45   45     Zr   40  --   2.40822469E+02  3.96374513E+01 -2.02256379E-01  1.27363490E+01
  46   46   46     Zr   40  --   2.66472766E+02  4.29752750E+01  2.08915518E+00  1.30691140E+01
  47    --   --    ??   --  --   5.79754439E+01  4.49400418E-01  1.23189858E-02  4.49104635E-01
  48    --   --    ??   --  --   5.63026026E+01  4.31720226E-01 -5.52591317E-03  4.31481720E-01
  49    --   --    ??   --  --   5.15332281E+01  3.98623674E-01  1.17984454E-02  3.98204755E-01
  50    --   --    ??   --  --   6.26091397E+00  4.81392047E-02  2.16501876E-02  4.80870271E-02
  51    --   --    ??   --  --   1.80459542E+02  1.34024355E+00 -3.62029344E-03  1.33965722E+00
  52    --   --    ??   --  --   2.00923798E+01  1.49559084E-01 -1.64493254E-06  1.49513828E-01
  53    --   --    ??   --  --   2.31351230E+01  1.80174061E-01  2.53380463E-03  1.80014058E-01
  54    --   --    ??   --  --   2.49556254E+01  1.91223457E-01 -7.74859842E-04  1.91061039E-01
  55    --   --    ??   --  --   1.32332057E+02  1.02426635E+00  1.21898242E-02  1.02409303E+00
  56    --   --    ??   --  --   1.78215680E+01  1.36367164E-01  4.42768446E-03  1.36263081E-01
  57    --   --    ??   --  --   9.39769214E+01  7.16043125E-01  4.26500768E-03  7.16251671E-01
  58    --   --    ??   --  --   5.21027670E+01  3.95838712E-01  4.17580212E-03  3.96003224E-01
  59    --   --    ??   --  --   1.67983969E+01  1.30111574E-01  2.46004154E-04  1.30032165E-01
  60    --   --    ??   --  --   5.10510658E+01  3.88216915E-01  2.20326983E-03  3.88325364E-01
  61    --   --    ??   --  --   6.35794669E+00  4.93036604E-02  6.37436307E-05  4.92750814E-02
  62    --   --    ??   --  --   4.97450402E+00  3.92517259E-02  2.97377808E-03  3.92553340E-02
  63    --   --    ??   --  --   1.22650551E+01  9.30078603E-02 -1.82879571E-03  9.29290646E-02
  64    --   --    ??   --  --   2.13050083E+01  1.65410534E-01 -2.06597446E-03  1.65309319E-01
  65    --   --    ??   --  --   5.85111333E+00  4.59051715E-02 -2.16769658E-03  4.59138495E-02
  66    --   --    ??   --  --   2.68790528E+00  2.12361155E-02  4.31875232E-03  2.12387969E-02
  67    --   --    ??   --  --   6.84105216E+01  5.25446488E-01  9.45714949E-03  5.25487896E-01
  68    --   --    ??   --  --   1.30697709E+01  1.02324007E-01  2.87896803E-03  1.02321555E-01
  69    --   --    ??   --  --   2.51340778E+01  1.96158880E-01 -1.52726937E-03  1.96256696E-01
  70    --   --    ??   --  --   4.93957840E+00  3.74437764E-02 -4.86109474E-04  3.73967786E-02
  71    --   --    ??   --  --   1.01349620E+01  7.83257889E-02  1.49203519E-03  7.83137321E-02
  72    --   --    ??   --  --   1.06861003E+02  8.18836232E-01  2.97682675E-03  8.18961875E-01
  73    --   --    ??   --  --   1.43018024E+01  1.11537795E-01  2.56067918E-04  1.11551153E-01
  74    --   --    ??   --  --   2.35566587E+01  1.85137581E-01  5.12486564E-03  1.85184776E-01
  75    --   --    ??   --  --   3.49901056E+01  2.75611938E-01  2.62460482E-03  2.75352882E-01
  76    --   --    ??   --  --   8.24406133E+00  6.48408764E-02  1.35475659E-03  6.47704870E-02
  77    --   --    ??   --  --   5.29759525E+00  4.17194092E-02  3.90999996E-03  4.16985370E-02
  78    --   --    ??   --  --   4.78123401E+00  3.74869837E-02 -3.31750662E-03  3.74918535E-02
  79    --   --    ??   --  --   9.52445453E+00  7.36108976E-02 -4.04746448E-03  7.35746673E-02
  80    --   --    ??   --  --   8.47085659E+00  6.61773625E-02 -5.54041515E-03  6.61187872E-02
  81    --   --    ??   --  --   7.98157453E+00  6.23028570E-02 -1.68295922E-03  6.23501773E-02
  82    --   --    ??   --  --   1.28563239E+01  1.00658157E-01  5.31516133E-03  1.00590874E-01
  83    --   --    ??   --  --   3.23824006E+01  2.53864166E-01  3.97815769E-03  2.53814504E-01
  84    --   --    ??   --  --   4.64806982E+00  3.67544546E-02 -2.26529968E-03  3.67247184E-02
  85    --   --    ??   --  --   7.38557100E+00  5.78874722E-02 -1.12843826E-03  5.78263374E-02
  86    --   --    ??   --  --   1.12890690E+01  8.80600097E-02 -6.03141905E-04  8.81056237E-02
  87    --   --    ??   --  --   5.85183588E+00  4.58926066E-02  8.08904994E-06  4.58914993E-02
  88    --   --    ??   --  --   9.36696781E+00  7.36346209E-02  2.46265582E-03  7.35524693E-02
  89    --   --    ??   --  --   3.82601089E+01  2.99374460E-01 -7.90984809E-05  2.99196036E-01
  90    --   --    ??   --  --   2.39598535E+01  1.84744403E-01  2.63595540E-03  1.84760789E-01
  91    --   --    ??   --  --   2.44900929E+01  1.91485286E-01 -6.74641972E-03  1.91287666E-01
  92    --   --    ??   --  --   6.40305542E+01  4.90698588E-01  4.29830614E-03  4.90809773E-01
  93    --   --    ??   --  --   1.31883005E+01  9.96253843E-02  5.75640353E-04  9.96422388E-02
  94    --   --    ??   --  --   4.49375499E+00  3.53559249E-02 -3.11901288E-04  3.53173645E-02
  95    --   --    ??   --  --   1.41496153E+01  1.10987951E-01 -8.19750253E-03  1.11022200E-01
  96    --   --    ??   --  --   2.99682829E+01  2.33647731E-01  1.22896226E-02  2.33414646E-01
  97    --   --    ??   --  --   5.22338814E+00  4.05507084E-02  9.32577253E-04  4.05432674E-02
  98    --   --    ??   --  --   9.75798470E+00  7.64805567E-02 -9.47800915E-04  7.63999592E-02
  99    --   --    ??   --  --   1.41201611E+01  1.09459225E-01  5.52223964E-03  1.09452520E-01
  100   --   --    ??   --  --   1.89047374E+01  1.45884342E-01  1.92386636E-03  1.45782628E-01
  101   --   --    ??   --  --   5.70530132E+00  4.44226774E-02  1.34431091E-04  4.44209771E-02
  102   --   --    ??   --  --   9.77839270E+00  7.64433320E-02  5.33056443E-03  7.64463028E-02
  103   --   --    ??   --  --   8.74870165E+00  6.84942202E-02  2.43515412E-03  6.84515958E-02
  104   --   --    ??   --  --   6.11083706E+00  4.75425856E-02  1.24933226E-03  4.75003731E-02
  105   --   --    ??   --  --   3.59606932E+00  2.81319184E-02 -1.44429176E-03  2.81100384E-02
  106   --   --    ??   --  --   2.35155368E+01  1.84180873E-01 -2.44722703E-04  1.84149736E-01
  107   --   --    ??   --  --   2.44499051E+01  1.91013843E-01 -3.24333893E-04  1.91078499E-01
  108   --   --    ??   --  --   8.99000040E+00  6.88251593E-02  1.68886662E-03  6.88191311E-02
  109   --   --    ??   --  --   3.87866593E+01  2.99808538E-01  9.56635833E-04  2.99687523E-01
  110   --   --    ??   --  --   1.99800463E+00  1.56220313E-02  7.69662100E-05  1.56084579E-02
  111   --   --    ??   --  --   7.64795336E+00  5.85612966E-02 -5.70768870E-04  5.85684747E-02
  112   --   --    ??   --  --   1.04112812E+01  8.10158033E-02  8.79041288E-04  8.10014900E-02
  113   --   --    ??   --  --   6.61298840E+00  5.17189273E-02  6.15553735E-03  5.16764631E-02
  114   --   --    ??   --  --   7.67945245E+00  5.95322145E-02 -4.30262515E-03  5.94931871E-02
  115   --   --    ??   --  --   8.44127481E+00  6.61755153E-02  2.27339546E-03  6.61642707E-02
  116   --   --    ??   --  --   3.31695020E+00  2.58376503E-02  2.41879702E-03  2.58454869E-02
  117   --   --    ??   --  --   1.83314456E+01  1.43988768E-01  1.21003983E-03  1.44007033E-01
  118   --   --    ??   --  --   9.56829185E+00  7.46852951E-02 -1.26079681E-04  7.46503319E-02
  119   --   --    ??   --  --   9.50897338E+00  7.37335207E-02  1.18738683E-03  7.36927101E-02
  120   --   --    ??   --  --   2.18475303E+01  1.70108890E-01  3.05683259E-03  1.70181316E-01
  121   --   --    ??   --  --   3.49278022E+01  2.73384500E-01  1.83931205E-02  2.73184452E-01
  122   --   --    ??   --  --   7.16349141E+00  5.56379355E-02 -1.86941331E-03  5.56236941E-02
  123   --   --    ??   --  --   1.87246933E+00  1.42722123E-02  1.71952472E-05  1.42745623E-02
  124   --   --    ??   --  --   1.31104183E+01  1.02405637E-01  2.32404654E-03  1.02466486E-01
  125   --   --    ??   --  --   5.29976313E+00  4.18170288E-02 -2.84322287E-04  4.18338950E-02
  126   --   --    ??   --  --   1.20791724E+01  9.41992030E-02 -8.73474675E-04  9.41386717E-02
  127   --   --    ??   --  --   6.42818731E+00  5.05418394E-02  1.17821122E-04  5.05371800E-02
  128   --   --    ??   --  --   4.01928423E+00  3.13719126E-02  5.09369972E-04  3.13571084E-02
  129   --   --    ??   --  --   1.71135662E+01  1.33729456E-01  1.64942189E-03  1.33713338E-01
  130   --   --    ??   --  --   3.58848920E+01  2.78070196E-01  9.10823452E-04  2.77898308E-01
  131   --   --    ??   --  --   1.65980388E+01  1.29396593E-01  1.55563796E-02  1.29278949E-01
  132   --   --    ??   --  --   6.49941995E+00  5.08213693E-02  7.52991652E-04  5.07791727E-02
  133   --   --    ??   --  --   4.04439677E+00  3.10797671E-02  3.07476242E-04  3.10885106E-02
  134   --   --    ??   --  --   6.96388649E+00  5.39535593E-02  1.48084331E-03  5.39264317E-02
  135   --   --    ??   --  --   6.72482069E+00  5.23620552E-02  2.53692969E-04  5.23123959E-02
  136   --   --    ??   --  --   2.94790517E+01  2.29833822E-01 -5.80738380E-04  2.29642961E-01
  137   --   --    ??   --  --   4.07282660E+00  3.18274548E-02  1.19602967E-04  3.18104168E-02
  138   --   --    ??   --  --   3.24237123E+00  2.54604453E-02  1.01363479E-03  2.54590698E-02
  139   --   --    ??   --  --   1.56623653E+01  1.22350885E-01 -3.58477668E-04  1.22408188E-01
  140   --   --    ??   --  --   3.64092311E+00  2.88068856E-02  1.38682707E-04  2.88053137E-02
  141   --   --    ??   --  --   6.44275340E+00  5.03177807E-02  4.32510513E-04  5.02841848E-02
  142   --   --    ??   --  --   4.57183306E+00  3.58132165E-02 -5.90282642E-04  3.58252930E-02
  143   --   --    ??   --  --   3.29561562E+00  2.54904297E-02  5.00540984E-04  2.54685053E-02
  144   --   --    ??   --  --   4.33739615E+00  3.36751475E-02  6.08881242E-04  3.36581335E-02
  145   --   --    ??   --  --   5.42132639E+00  4.19667418E-02 -7.88612692E-04  4.19925254E-02
  146   --   --    ??   --  --   6.55297092E+00  5.17820503E-02  2.18923225E-04  5.18180307E-02
  147   --   --    ??   --  --   5.04586900E+00  3.88705622E-02 -2.84190136E-03  3.88868208E-02
  148   --   --    ??   --  --   5.05578902E+00  3.91862484E-02  3.44486790E-03  3.91558735E-02
  149   --   --    ??   --  --   8.97160148E+00  7.02917252E-02  2.10276489E-03  7.02861369E-02
  150   --   --    ??   --  --   4.31826076E+00  3.38657970E-02 -3.12489331E-03  3.38398985E-02
  151   --   --    ??   --  --   7.40764526E+00  5.78906191E-02 -7.69137546E-04  5.79110616E-02
  152   --   --    ??   --  --   5.68560259E+00  4.28659354E-02 -5.46725716E-05  4.28779613E-02
  153   --   --    ??   --  --   1.66494073E+01  1.29877379E-01 -6.05917682E-05  1.29962212E-01
  154   --   --    ??   --  --   1.72497961E+00  1.32663358E-02  2.10789435E-04  1.32692787E-02
  155   --   --    ??   --  --   8.30171607E+00  6.52941884E-02  3.43724911E-03  6.52854351E-02
  156   --   --    ??   --  --   6.85532949E+00  5.34743103E-02  1.47250706E-03  5.34601552E-02
  157   --   --    ??   --  --   2.88874525E+00  2.26600603E-02  1.31797044E-03  2.26732012E-02
  158   --   --    ??   --  --   1.03720705E+01  8.03982008E-02  1.09613246E-04  8.03513210E-02
  159   --   --    ??   --  --   3.75949402E-01  2.95140149E-03  3.73014345E-03  2.95166255E-03
  160   --   --    ??   --  --   9.50901295E+00  7.38008880E-02  2.25918676E-03  7.37941205E-02
  161   --   --    ??   --  --   5.45668393E+00  4.22298155E-02 -5.76522784E-04  4.21922484E-02
  162   --   --    ??   --  --   2.79633569E+00  2.19200729E-02 -2.97553575E-04  2.19302971E-02
  163   --   --    ??   --  --   7.56265345E+00  5.85851755E-02  9.26002209E-05  5.85861705E-02
  164   --   --    ??   --  --   1.54595441E+01  1.20395251E-01  6.25408715E-03  1.20429860E-01
  165   --   --    ??   --  --   2.36703401E+00  1.85628565E-02 -7.86364357E-04  1.85775219E-02
  166   --   --    ??   --  --   6.13448257E+00  4.81341421E-02  2.19079210E-03  4.80971908E-02
  167   --   --    ??   --  --   2.82670124E+00  2.21725259E-02 -7.67963920E-05  2.21836067E-02
  168   --   --    ??   --  --   5.39923398E+00  4.09194017E-02  3.89638516E-03  4.09338193E-02
  169   --   --    ??   --  --   2.29911313E+00  1.81028582E-02  2.78923801E-04  1.81026542E-02
  170   --   --    ??   --  --   8.52702366E+00  6.64526466E-02  3.05243182E-03  6.64859586E-02
  171   --   --    ??   --  --   2.19416515E+00  1.72296623E-02 -1.47727106E-04  1.72441433E-02
  172   --   --    ??   --  --   1.27080575E+01  9.87589671E-02 -6.87364048E-03  9.86911906E-02
  173   --   --    ??   --  --   7.69044554E+00  5.97138552E-02  1.61119034E-03  5.96906065E-02
  174   --   --    ??   --  --   9.62329697E+00  7.42566603E-02  8.23426503E-04  7.42584570E-02
  175   --   --    ??   --  --   2.35223817E+01  1.83195902E-01  2.59336798E-03  1.83272202E-01
  176   --   --    ??   --  --   4.73873825E+00  3.70418974E-02  6.50069338E-05  3.70654242E-02
  177   --   --    ??   --  --   1.10265362E+01  8.53647313E-02 -2.90686668E-03  8.53510281E-02
  178   --   --    ??   --  --   3.18229958E+01  2.46795861E-01 -5.66447564E-03  2.46803879E-01
  179   --   --    ??   --  --   3.38345815E+00  2.64493159E-02 -4.32857934E-04  2.64266520E-02
  180   --   --    ??   --  --   5.81617093E+00  4.53657798E-02 -1.49739570E-04  4.53750085E-02
  181   --   --    ??   --  --   1.43799506E+00  1.11945632E-02  1.69426376E-03  1.11891146E-02
  182   --   --    ??   --  --   3.28715646E+00  2.54863776E-02  2.01201252E-03  2.54605308E-02
  183   --   --    ??   --  --   2.10014325E+01  1.53551299E-01 -7.89144411E-02  1.53505010E-01
  184   --   --    ??   --  --   1.58845521E+01  1.22775513E-01  1.27776007E-04  1.22757869E-01
  185   --   --    ??   --  --   2.68669329E+00  2.10389306E-02 -1.83238335E-04  2.10351418E-02
  186   --   --    ??   --  --   7.65999514E+00  5.81028820E-02  1.57055871E-04  5.81149687E-02
  187   --   --    ??   --  --   2.45752142E+01  1.91280759E-01  3.90429091E-04  1.91364193E-01
  188   --   --    ??   --  --   2.81141280E+00  2.20781820E-02 -5.25407665E-04  2.20841292E-02
  189   --   --    ??   --  --   6.69089142E-01  5.24067999E-03  1.24718029E-03  5.23804936E-03
  190   --   --    ??   --  --   2.73383914E+01  2.11816912E-01  9.28856951E-04  2.11937434E-01
  191   --   --    ??   --  --   4.04190513E+00  3.14019459E-02 -1.89872789E-04  3.13832660E-02
  192   --   --    ??   --  --   1.91614069E+00  1.50004075E-02  1.76489942E-05  1.50086161E-02
  193   --   --    ??   --  --   1.52958188E+01  1.19018905E-01 -1.19216997E-02  1.18920452E-01
  194   --   --    ??   --  --   1.11578626E+00  8.79617002E-03 -5.47389136E-05  8.79695304E-03
  195   --   --    ??   --  --   4.03789164E+00  3.14376862E-02 -8.74623649E-06  3.14282915E-02
  196   --   --    ??   --  --   7.26443538E+00  5.67879047E-02  1.89777220E-03  5.67813540E-02
  197   --   --    ??   --  --   8.52873803E+00  6.64572895E-02 -1.67516805E-02  6.64032411E-02
  198   --   --    ??   --  --   7.65430277E+00  5.89759392E-02 -2.95532794E-03  5.89364955E-02
  199   --   --    ??   --  --   4.53971753E+00  3.55218000E-02  3.12315469E-04  3.55307067E-02
  200   --   --    ??   --  --   2.41535301E+00  1.88914397E-02 -2.73955045E-05  1.89016422E-02
  201   --   --    ??   --  --   4.43336280E+00  3.44085738E-02 -2.75274516E-03  3.44016571E-02
  202   --   --    ??   --  --   1.44277932E+01  1.12453886E-01  7.05818923E-04  1.12374501E-01
  203   --   --    ??   --  --   5.56567233E+00  4.25501166E-02  6.36734212E-03  4.25312355E-02
  204   --   --    ??   --  --   7.50589791E+00  5.85400641E-02 -3.90955745E-03  5.85507028E-02
  205   --   --    ??   --  --   4.73474370E+00  3.70716276E-02  1.94470066E-03  3.70400543E-02
  206   --   --    ??   --  --   2.59674757E+00  2.02811381E-02 -1.93931263E-04  2.02921842E-02
  207   --   --    ??   --  --   3.68733336E+00  2.86852572E-02  3.70755531E-03  2.86583987E-02
  208   --   --    ??   --  --   6.70378543E+00  5.23436987E-02  5.46591000E-05  5.23373731E-02
  209   --   --    ??   --  --   2.99055870E+00  2.33318901E-02  7.02533594E-04  2.33335408E-02
  210   --   --    ??   --  --   6.00816864E+00  4.68412665E-02 -3.65086468E-03  4.68483966E-02
  211   --   --    ??   --  --   1.25470682E+01  9.73601189E-02  1.31060056E-03  9.73721010E-02
  212   --   --    ??   --  --   7.67306952E+00  5.98230628E-02  4.73518571E-06  5.98356407E-02
  213   --   --    ??   --  --   2.27624034E+00  1.79028247E-02  3.45495628E-03  1.78866024E-02
  214   --   --    ??   --  --   1.27000203E+00  9.97667480E-03 -2.86116359E-04  9.96877006E-03
  215   --   --    ??   --  --   3.96344776E+01  3.07138311E-01 -2.21039914E-03  3.07302645E-01
  216   --   --    ??   --  --   2.78878715E+00  2.17671163E-02  4.11669704E-05  2.17731227E-02
  217   --   --    ??   --  --   3.12025463E+00  2.45347964E-02  7.03269255E-05  2.45441780E-02
  218   --   --    ??   --  --   7.01541629E-01  5.47292707E-03 -1.81490599E-03  5.46890676E-03
  219   --   --    ??   --  --   2.94141904E+01  2.28302930E-01  5.00730188E-03  2.28136120E-01
  220   --   --    ??   --  --   8.94619698E+00  6.95878441E-02 -1.85423097E-03  6.95272602E-02
  221   --   --    ??   --  --   3.49093751E+00  2.69682148E-02 -5.23831364E-04  2.69415659E-02
  222   --   --    ??   --  --   1.57869712E+01  1.22617956E-01  1.51527863E-03  1.22523856E-01
  223   --   --    ??   --  --   8.19447922E+00  6.37556631E-02  1.45164219E-03  6.37851604E-02
  224   --   --    ??   --  --   9.76506602E+00  7.64708461E-02  1.43874113E-03  7.64640074E-02
  225   --   --    ??   --  --   2.05231908E+00  1.59315172E-02  9.60686403E-05  1.59392509E-02
  226   --   --    ??   --  --   1.34713061E+01  1.04533520E-01  2.55507608E-03  1.04513564E-01
  227   --   --    ??   --  --   2.90521139E+01  2.24830940E-01  3.93642177E-03  2.24745590E-01
  228   --   --    ??   --  --   2.71021518E+00  2.12437051E-02  3.40672859E-03  2.12533602E-02
  229   --   --    ??   --  --   5.52305361E+00  4.25786235E-02 -1.15160048E-02  4.25287359E-02
  230   --   --    ??   --  --   3.32281924E+00  2.59030592E-02  3.18796933E-03  2.59086565E-02
  231   --   --    ??   --  --   1.38498387E+00  1.08447520E-02  1.45146077E-04  1.08476739E-02
  232   --   --    ??   --  --   4.99907030E+00  3.89379989E-02 -1.88961215E-04  3.89098792E-02
  233   --   --    ??   --  --   9.75481632E+00  7.62011504E-02  3.39287784E-03  7.61893709E-02
  234   --   --    ??   --  --   4.78934603E+00  3.68207338E-02  4.93531815E-04  3.67929574E-02
  235   --   --    ??   --  --   1.28354747E+00  1.00617374E-02  1.95801800E-03  1.00536963E-02
  236   --   --    ??   --  --   2.17284526E+01  1.68050013E-01  3.32399569E-03  1.68015766E-01
  237   --   --    ??   --  --   1.23265251E+01  9.56117916E-02  9.56671910E-04  9.55113472E-02
  238   --   --    ??   --  --   4.64046140E-01  3.61703117E-03  1.67490159E-05  3.61670054E-03
  239   --   --    ??   --  --   6.03254822E+00  4.70126647E-02 -2.99667710E-03  4.70007988E-02
  240   --   --    ??   --  --   1.03941612E+01  7.93812750E-02  2.57695148E-04  7.93316342E-02
  241   --   --    ??   --  --   1.83079910E+00  1.43455351E-02  2.23075741E-04  1.43466587E-02
  242   --   --    ??   --  --   4.23461006E+00  3.26151180E-02  1.65510736E-03  3.25901512E-02
  243   --   --    ??   --  --   3.13286682E+01  2.42748913E-01  5.52222502E-03  2.42532423E-01
  244   --   --    ??   --  --   6.70105065E+00  5.20652274E-02 -3.56492324E-05  5.20180681E-02
  245   --   --    ??   --  --   7.15205880E+00  5.53551280E-02  9.64419054E-05  5.53054999E-02
  246   --   --    ??   --  --   1.05115033E+01  8.16328356E-02  4.52614919E-03  8.16178740E-02
  247   --   --    ??   --  --   8.52135592E+00  6.63104372E-02  1.56050220E-03  6.63083987E-02
  248   --   --    ??   --  --   3.48111973E+00  2.73217326E-02 -1.19867819E-04  2.73227563E-02
  249   --   --    ??   --  --   9.30157549E+00  7.20038339E-02  1.85410493E-03  7.19308017E-02
  250   --   --    ??   --  --   5.41893980E+00  4.21457905E-02  2.30071363E-04  4.21619701E-02
  251   --   --    ??   --  --   2.74592160E+00  2.12940676E-02  5.74471869E-05  2.12780106E-02
  252   --   --    ??   --  --   6.84742144E+00  5.29655678E-02 -8.96634266E-04  5.29262395E-02
  253   --   --    ??   --  --   3.60190477E+00  2.82123938E-02 -2.30369771E-03  2.82066904E-02
  254   --   --    ??   --  --   1.11165807E+01  8.63939375E-02  2.77222118E-03  8.63747950E-02
  255   --   --    ??   --  --   1.05758453E+00  8.18430038E-03  1.73848995E-04  8.18718822E-03
  256   --   --    ??   --  --   2.18941090E+00  1.69549169E-02  2.92742339E-04  1.69510019E-02
  257   --   --    ??   --  --   2.59546734E+01  2.00348142E-01 -2.26485241E-04  2.00222799E-01
  258   --   --    ??   --  --   1.61116838E+00  1.25165032E-02  3.48358814E-04  1.25134371E-02
  259   --   --    ??   --  --   2.52408955E+00  1.97052513E-02 -3.02005670E-04  1.97015979E-02
  260   --   --    ??   --  --   1.50448783E+01  1.16801142E-01  1.84788719E-02  1.16772303E-01
  261   --   --    ??   --  --   2.29427734E+01  1.77604484E-01  1.97370596E-03  1.77585936E-01
  262   --   --    ??   --  --   9.35322450E+00  7.25487887E-02  8.67822796E-04  7.25455632E-02
  263   --   --    ??   --  --   7.02461682E+00  5.44259958E-02  6.38591663E-04  5.43732043E-02
  264   --   --    ??   --  --   4.11762032E+00  3.21202863E-02 -9.32864035E-04  3.20921017E-02
  265   --   --    ??   --  --   1.92631132E+01  1.49211882E-01  1.29201128E-03  1.49264953E-01
  266   --   --    ??   --  --   7.94253111E+00  6.16683160E-02  1.74181987E-04  6.16713390E-02
  267   --   --    ??   --  --   2.77255233E+00  2.15555445E-02 -2.21273152E-04  2.15377848E-02
  268   --   --    ??   --  --   5.21735814E+00  4.04355543E-02 -2.13844475E-04  4.04452133E-02
  269   --   --    ??   --  --   1.56173042E+01  1.20702932E-01 -4.52307887E-03  1.20638518E-01
  270   --   --    ??   --  --   1.03473800E+01  7.99953232E-02  1.38569935E-04  7.99521605E-02
  271   --   --    ??   --  --   2.85846270E+00  2.22372888E-02 -2.21349184E-04  2.22192157E-02
  272   --   --    ??   --  --   3.23281648E+00  2.50970946E-02 -9.13539872E-04  2.51041943E-02
  273   --   --    ??   --  --   4.71904466E+00  3.66680267E-02 -2.34254660E-04  3.66580289E-02
  274   --   --    ??   --  --   6.73099929E+00  5.20658636E-02 -7.59729159E-05  5.20342459E-02
  275   --   --    ??   --  --   9.20958280E+00  7.15958724E-02 -7.84024280E-04  7.15995149E-02
  276   --   --    ??   --  --   3.83424117E+00  2.96375787E-02  1.76165243E-03  2.96167750E-02
  277   --   --    ??   --  --   7.17214615E-01  5.59431406E-03  1.82251621E-03  5.59493785E-03
  278   --   --    ??   --  --   6.11913522E-01  4.75597844E-03  2.83551549E-03  4.75530777E-03
  279   --   --    ??   --  --   2.09458212E-01  1.62528202E-03 -1.27274741E-05  1.62414359E-03
  280   --   --    ??   --  --   2.72133705E+00  2.11677962E-02 -2.04186592E-04  2.11753232E-02
  281   --   --    ??   --  --   1.96824283E+01  1.51957065E-01  3.67149582E-04  1.51910969E-01
  282   --   --    ??   --  --   1.05983673E+00  8.26028000E-03  2.12046381E-03  8.25338151E-03
  283   --   --    ??   --  --   1.35999123E+00  1.05775609E-02  1.10140876E-03  1.05652922E-02
  284   --   --    ??   --  --   6.61050080E+00  5.14015843E-02  9.64971882E-04  5.14281173E-02
  285   --   --    ??   --  --   4.15524424E+00  3.20390712E-02  1.03987972E-03  3.20472355E-02
  286   --   --    ??   --  --   3.68928624E+00  2.86279907E-02  2.71236368E-05  2.86069807E-02
  287   --   --    ??   --  --   1.57262892E+01  1.21777238E-01 -2.77525315E-03  1.21780022E-01
  288   --   --    ??   --  --   3.81659004E+00  2.96245576E-02 -8.59463366E-05  2.96173547E-02
  289   --   --    ??   --  --   3.62050883E+00  2.80386435E-02  6.75544236E-04  2.80112987E-02
  290   --   --    ??   --  --   8.20223973E-01  6.37072867E-03  3.90904490E-03  6.37538296E-03
  291   --   --    ??   --  --   2.90078410E+00  2.25116659E-02  1.00694289E-04  2.25135152E-02
  292   --   --    ??   --  --   1.75620948E+00  1.37000815E-02  2.08693869E-04  1.36972506E-02
  293   --   --    ??   --  --   5.19970292E+00  3.99407976E-02  3.65221178E-04  3.99037475E-02
  294   --   --    ??   --  --   9.13608136E+00  7.05823570E-02  1.29701785E-03  7.05164997E-02
  295   --   --    ??   --  --   1.32959925E+00  1.03640176E-02 -2.71603954E-04  1.03615916E-02
  296   --   --    ??   --  --   6.70152909E+00  5.17505989E-02  1.16106884E-03  5.17754778E-02
  297   --   --    ??   --  --   1.88521935E+01  1.45754731E-01 -7.77226290E-04  1.45621487E-01
  298   --   --    ??   --  --   1.45432293E+00  1.13120737E-02 -1.30924186E-04  1.13152847E-02
  299   --   --    ??   --  --   9.83749157E-01  7.62365152E-03  4.77819640E-03  7.62788804E-03
  300   --   --    ??   --  --   8.42106674E+00  6.32163122E-02  2.12376676E-05  6.32374461E-02
  301   --   --    ??   --  --   3.11374158E+00  2.39957880E-02 -1.14630389E-03  2.39823975E-02
  302   --   --    ??   --  --   3.48614029E+00  2.69899615E-02  1.75404354E-03  2.69617604E-02
  303   --   --    ??   --  --   7.61132235E-01  5.80465903E-03  1.13286738E-03  5.79921014E-03
  304   --   --    ??   --  --   6.47368041E+00  4.95116972E-02  1.82624691E-03  4.94678704E-02
  305   --   --    ??   --  --   1.11952698E+00  8.68468321E-03  6.87691195E-03  8.68357088E-03
  306   --   --    ??   --  --   4.06021523E+00  3.14421032E-02 -1.31189902E-04  3.14526468E-02
  307   --   --    ??   --  --   1.90029796E+01  1.45954074E-01 -6.19334698E-05  1.45937953E-01
  308   --   --    ??   --  --   3.77400499E-01  2.94730266E-03  2.37351052E-06  2.94669492E-03
  309   --   --    ??   --  --   1.00085248E+00  7.75716532E-03  6.95034239E-04  7.75712578E-03
  310   --   --    ??   --  --   1.23068089E+00  9.53155892E-03 -4.02809644E-05  9.52468049E-03
  311   --   --    ??   --  --   1.99280983E+01  1.53747102E-01  1.97797776E-04  1.53742982E-01
  312   --   --    ??   --  --   5.13402124E+00  3.98094975E-02 -3.67031720E-04  3.98022041E-02
  313   --   --    ??   --  --   2.00640194E-01  1.56492108E-03 -8.22833334E-06  1.56328232E-03
  314   --   --    ??   --  --   4.38204226E+00  3.38398774E-02 -1.30013827E-04  3.38508488E-02
  315   --   --    ??   --  --   4.36119081E+00  3.37708281E-02  6.74472098E-04  3.37855420E-02
  316   --   --    ??   --  --   1.68960262E+01  1.30645077E-01 -1.93273570E-04  1.30628886E-01
  317   --   --    ??   --  --   4.08596487E+00  3.16244878E-02 -1.36012417E-03  3.15939967E-02
  318   --   --    ??   --  --   1.78873198E+01  1.38849103E-01  1.65581339E-02  1.38715026E-01
  319   --   --    ??   --  --   9.55824579E-01  7.42394964E-03  2.12927220E-03  7.42843039E-03
  320   --   --    ??   --  --   1.68176187E+01  1.22854225E-01  2.94545556E-03  1.22812943E-01
  321   --   --    ??   --  --   7.85401631E+00  6.08754831E-02  2.75607981E-05  6.08148050E-02
  322   --   --    ??   --  --   1.43061551E+01  1.08715434E-01  7.07522875E-04  1.08692024E-01
  323   --   --    ??   --  --   3.50703087E+00  2.71256342E-02  3.43476271E-04  2.71068282E-02
  324   --   --    ??   --  --   3.54111315E+00  2.72618369E-02  1.01872259E-03  2.72784125E-02
  325   --   --    ??   --  --   5.49385229E+00  4.24643338E-02  4.76012079E-05  4.24784771E-02
  326   --   --    ??   --  --   2.20007259E+00  1.70343116E-02  5.11954860E-03  1.70362585E-02
  327   --   --    ??   --  --   4.08204216E-01  3.15807552E-03  4.24811436E-04  3.15796739E-03
  328   --   --    ??   --  --   8.15225176E-01  6.32272954E-03 -1.54440929E-04  6.32197172E-03
  329   --   --    ??   --  --   4.92461930E+00  3.83357615E-02  1.41741855E-03  3.83575115E-02
  330   --   --    ??   --  --   4.05614708E+00  3.12864054E-02  6.25730809E-05  3.13024831E-02
  331   --   --    ??   --  --   7.72365248E+00  5.96714675E-02  1.20368315E-04  5.96119532E-02
  332   --   --    ??   --  --   6.67602350E+00  5.19351883E-02 -2.23044284E-04  5.18859572E-02
  333   --   --    ??   --  --   5.34046378E+00  4.10868671E-02  4.72770020E-04  4.11109643E-02
  334   --   --    ??   --  --   4.70969841E-01  3.64692434E-03  5.93402562E-05  3.64563339E-03
  335   --   --    ??   --  --   1.23281900E+00  9.51204514E-03 -5.13680162E-05  9.51002139E-03
  336   --   --    ??   --  --   8.99085159E+00  6.87773863E-02  1.20685977E-03  6.87573385E-02
  337   --   --    ??   --  --   4.13935756E+00  3.20254313E-02  9.22829028E-03  3.20096591E-02
  338   --   --    ??   --  --   1.00936232E+01  7.72059187E-02  1.16039916E-03  7.72264606E-02
  339   --   --    ??   --  --   5.93968924E+00  4.60370021E-02 -6.38736919E-03  4.59946279E-02
  340   --   --    ??   --  --   1.64108899E+00  1.26907394E-02  9.65844507E-04  1.26944201E-02
  341   --   --    ??   --  --   8.30992191E+00  6.42116373E-02  1.12182648E-04  6.41725860E-02
  342   --   --    ??   --  --   1.63767402E+00  1.26955775E-02  1.69405150E-03  1.26839059E-02
  343   --   --    ??   --  --   4.26324595E+00  3.29969743E-02  2.48864387E-04  3.29632460E-02
  344   --   --    ??   --  --   3.71543706E+00  2.85418459E-02 -1.02016985E-03  2.85471840E-02
  345   --   --    ??   --  --   1.52925604E+00  1.18804643E-02  6.93401038E-04  1.18689996E-02
  346   --   --    ??   --  --   2.75201909E+00  2.12981727E-02  2.25505764E-03  2.12758320E-02
  347   --   --    ??   --  --   1.29854475E+00  1.01101741E-02  4.80449545E-04  1.01007341E-02
  348   --   --    ??   --  --   7.21356589E+00  5.58857898E-02 -3.08763611E-05  5.58299459E-02
  349   --   --    ??   --  --   5.64248791E+00  4.38434885E-02  9.48150602E-04  4.38668468E-02
  350   --   --    ??   --  --   3.53145992E+00  2.73610979E-02  2.21723289E-03  2.73400197E-02
  351   --   --    ??   --  --   9.77050360E-01  7.61604205E-03  2.74972916E-04  7.61094006E-03
  352   --   --    ??   --  --   4.34306042E+00  3.31598173E-02  8.22764454E-04  3.31720422E-02
  353   --   --    ??   --  --   1.68322751E+00  1.29993741E-02  5.99280898E-04  1.30069122E-02
  354   --   --    ??   --  --   3.16649998E-01  2.44675340E-03 -3.97910298E-06  2.44629264E-03
  355   --   --    ??   --  --   3.45453638E+00  2.69475411E-02 -3.68465103E-04  2.69646732E-02
  356   --   --    ??   --  --   5.42027328E-01  4.19422428E-03  7.03680771E-04  4.19437121E-03
  357   --   --    ??   --  --   3.58815459E+00  2.78341819E-02 -9.76795979E-05  2.78249003E-02
  358   --   --    ??   --  --   1.97579932E+01  1.47656434E-01 -2.67726470E-02  1.47625270E-01
  359   --   --    ??   --  --   5.74263820E+00  4.45106925E-02  2.13732243E-03  4.44626126E-02
  360   --   --    ??   --  --   1.29068263E+00  9.96264655E-03  2.46862721E-03  9.96184523E-03
  361   --   --    ??   --  --   2.50338376E+00  1.94078444E-02 -1.33626559E-04  1.94203010E-02
  362   --   --    ??   --  --   2.65178126E+01  2.02690688E-01  2.15900804E-03  2.02709338E-01
  363   --   --    ??   --  --   1.16831300E+00  9.07131942E-03  1.89722111E-03  9.06235903E-03
  364   --   --    ??   --  --   4.22959365E+00  3.27169236E-02  1.26354015E-03  3.27339000E-02
  365   --   --    ??   --  --   1.63709108E+00  1.27898465E-02  6.59882369E-06  1.27987383E-02
  366   --   --    ??   --  --   2.43575283E+00  1.88320925E-02 -1.08130890E-03  1.88390062E-02
  367   --   --    ??   --  --   2.07141226E+01  1.59310734E-01  3.28554636E-03  1.59379325E-01
  368   --   --    ??   --  --   4.78066701E+00  3.69826264E-02  4.38883649E-05  3.69816093E-02
  369   --   --    ??   --  --   2.08307136E+00  1.61105001E-02 -2.01636485E-05  1.61172170E-02
  370   --   --    ??   --  --   1.91961674E+00  1.48252935E-02  1.01326893E-03  1.48111992E-02
  371   --   --    ??   --  --   3.05651173E+00  2.36478956E-02 -1.28967401E-04  2.36629159E-02
  372   --   --    ??   --  --   6.61535502E-01  5.14645134E-03  3.30611772E-05  5.14107551E-03
  373   --   --    ??   --  --   2.76154810E+00  2.14101019E-02 -4.64736271E-04  2.13934833E-02
  374   --   --    ??   --  --   1.45784330E+00  1.13998742E-02  1.06573403E-03  1.13873088E-02
  375   --   --    ??   --  --   2.40149533E+00  1.85506737E-02 -2.75885091E-05  1.85604732E-02
  376   --   --    ??   --  --   3.08628073E+00  2.39528588E-02 -2.26331394E-04  2.39467461E-02
  377   --   --    ??   --  --   1.80740836E+00  1.39710863E-02  6.74778068E-04  1.39758778E-02
  378   --   --    ??   --  --   7.05562375E+00  5.42549851E-02  7.46392705E-04  5.42829679E-02
  379   --   --    ??   --  --   2.36371030E+00  1.82814984E-02  3.56140137E-04  1.82753934E-02
  380   --   --    ??   --  --   7.22356894E-01  5.59819989E-03 -2.44926462E-03  5.59151585E-03
  381   --   --    ??   --  --   6.18844652E-01  4.77421912E-03  2.47599414E-03  4.77257765E-03
  382   --   --    ??   --  --   6.79352412E+00  5.23353148E-02  2.16789618E-03  5.22919409E-02
  383   --   --    ??   --  --   3.90194826E+00  3.02551105E-02  6.77498852E-05  3.02530092E-02
  384   --   --    ??   --  --   5.63219529E-01  4.34442107E-03  5.61608035E-04  4.34689392E-03
  385   --   --    ??   --  --   8.26528886E-01  6.38013632E-03  8.79957179E-05  6.38396569E-03
  386   --   --    ??   --  --   3.27354251E-01  2.53490574E-03  3.63520993E-03  2.53260332E-03
  387   --   --    ??   --  --   1.96267850E+00  1.52353745E-02  9.63186909E-05  1.52295314E-02
  388   --   --    ??   --  --   3.23009423E+00  2.50741595E-02  1.33458796E-03  2.50583687E-02
  389   --   --    ??   --  --   6.34199527E+00  4.85967582E-02  2.11807823E-03  4.86122551E-02
  390   --   --    ??   --  --   6.27603277E+00  4.82950699E-02  3.33806818E-04  4.82760191E-02
  391   --   --    ??   --  --   1.12752140E+00  8.78035972E-03 -3.94625958E-04  8.77164812E-03
  392   --   --    ??   --  --   4.25264264E+00  3.28557991E-02  1.37096695E-03  3.28531609E-02
  393   --   --    ??   --  --   7.88429380E+00  6.04298784E-02  3.38427236E-05  6.04160404E-02
  394   --   --    ??   --  --   3.65448491E+00  2.81561361E-02 -6.19015773E-05  2.81615230E-02
  395   --   --    ??   --  --   1.48376329E+00  1.14563260E-02  2.46000090E-06  1.14510552E-02
  396   --   --    ??   --  --   1.08235366E+01  8.31044306E-02  2.71592490E-03  8.31355618E-02
  397   --   --    ??   --  --   1.08477456E+00  8.39851795E-03 -1.34498991E-06  8.38889844E-03
  398   --   --    ??   --  --   6.85784624E-01  5.33623961E-03 -6.59052724E-07  5.33067029E-03
  399   --   --    ??   --  --   3.85272365E+00  2.97916393E-02 -2.56445830E-04  2.97893751E-02
  400   --   --    ??   --  --   2.42790608E+00  1.87771903E-02 -1.44146252E-04  1.87779425E-02
  401   --   --    ??   --  --   7.46414757E-01  5.75905002E-03 -5.14790972E-05  5.75771215E-03
  402   --   --    ??   --  --   2.53121110E+00  1.94417870E-02 -2.90275881E-04  1.94258301E-02
  403   --   --    ??   --  --   4.55299557E-01  3.51285817E-03  9.15208164E-04  3.51428735E-03
  404   --   --    ??   --  --   1.97011217E+00  1.52437488E-02 -1.27255945E-03  1.52263090E-02
  405   --   --    ??   --  --   4.07250129E-01  3.14136489E-03  5.72598101E-03  3.14150214E-03
  406   --   --    ??   --  --   8.98574864E-01  6.90584856E-03  5.14451554E-03  6.90700395E-03
  407   --   --    ??   --  --   6.44310375E+00  4.96930945E-02 -8.86533163E-04  4.96589566E-02
  408   --   --    ??   --  --   9.13150540E-01  7.10334635E-03  8.12762384E-05  7.09545386E-03
  409   --   --    ??   --  --   8.59759496E+00  6.15475412E-02  2.44139681E-03  6.15222042E-02
  410   --   --    ??   --  --   4.20244263E+00  3.25851004E-02  8.07782319E-03  3.25599936E-02
  411   --   --    ??   --  --   2.06401355E+00  1.58845265E-02  3.91692908E-05  1.58838548E-02
  412   --   --    ??   --  --   2.78227707E+00  2.14480248E-02  7.99301663E-04  2.14593534E-02
  413   --   --    ??   --  --   1.09373056E+00  8.48617519E-03  9.90039855E-04  8.49242854E-03
  414   --   --    ??   --  --   4.62558776E+00  3.52285144E-02 -8.79343300E-04  3.52406646E-02
  415   --   --    ??   --  --   4.03205736E+00  3.12473670E-02 -4.02986124E-05  3.12657166E-02
  416   --   --    ??   --  --   3.21654796E+00  2.47949184E-02  4.32572603E-03  2.47761915E-02
  417   --   --    ??   --  --   7.60696608E-01  5.90333421E-03  2.71735300E-04  5.89677747E-03
  418   --   --    ??   --  --   1.45409731E+00  1.11882079E-02  4.47519431E-04  1.11795516E-02
  419   --   --    ??   --  --   1.44228339E+00  1.11724440E-02  7.23292096E-05  1.11660623E-02
  420   --   --    ??   --  --   1.50850184E+00  1.17630201E-02  4.46539150E-05  1.17564949E-02
  421   --   --    ??   --  --   4.79036126E+00  3.67268770E-02 -8.20701569E-04  3.66959418E-02
  422   --   --    ??   --  --   4.69720541E+00  3.62975019E-02  2.75786660E-05  3.62962327E-02
  423   --   --    ??   --  --   1.25136860E+00  9.59954535E-03  9.90869225E-06  9.60449720E-03
  424   --   --    ??   --  --   2.51337246E+00  1.94825228E-02 -7.08088694E-05  1.94809724E-02
  425   --   --    ??   --  --   6.97640704E-01  5.40645020E-03  6.96863615E-05  5.40947304E-03
  426   --   --    ??   --  --   2.11253155E+00  1.63098107E-02  2.33635242E-05  1.63201480E-02
  427   --   --    ??   --  --   1.12316346E+00  8.69379766E-03  4.62741225E-05  8.69115970E-03
  428   --   --    ??   --  --   3.33257801E+00  2.55889829E-02  4.29027940E-03  2.55693777E-02
  429   --   --    ??   --  --   7.48859763E-01  5.80966502E-03 -4.75995470E-05  5.80938885E-03
  430   --   --    ??   --  --   6.96715951E-01  5.35621001E-03  1.81693585E-03  5.35443404E-03
  431   --   --    ??   --  --   1.07282422E+00  8.20755563E-03 -3.20865108E-03  8.20401687E-03
  432   --   --    ??   --  --   4.03175237E+00  3.09162870E-02  1.89912022E-04  3.09266443E-02
  433   --   --    ??   --  --   2.64090198E+00  2.03233923E-02  1.24892141E-03  2.03346202E-02
  434   --   --    ??   --  --   2.13423802E+00  1.63952030E-02  1.89694020E-05  1.64027300E-02
  435   --   --    ??   --  --   4.51759375E-01  3.49978655E-03  2.85279926E-04  3.49832436E-03
  436   --   --    ??   --  --   4.80114806E+00  3.68820922E-02  2.53003058E-04  3.68531134E-02
  437   --   --    ??   --  --   2.27089380E+00  1.75049772E-02  1.75090032E-04  1.74928138E-02
  438   --   --    ??   --  --   2.37363235E+00  1.82203798E-02 -2.97578759E-05  1.82183886E-02
  439   --   --    ??   --  --   4.44484657E-01  3.41926931E-03  4.78568478E-03  3.41541511E-03
  440   --   --    ??   --  --   1.24100833E+00  9.55555707E-03  2.00224834E-04  9.56133616E-03
  441   --   --    ??   --  --   1.35643607E+00  1.04898161E-02  2.49319196E-05  1.04822464E-02
  442   --   --    ??   --  --   3.01315846E+00  2.31778250E-02  1.49639385E-03  2.31673916E-02
  443   --   --    ??   --  --   4.60429375E-01  3.53757436E-03  2.80140595E-03  3.53461695E-03
  444   --   --    ??   --  --   1.41888211E+00  1.08950881E-02 -2.63013410E-04  1.08940838E-02
  445   --   --    ??   --  --   2.74443641E+00  2.10925352E-02 -5.38488260E-04  2.10819498E-02
  446   --   --    ??   --  --   3.40108770E+00  2.61404969E-02  2.78077326E-04  2.61242899E-02
  447   --   --    ??   --  --   1.44677462E+00  1.11849092E-02  2.78712032E-04  1.11770472E-02
  448   --   --    ??   --  --   2.49508779E+00  1.91790697E-02 -8.79124743E-05  1.91646916E-02
  449   --   --    ??   --  --   7.06085176E-01  5.46238315E-03  5.30727952E-05  5.45823104E-03
  450   --   --    ??   --  --   1.18404608E+01  8.92937481E-02  1.97901243E-03  8.93001007E-02
  451   --   --    ??   --  --   2.74148694E+00  2.10820578E-02  1.16565254E-03  2.10689231E-02
  452   --   --    ??   --  --   4.88112115E+00  3.71733381E-02  1.03151489E-03  3.71794380E-02
  453   --   --    ??   --  --   2.32953114E+00  1.78735468E-02 -2.12164018E-04  1.78585595E-02
  454   --   --    ??   --  --   3.03473494E+00  2.32385741E-02  6.29547067E-05  2.32371430E-02
  455   --   --    ??   --  --   7.70622516E+00  5.81853141E-02  1.27707515E-03  5.81890997E-02
  456   --   --    ??   --  --   5.24389042E-01  4.09171836E-03 -3.85620910E-03  4.08876531E-03
  457   --   --    ??   --  --   1.54049427E+00  1.18132272E-02 -5.70706642E-05  1.18179155E-02
  458   --   --    ??   --  --   1.61743459E+00  1.24344093E-02 -1.61122618E-05  1.24405895E-02
  459   --   --    ??   --  --   2.09850254E+00  1.61122133E-02 -3.13723949E-05  1.61197517E-02
  460   --   --    ??   --  --   4.82054658E+00  3.69517805E-02  1.07816091E-04  3.69246593E-02
  461   --   --    ??   --  --   2.49553730E-01  1.90588657E-03 -9.28510002E-04  1.90566946E-03
  462   --   --    ??   --  --   3.41428707E-01  2.62088070E-03  1.68118979E-03  2.62024623E-03
  463   --   --    ??   --  --   2.04347156E+00  1.56490420E-02 -1.33500150E-04  1.56389902E-02
  464   --   --    ??   --  --   5.88023481E-01  4.48945859E-03 -7.76903126E-06  4.49030498E-03
  465   --   --    ??   --  --   1.01923664E-01  7.78773797E-04  7.16913674E-05  7.78607950E-04
  466   --   --    ??   --  --   1.49873598E+00  1.14811801E-02 -1.42842352E-05  1.14798398E-02
  467   --   --    ??   --  --   8.01084975E+00  6.07801853E-02  1.46654861E-04  6.07828195E-02
  468   --   --    ??   --  --   7.06405111E-02  5.45695799E-04 -2.48374588E-06  5.45310127E-04
  469   --   --    ??   --  --   6.91625688E-01  5.26599571E-03  8.73704037E-05  5.26247224E-03
  470   --   --    ??   --  --   1.98480159E+00  1.51071037E-02 -5.23429553E-05  1.51023169E-02
  471   --   --    ??   --  --   2.80963414E+00  2.14093078E-02  1.01085044E-03  2.14026642E-02
  472   --   --    ??   --  --   4.64035499E-01  3.54469149E-03  2.24285274E-03  3.54207687E-03
  473   --   --    ??   --  --   9.13655320E-01  6.92480282E-03  1.84791807E-06  6.92428477E-03
  474   --   --    ??   --  --   1.17841585E+01  8.83272641E-02  1.46101037E-02  8.82971228E-02
  475   --   --    ??   --  --   1.08341644E+00  8.23086472E-03  6.99994401E-04  8.22722077E-03
  476   --   --    ??   --  --   6.45945385E-01  4.92922044E-03  2.01893436E-03  4.92641694E-03
  477   --   --    ??   --  --   2.71989915E+00  2.06648744E-02  6.29274844E-04  2.06574247E-02
  478   --   --    ??   --  --   1.44178474E-01  1.09497081E-03  1.86934497E-04  1.09527642E-03
  479   --   --    ??   --  --   7.50655900E+00  5.56536694E-02  1.71154783E-03  5.56800645E-02
  480   --   --    ??   --  --   1.04724830E-01  7.93411213E-04  1.27424077E-04  7.92801640E-04
  481   --   --    ??   --  --   5.87015516E-01  4.40244382E-03 -5.19525170E-03  4.40383215E-03
  482   --   --    ??   --  --   7.31808640E+00  5.39443870E-02 -2.76791205E-03  5.39676314E-02
  483   --   --    ??   --  --   3.33203537E+00  2.46660892E-02 -1.40622586E-05  2.46772188E-02
  484   --   --    ??   --  --   1.82816510E+00  1.34251122E-02  2.11891406E-03  1.34317305E-02
  485   --   --    ??   --  --   6.22747670E-01  4.58141840E-03  4.77111751E-04  4.58228828E-03
  486   --   --    ??   --  --   1.58820708E+00  1.15556816E-02 -1.19023804E-03  1.15567904E-02
  487   --   --    ??   --  --   5.97458814E-01  4.31695165E-03  3.00350585E-04  4.31892172E-03
  488   --   --    ??   --  --   3.52898797E-01  2.50819727E-03 -1.70639363E-05  2.50883255E-03
  489   --   --    ??   --  --   2.60201663E-01  1.86007929E-03  1.28180011E-03  1.86108983E-03
  490   --   --    ??   --  --   4.81110837E-01  3.23947154E-03  1.28962761E-03  3.23685053E-03
------------------------------------------------------------------------------------------------
  Sum                            6.49743295E+03  3.20428452E+02 -9.81286775E-12  1.92000000E+02
```

critic2 took 20.5 s, reading the grids included, with 16 threads (AMD EPYC).

The error bar is the size of the change in each element's mean. It covers the settings, but neither the functional nor the choice of how to divide space.

| Element | First run (e) | Lighter settings (e) | ± |
| --- | --- | --- | --- |
| Li | +0.817 | +0.816 | 0.001 |
| Zr | -0.534 | -0.512 | 0.022 |
| Ti | -0.233 | -0.260 | 0.027 |

Hirshfeld's rule divides space otherwise. It shares the density at each point among the atoms in proportion to their free, neutral densities, and usually gives smaller charges. Here it was applied to the smooth valence density of the first run.

```
* Integrated atomic properties
# Integrable properties 1 to 4
# Id   cp   ncp   Name  Z   mult     Volume            Pop             Lap          electrons
  1    1    1      Li   3   --   1.38873297E+02  3.00105495E+00  2.65539736E-04  3.00120271E+00
  2    2    2      Li   3   --   1.40446309E+02  3.00000730E+00 -2.37252288E-04  2.99940844E+00
  3    3    3      Li   3   --   1.40547203E+02  3.00230660E+00  4.00196332E-04  3.00188446E+00
  4    4    4      Li   3   --   1.40431744E+02  2.99943850E+00 -5.21515414E-05  2.99906170E+00
  5    5    5      Li   3   --   1.39547520E+02  3.00354490E+00 -3.86125429E-05  3.00326944E+00
  6    6    6      Li   3   --   1.40625888E+02  3.00092432E+00  5.15860866E-04  3.00054674E+00
  7    7    7      Li   3   --   1.38149455E+02  2.99413951E+00  1.63745600E-02  2.99411428E+00
  8    8    8      Li   3   --   1.39970088E+02  2.99997502E+00  3.23671396E-04  2.99995913E+00
  9    9    9      Li   3   --   1.15444658E+02  2.99807771E+00  1.78861221E-01  2.99295402E+00
  10   10   10     Li   3   --   1.41232015E+02  3.00078417E+00 -2.82602394E-04  3.00064930E+00
  11   11   11     Li   3   --   1.21618221E+02  2.99868401E+00  1.63972578E-01  2.99266852E+00
  12   12   12     Li   3   --   1.39696354E+02  3.00024657E+00 -6.90896937E-06  2.99979038E+00
  13   13   13     Li   3   --   1.42568917E+02  2.99720713E+00 -4.76496899E-05  2.99737541E+00
  14   14   14     Li   3   --   1.42525294E+02  2.99732273E+00  8.76070922E-03  2.99619351E+00
  15   15   15     Li   3   --   1.39618864E+02  3.00106550E+00 -7.95718218E-05  2.99975054E+00
  16   16   16     Li   3   --   1.39943082E+02  2.99898472E+00  3.55769668E-04  2.99935950E+00
  17   17   17     Li   3   --   1.40169850E+02  2.99941837E+00 -1.90008207E-05  2.99981581E+00
  18   18   18     Li   3   --   1.39201659E+02  3.00091919E+00  5.24015807E-04  2.99970223E+00
  19   19   19     Li   3   --   1.40975865E+02  3.00565660E+00  1.49004321E-03  3.00511389E+00
  20   20   20     Li   3   --   1.40983741E+02  2.99975270E+00  3.29883471E-05  2.99891732E+00
  21   21   21     Li   3   --   1.38925946E+02  3.00138156E+00  2.13800560E-04  3.00080672E+00
  22   22   22     Li   3   --   1.40295854E+02  2.99959548E+00 -1.27564759E-04  2.99957934E+00
  23   23   23     Li   3   --   1.38826458E+02  3.00217479E+00  6.08652098E-04  3.00199789E+00
  24   24   24     Li   3   --   1.39955320E+02  2.99944198E+00  1.67307510E-04  2.99973089E+00
  25   25   25     Li   3   --   1.39443044E+02  3.00022751E+00 -6.69149282E-06  3.00025970E+00
  26   26   26     Li   3   --   1.39524654E+02  3.00248309E+00  1.71865335E-04  3.00197070E+00
  27   27   27     Li   3   --   1.39229243E+02  2.99461270E+00  7.96906797E-03  2.99469927E+00
  28   28   28     Li   3   --   1.39478952E+02  3.00038319E+00  1.60956157E-04  3.00053564E+00
  29   29   29     Li   3   --   1.18991669E+02  2.99154963E+00  1.55725983E-01  2.98699129E+00
  30   30   30     Li   3   --   1.41731385E+02  2.99872463E+00 -1.35136671E-04  2.99761057E+00
  31   31   31     Li   3   --   1.25110396E+02  2.98451584E+00  1.46359191E-01  2.98010129E+00
  32   32   32     Li   3   --   1.39594953E+02  3.00061358E+00  1.99237332E-04  3.00061905E+00
  33   33   33     Li   3   --   1.41879874E+02  3.00021785E+00 -3.09419541E-04  3.00068243E+00
  34   34   34     Li   3   --   1.43537620E+02  2.99360169E+00  7.00149232E-03  2.99365976E+00
  35   35   35     Li   3   --   1.39769432E+02  2.99954533E+00  6.83713267E-05  2.99924272E+00
  36   36   36     Li   3   --   1.39575657E+02  3.00098510E+00 -4.17025913E-06  3.00049498E+00
  37   37   37     Li   3   --   1.39576963E+02  3.00004931E+00  3.63161913E-05  2.99979478E+00
  38   38   38     Li   3   --   1.39686729E+02  3.00163779E+00 -1.31506451E-04  3.00069131E+00
  39   39   39     Li   3   --   1.43982026E+02  2.99316735E+00 -1.40466260E-03  2.99290924E+00
  40   40   40     Li   3   --   1.40592062E+02  3.00246919E+00 -2.66031864E-04  3.00205613E+00
  41   41   41     Ti   22  --   1.53322661E+02  2.15259964E+01 -3.04771017E-01  1.20102632E+01
  42   42   42     Ti   22  --   1.22395918E+02  2.34033917E+01 -1.95482742E-01  1.19946550E+01
  43   43   43     Zr   40  --   1.49282466E+02  3.85516443E+01  1.19725681E-01  1.20162173E+01
  44   44   44     Zr   40  --   1.80001372E+02  4.66626338E+01 -1.12472734E-01  1.19934560E+01
  45   45   45     Zr   40  --   1.78169266E+02  3.84955444E+01 -4.90193185E-02  1.20106076E+01
  46   46   46     Zr   40  --   1.81983007E+02  4.74266120E+01 -1.45390331E-01  1.20386333E+01
------------------------------------------------------------------------------------------------
  Sum                            6.49743295E+03  3.36032711E+02 -1.64811842E-09  1.92000004E+02
```

critic2 took 72.2 s, reading the grids included, with 16 threads (AMD EPYC).

| Element | Valence | Mean N | Hirshfeld charge (e) | Bader charge (e) |
| --- | --- | --- | --- | --- |
| Li | 3 | 2.998 | +0.002 | +0.817 |
| Zr | 12 | 12.015 | -0.015 | -0.534 |
| Ti | 12 | 12.003 | -0.003 | -0.233 |

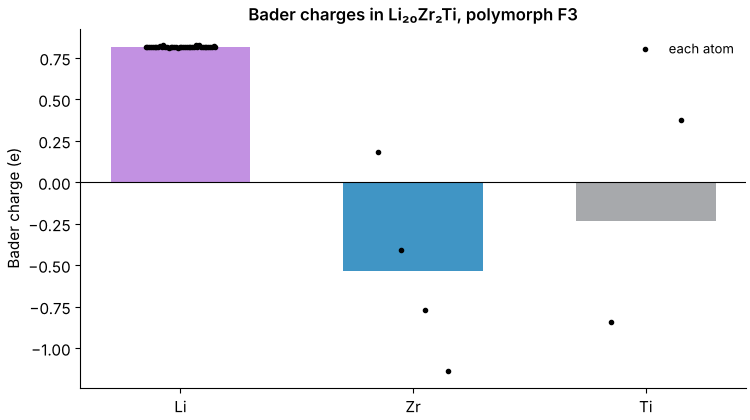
Ordering F3-4 (P1). The Bader charge of each atom (dots) and each element's mean (bars).

Neighbours are pairs with no third atom in the sphere that they span, and within 1.2 times either atom's nearest distance, with each distance scaled by the two covalent radii. A contact with under a fifth of the density of the densest one between the same elements is left out, as is one whose line dips twice. Along each pair's straight line the density of all electrons was interpolated, and its least value found. That lies close to the bond critical point of an unbent bond. It is low where closed shells touch, and higher where electrons are shared. Its place divides the distance into two radii.

| Pair | Distance (Å) | In the cell | Least density (e/Å³) | First radius (Å) | Second radius (Å) |
| --- | --- | --- | --- | --- | --- |
| Zr2–Zr4 | 2.989 | 1 | 0.198 | 1.49 | 1.49 |
| Zr1–Zr4 | 3.018 | 1 | 0.196 | 1.51 | 1.51 |
| Zr1–Zr1 | 3.070 | 1 | 0.196 | 1.53 | 1.53 |
| Zr2–Zr2 | 3.070 | 1 | 0.185 | 1.53 | 1.53 |
| Zr3–Zr3 | 3.070 | 1 | 0.193 | 1.53 | 1.53 |
| Zr4–Zr4 | 3.070 | 1 | 0.193 | 1.53 | 1.53 |
| Zr1–Zr3 | 3.133 | 1 | 0.184 | 1.54 | 1.60 |
| Zr2–Zr4 | 3.134 | 1 | 0.187 | 1.57 | 1.57 |
| Zr1–Zr3 | 3.135 | 1 | 0.184 | 1.54 | 1.60 |
| Zr2–Zr4 | 3.135 | 1 | 0.187 | 1.57 | 1.57 |
| Zr1–Zr2 | 3.232 | 1 | 0.172 | 1.62 | 1.62 |
| Zr1–Zr2 | 3.237 | 1 | 0.172 | 1.62 | 1.62 |
| Zr1–Ti1 | 2.936 | 1 | 0.199 | 1.53 | 1.41 |
| Zr1–Ti1 | 2.938 | 1 | 0.199 | 1.53 | 1.41 |
| Zr3–Ti1 | 2.981 | 1 | 0.191 | 1.55 | 1.43 |
| Zr3–Ti1 | 2.991 | 1 | 0.190 | 1.56 | 1.44 |
| Zr3–Ti2 | 3.010 | 1 | 0.190 | 1.57 | 1.44 |
| Zr3–Ti2 | 3.020 | 1 | 0.189 | 1.57 | 1.45 |
| Zr4–Ti2 | 3.042 | 1 | 0.191 | 1.58 | 1.46 |
| Zr4–Ti2 | 3.043 | 1 | 0.191 | 1.58 | 1.46 |
| Zr1–Ti2 | 3.046 | 1 | 0.181 | 1.58 | 1.46 |
| Zr1–Ti2 | 3.048 | 1 | 0.181 | 1.58 | 1.46 |
| Zr2–Ti2 | 3.088 | 1 | 0.176 | 1.64 | 1.45 |
| Zr2–Ti2 | 3.092 | 1 | 0.176 | 1.64 | 1.45 |
| Zr1–Ti2 | 3.132 | 1 | 0.161 | 1.63 | 1.50 |
| Zr3–Ti1 | 3.171 | 1 | 0.160 | 1.62 | 1.55 |
| Ti1–Ti2 | 2.956 | 1 | 0.199 | 1.51 | 1.45 |
| Ti1–Ti1 | 3.070 | 1 | 0.173 | 1.53 | 1.53 |
| Ti2–Ti2 | 3.070 | 1 | 0.170 | 1.53 | 1.53 |
| Li9–Ti1 | 3.164 | 1 | 0.069 | 0.98 | 2.18 |
| Li29–Ti1 | 3.174 | 1 | 0.076 | 0.95 | 2.22 |
| Li9–Ti1 | 3.180 | 1 | 0.069 | 0.99 | 2.19 |
| Li29–Ti1 | 3.190 | 1 | 0.076 | 0.96 | 2.23 |
| Li31–Zr4 | 3.017 | 1 | 0.070 | 0.97 | 2.05 |
| Li29–Zr3 | 3.040 | 1 | 0.076 | 0.94 | 2.10 |
| Li11–Zr4 | 3.204 | 1 | 0.074 | 0.96 | 2.24 |
| Li11–Zr4 | 3.212 | 1 | 0.074 | 0.96 | 2.25 |
| Li9–Zr3 | 3.252 | 1 | 0.072 | 0.98 | 2.28 |
| Li9–Zr3 | 3.263 | 1 | 0.072 | 0.98 | 2.28 |
| Li31–Zr2 | 3.477 | 1 | 0.067 | 0.97 | 2.50 |
| Li31–Zr2 | 3.490 | 1 | 0.066 | 0.98 | 2.51 |
| Li11–Zr2 | 3.502 | 1 | 0.069 | 0.98 | 2.52 |
| Li11–Zr2 | 3.505 | 1 | 0.068 | 0.98 | 2.52 |
| Li11–Li31 | 2.882 | 1 | 0.045 | 1.10 | 1.79 |
| Li13–Li19 | 2.950 | 1 | 0.050 | 1.06 | 1.89 |
| Li19–Li30 | 2.952 | 1 | 0.050 | 1.89 | 1.06 |
| Li7–Li9 | 3.038 | 1 | 0.048 | 1.94 | 1.09 |
| Li19–Li39 | 3.072 | 1 | 0.049 | 2.00 | 1.08 |
| Li27–Li9 | 3.073 | 1 | 0.045 | 2.00 | 1.08 |
| Li11–Li34 | 3.095 | 1 | 0.044 | 1.08 | 2.01 |
| Li29–Li7 | 3.098 | 1 | 0.048 | 1.08 | 2.01 |
| Li11–Li14 | 3.111 | 1 | 0.045 | 1.09 | 2.02 |
| Li11–Li14 | 3.125 | 1 | 0.045 | 1.06 | 2.06 |
| Li27–Li29 | 3.130 | 1 | 0.047 | 2.03 | 1.10 |
| Li27–Li29 | 3.132 | 1 | 0.047 | 2.04 | 1.10 |
| Li31–Li34 | 3.205 | 1 | 0.044 | 1.09 | 2.12 |
| Li31–Li34 | 3.211 | 1 | 0.044 | 1.09 | 2.12 |
| Li14–Li31 | 3.238 | 1 | 0.045 | 2.17 | 1.07 |
| Li14–Li31 | 3.240 | 1 | 0.045 | 2.17 | 1.07 |

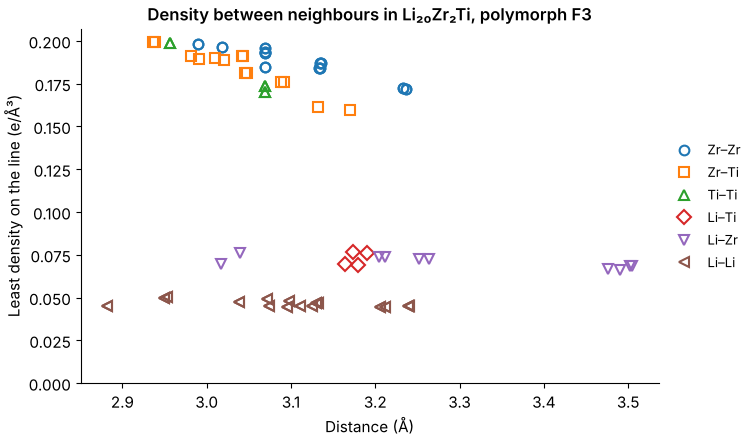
Ordering F3-4 (P1). The least electron density on the straight line between each pair of neighbours, against their distance.

This is the density in e/Å³ along the densest contact of each pair of elements, against the share of the way from the first atom to the second.

| Share | Zr–Zr, 2.99 Å | Zr–Ti, 2.94 Å | Ti–Ti, 2.96 Å | Li–Ti, 3.17 Å | Li–Zr, 3.04 Å | Li–Li, 2.95 Å |
| --- | --- | --- | --- | --- | --- | --- |
| 0.15 | 7.41 | 7.9 | 7.83 | 0.697 | 0.838 | 0.943 |
| 0.20 | 3.82 | 4.05 | 3.68 | 0.189 | 0.23 | 0.254 |
| 0.25 | 1.97 | 2.13 | 1.48 | 0.0887 | 0.0977 | 0.0903 |
| 0.30 | 0.938 | 1.02 | 0.621 | 0.0764 | 0.0765 | 0.0565 |
| 0.35 | 0.467 | 0.509 | 0.331 | 0.0804 | 0.0787 | 0.051 |
| 0.40 | 0.282 | 0.303 | 0.238 | 0.0874 | 0.0857 | 0.0513 |
| 0.45 | 0.214 | 0.226 | 0.208 | 0.095 | 0.0951 | 0.0521 |
| 0.50 | 0.198 | 0.202 | 0.199 | 0.103 | 0.109 | 0.0524 |
| 0.55 | 0.219 | 0.203 | 0.203 | 0.116 | 0.138 | 0.0518 |
| 0.60 | 0.293 | 0.231 | 0.229 | 0.141 | 0.206 | 0.0507 |
| 0.65 | 0.49 | 0.327 | 0.317 | 0.205 | 0.381 | 0.0503 |
| 0.70 | 0.979 | 0.627 | 0.604 | 0.404 | 0.829 | 0.0557 |
| 0.75 | 2.04 | 1.51 | 1.46 | 1.04 | 1.84 | 0.0897 |
| 0.80 | 3.92 | 3.73 | 3.65 | 2.84 | 3.69 | 0.253 |
| 0.85 | 7.5 | 7.86 | 7.78 | 6.84 | 7.1 | 0.943 |

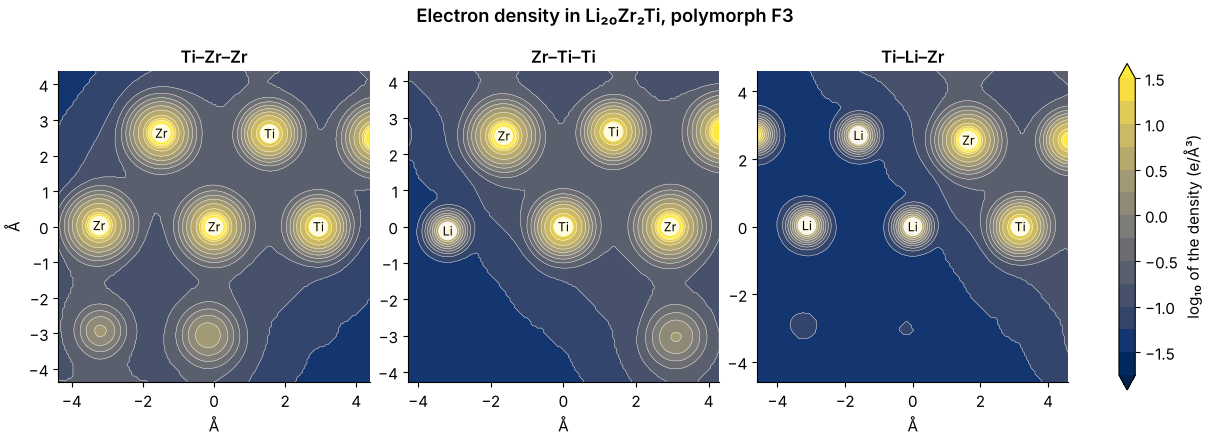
Ordering F3-4 (P1). The density of all electrons in planes through Ti–Zr–Zr, Zr–Ti–Ti and Ti–Li–Zr, with contours a quarter of a decade apart. Atoms within 0.35 Å of a plane are labelled.

The electron localisation function, ELF, is near 1 where electrons pair, 0.5 in a uniform gas, and near 0 between closed shells. It was found from the smooth valence orbitals on a grid of 18×36×336 points, so it is only qualitative near a nucleus, and means nothing inside the cores. These are its values along the same lines.

| Share | Zr–Zr | Zr–Ti | Ti–Ti | Li–Ti | Li–Zr | Li–Li |
| --- | --- | --- | --- | --- | --- | --- |
| 0.25 | 0.77 | 0.80 | 0.58 | 0.02 | 0.02 | 0.00 |
| 0.30 | 0.54 | 0.58 | 0.27 | 0.08 | 0.04 | 0.02 |
| 0.35 | 0.27 | 0.29 | 0.14 | 0.33 | 0.17 | 0.08 |
| 0.40 | 0.15 | 0.16 | 0.16 | 0.52 | 0.28 | 0.30 |
| 0.45 | 0.14 | 0.15 | 0.25 | 0.53 | 0.25 | 0.47 |
| 0.50 | 0.16 | 0.19 | 0.32 | 0.43 | 0.16 | 0.51 |
| 0.55 | 0.15 | 0.17 | 0.24 | 0.26 | 0.10 | 0.46 |
| 0.60 | 0.17 | 0.12 | 0.14 | 0.12 | 0.11 | 0.29 |
| 0.65 | 0.31 | 0.12 | 0.12 | 0.10 | 0.24 | 0.08 |
| 0.70 | 0.59 | 0.25 | 0.25 | 0.20 | 0.54 | 0.02 |
| 0.75 | 0.80 | 0.56 | 0.57 | 0.50 | 0.78 | 0.00 |

| Pair | Mean ELF where the density is least |
| --- | --- |
| Zr–Zr | 0.21 |
| Zr–Ti | 0.23 |
| Ti–Ti | 0.33 |
| Li–Ti | 0.08 |
| Li–Zr | 0.08 |
| Li–Li | 0.11 |

Its maxima above 0.6 that lie over 0.45 Å from every nucleus mark bonding pairs, lone pairs, or the closed outer shell of an anion or a cation. One this close to a heavy atom can lie inside its core. In a void with almost no density the function is unreliable. This is the highest beside each site.

| Nearest site | ELF | Fractional position | Distance (Å) | Next nearest | Its distance (Å) |
| --- | --- | --- | --- | --- | --- |
| Zr3 | 0.87 | 0.500 0.333 0.536 | 0.59 | Ti2 | 2.49 |
| Zr2 | 0.87 | 0.611 0.111 0.598 | 0.59 | Zr1 | 2.72 |
| Zr1 | 0.87 | 0.389 0.944 0.565 | 0.60 | Zr2 | 2.80 |
| Zr4 | 0.87 | 0.333 0.750 0.619 | 0.56 | Li31 | 2.46 |
| Ti2 | 0.83 | 0.833 0.444 0.565 | 0.48 | Zr3 | 2.61 |
| Ti1 | 0.83 | 0.833 0.722 0.512 | 0.51 | Li29 | 2.76 |
| Li14 | 0.82 | 0.000 0.222 0.699 | 1.38 | Li3 | 2.61 |
| Li27 | 0.80 | 0.500 0.278 0.432 | 1.38 | Li18 | 2.59 |
| Li19 | 0.80 | 0.611 0.139 0.006 | 1.40 | Li33 | 2.56 |
| Li7 | 0.79 | 0.333 0.806 0.438 | 1.37 | Li23 | 2.55 |
| Li34 | 0.78 | 0.333 0.750 0.702 | 1.42 | Li31 | 2.68 |
| Li29 | 0.78 | 0.389 0.611 0.503 | 1.59 | Ti1 | 1.95 |
| Li5 | 0.78 | 0.444 0.611 0.920 | 1.38 | Li28 | 2.62 |
| Li40 | 0.77 | 0.389 0.556 0.089 | 1.40 | Li20 | 2.55 |
| Li21 | 0.77 | 0.167 0.000 0.176 | 1.40 | Li1 | 2.61 |
| Li3 | 0.77 | 0.611 0.000 0.744 | 1.42 | Li26 | 2.53 |
| Li30 | 0.77 | 0.778 0.917 0.958 | 1.39 | Li10 | 2.67 |
| Li4 | 0.76 | 0.056 0.194 0.312 | 1.40 | Li38 | 2.55 |
| Li32 | 0.76 | 0.778 0.778 0.134 | 1.42 | Li12 | 2.59 |
| Li35 | 0.76 | 0.222 0.056 0.833 | 1.38 | Li16 | 2.62 |
| Li23 | 0.76 | 0.833 0.611 0.396 | 1.38 | Li38 | 2.64 |
| Li9 | 0.76 | 0.722 0.028 0.479 | 1.39 | Li7 | 2.53 |
| Li33 | 0.76 | 0.000 0.361 0.051 | 1.46 | Li40 | 2.46 |
| Li22 | 0.76 | 0.667 0.972 0.265 | 1.37 | Li37 | 2.56 |
| Li8 | 0.75 | 0.167 0.139 0.914 | 1.40 | Li15 | 2.66 |
| Li39 | 0.75 | 0.333 0.667 0.006 | 1.41 | Li33 | 2.72 |
| Li20 | 0.75 | 0.111 0.111 0.095 | 1.37 | Li32 | 2.68 |
| Li25 | 0.75 | 0.556 0.222 0.217 | 1.38 | Li37 | 2.63 |
| Li17 | 0.75 | 0.944 0.444 0.262 | 1.38 | Li2 | 2.59 |
| Li13 | 0.75 | 0.722 0.889 0.054 | 1.40 | Li20 | 2.61 |
| Li15 | 0.75 | 0.556 0.361 0.872 | 1.37 | Li8 | 2.66 |
| Li24 | 0.75 | 0.722 0.861 0.348 | 1.39 | Li18 | 2.60 |
| Li37 | 0.75 | 0.389 0.750 0.220 | 1.41 | Li1 | 2.47 |
| Li26 | 0.75 | 0.222 0.778 0.786 | 1.39 | Li36 | 2.59 |
| Li10 | 0.75 | 0.056 0.389 0.958 | 1.45 | Li5 | 2.44 |
| Li1 | 0.75 | 0.944 0.583 0.161 | 1.88 | Li12 | 1.92 |
| Li2 | 0.75 | 0.333 0.667 0.307 | 1.41 | Li24 | 2.49 |
| Li6 | 0.74 | 0.889 0.500 0.750 | 1.42 | Li16 | 2.60 |
| Li28 | 0.74 | 0.833 0.833 0.878 | 1.38 | Li5 | 2.64 |
| Li16 | 0.74 | 0.611 0.278 0.789 | 1.39 | Li6 | 2.58 |
| Li31 | 0.74 | 0.222 0.944 0.693 | 1.94 | Li34 | 2.00 |
| Li12 | 0.74 | 0.944 0.583 0.155 | 1.73 | Li1 | 2.09 |
| Li36 | 0.74 | 0.833 0.583 0.830 | 1.39 | Li15 | 2.57 |
| Li38 | 0.74 | 0.556 0.389 0.351 | 1.38 | Li4 | 2.53 |
| Li18 | 0.74 | 0.000 0.306 0.390 | 1.89 | Li38 | 2.08 |
| Li11 | 0.73 | 0.500 0.444 0.652 | 1.40 | Zr4 | 2.70 |

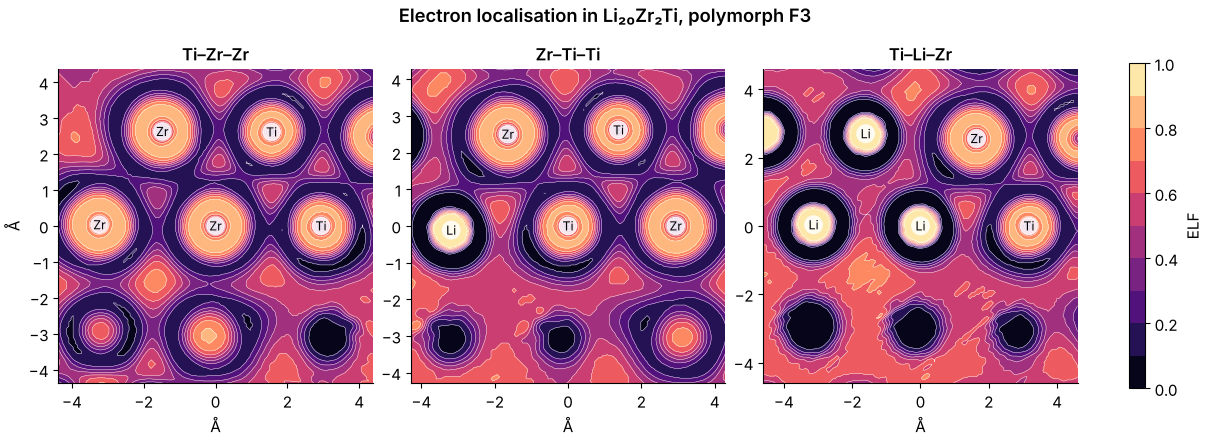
Ordering F3-4 (P1). The electron localisation function of the valence electrons in planes through Ti–Zr–Zr, Zr–Ti–Ti and Ti–Li–Zr. Atoms within 0.35 Å of a plane are labelled, and values inside their cores mean nothing. Any specks or ragged edges where the density is low are numerical noise.

VASP averages an electron's electrostatic energy in the smooth density over a small sphere round each nucleus. Between atoms of one element, a lower energy tends to bind the core electrons more tightly. It isn't a core level, which also feels exchange and correlation, and the true shape of the atom's own shells inside its sphere. So calculated core levels can split by more or less. These are VASP's values in eV, with the atoms in order of atomic number.

```
 average (electrostatic) potential at core
       1 -45.3173       2 -45.3430       3 -45.3527       4 -45.3436       5 -45.3096
       6 -45.3550       7 -45.3518       8 -45.3379       9 -44.8628      10 -45.3594
      11 -44.9461      12 -45.3284      13 -45.3941      14 -45.3844      15 -45.3318
      16 -45.3437      17 -45.3344      18 -45.3378      19 -45.3764      20 -45.3561
      21 -45.3210      22 -45.3393      23 -45.3165      24 -45.3306      25 -45.3246
      26 -45.3205      27 -45.3481      28 -45.3268      29 -44.9751      30 -45.3833
      31 -45.1953      32 -45.3281      33 -45.3662      34 -45.4086      35 -45.3376
      36 -45.3289      37 -45.3303      38 -45.3209      39 -45.4145      40 -45.3313
      41-108.0272      42-108.0419      43-112.2354      44-112.5843      45-112.5173
      46-112.4496
```

| Site | Energy at the core (eV) | Below the element's mean (eV) | Madelung potential of the Bader charges (V) |
| --- | --- | --- | --- |
| Li1 | -45.317 | +0.01 | +144.17 |
| Li2 | -45.343 | +0.03 | +52.44 |
| Li3 | -45.353 | +0.04 | -51.38 |
| Li4 | -45.344 | +0.03 | +44.91 |
| Li5 | -45.310 | 0.00 | +126.32 |
| Li6 | -45.355 | +0.04 | -43.89 |
| Li7 | -45.352 | +0.04 | -124.18 |
| Li8 | -45.338 | +0.03 | +122.92 |
| Li9 | -44.863 | -0.45 | -195.62 |
| Li10 | -45.359 | +0.05 | +149.27 |
| Li11 | -44.946 | -0.36 | -188.04 |
| Li12 | -45.328 | +0.02 | +161.05 |
| Li13 | -45.394 | +0.08 | +171.41 |
| Li14 | -45.384 | +0.07 | -114.24 |
| Li15 | -45.332 | +0.02 | +90.85 |
| Li16 | -45.344 | +0.03 | +10.75 |
| Li17 | -45.334 | +0.02 | +92.09 |
| Li18 | -45.338 | +0.03 | -51.08 |
| Li19 | -45.376 | +0.07 | +163.72 |
| Li20 | -45.356 | +0.05 | +170.30 |
| Li21 | -45.321 | +0.01 | +147.33 |
| Li22 | -45.339 | +0.03 | +86.24 |
| Li23 | -45.316 | +0.01 | -60.41 |
| Li24 | -45.331 | +0.02 | +4.39 |
| Li25 | -45.325 | +0.01 | +123.91 |
| Li26 | -45.321 | +0.01 | +3.88 |
| Li27 | -45.348 | +0.04 | -113.91 |
| Li28 | -45.327 | +0.02 | +96.16 |
| Li29 | -44.975 | -0.34 | -187.26 |
| Li30 | -45.383 | +0.07 | +146.61 |
| Li31 | -45.195 | -0.12 | -182.99 |
| Li32 | -45.328 | +0.02 | +163.08 |
| Li33 | -45.366 | +0.06 | +170.97 |
| Li34 | -45.409 | +0.10 | -107.94 |
| Li35 | -45.338 | +0.03 | +57.47 |
| Li36 | -45.329 | +0.02 | +51.32 |
| Li37 | -45.330 | +0.02 | +119.17 |
| Li38 | -45.321 | +0.01 | -3.84 |
| Li39 | -45.414 | +0.10 | +163.60 |
| Li40 | -45.331 | +0.02 | +170.94 |
| Zr1 | -112.235 | -0.21 | -272.05 |
| Zr2 | -112.584 | +0.14 | -248.15 |
| Zr3 | -112.517 | +0.07 | -247.07 |
| Zr4 | -112.450 | 0.00 | -239.62 |
| Ti1 | -108.027 | -0.01 | -241.76 |
| Ti2 | -108.042 | +0.01 | -273.79 |

The Madelung potentials are Ewald sums over point charges at the other nuclei. A higher one binds electrons more tightly, but it leaves out the atom's own charge and the shapes of its neighbours, so it need not follow small shifts. Their energy, E = ½ Σ qV, is 20.24 eV per atom with the Bader charges.

### Means over the orderings

The weights are scaled to add to one: 0.972 and 0.028. The spread is the weighted standard deviation.

| Element | Bader charge (e) | Spread between orderings (e) | Volume (Å³) |
| --- | --- | --- | --- |
| Li | +0.817 | 0.000 | 5.09 |
| Zr | -0.807 | 0.046 | 35.67 |
| Ti | +0.376 | 0.103 | 16.21 |

| Pair | Distance (Å) | Least density (e/Å³) | Orderings that have it |
| --- | --- | --- | --- |
| Zr–Zr | 3.069 | 0.194 | F3-1 (P1) and F3-4 (P1) |
| Zr–Ti | 3.003 | 0.193 | F3-1 (P1) and F3-4 (P1) |
| Ti–Ti | 3.046 | 0.173 | F3-1 (P1) and F3-4 (P1) |
| Li–Zr | 3.295 | 0.072 | F3-1 (P1) and F3-4 (P1) |
| Li–Li | 3.069 | 0.048 | F3-1 (P1) and F3-4 (P1) |
| Li–Ti | 3.177 | 0.073 | F3-4 (P1) |

Maxima of the density away from the nuclei hold 0.656 electrons per atom, which are counted for no atom.

## Thermal expansion and heat capacity of polymorph F3

The phonons here are calculated in the learned interatomic potential that was used for the structure search.

A harmonic crystal doesn't expand. A real one does because its frequencies change with strain, so that straining it can lower the phonons' free energy at the cost of some elastic energy. Two routes are taken. The first expands to first order about the static structure, which gives every direction. The second finds the least of the free energy over several volumes, which also gives the bulk modulus against temperature, but it keeps the static shape of the cell at each volume. Neither includes the change of frequency that the phonons' own amplitudes bring.

Polymorph F3's values are those of ordering F3-1 (P1, 46 atoms) alone. It stands for 97% of the weight at 300 K, which is its own and that of any other orderings that weren't calculated and are assigned to it. It is periodic, so disorder among the sites isn't included.

### Polymorph F3

The ordering (P1, 46 atoms) was taken from DFT and relaxed again in the learned potential, since phonons need a structure at rest in the forces that are used. Its volume went from 20.750 to 20.383 Å³ per atom, a change of −1.8%, and the furthest that an atom moved within the cell was 0.782 Å. The conventional cell is then a = 3.039, b = 5.870 and c = 54.434 Å, with α = 90.4°, β = 88.4° and γ = 105.0°.

The force constants come from moving each of the 46 atoms of the primitive cell by ±0.02 Å along three axes, in a supercell of 3266 atoms whose shortest repeat is 36.1 Å. On a mesh of 24×12×2 wave vectors, which avoids Γ, the frequencies reach 10.32 THz and average 6.40 THz. The lowest is 0.21 THz, so none is imaginary.

The mesh's modes are spread as follows, per atom of the crystal. Each mode is divided among the elements by their shares of its kinetic energy.

| Frequency (THz) | All | Li | Ti | Zr |
| --- | --- | --- | --- | --- |
| 0.00 to 0.34 | 0.0006 | 0.0001 | 0.0001 | 0.0004 |
| 0.34 to 0.69 | 0.0029 | 0.0011 | 0.0004 | 0.0014 |
| 0.69 to 1.03 | 0.0068 | 0.0037 | 0.0006 | 0.0024 |
| 1.03 to 1.38 | 0.0109 | 0.0069 | 0.0008 | 0.0032 |
| 1.38 to 1.72 | 0.0185 | 0.0116 | 0.0013 | 0.0056 |
| 1.72 to 2.06 | 0.0267 | 0.0155 | 0.0018 | 0.0094 |
| 2.06 to 2.41 | 0.0387 | 0.0211 | 0.0027 | 0.0149 |
| 2.41 to 2.75 | 0.0534 | 0.0291 | 0.0035 | 0.0208 |
| 2.75 to 3.10 | 0.0697 | 0.0368 | 0.0035 | 0.0293 |
| 3.10 to 3.44 | 0.0815 | 0.0493 | 0.0025 | 0.0298 |
| 3.44 to 3.79 | 0.0891 | 0.0659 | 0.0038 | 0.0194 |
| 3.79 to 4.13 | 0.1086 | 0.0890 | 0.0056 | 0.0140 |
| 4.13 to 4.47 | 0.1389 | 0.1159 | 0.0073 | 0.0157 |
| 4.47 to 4.82 | 0.1625 | 0.1374 | 0.0073 | 0.0179 |
| 4.82 to 5.16 | 0.1596 | 0.1312 | 0.0083 | 0.0201 |
| 5.16 to 5.51 | 0.1488 | 0.1250 | 0.0067 | 0.0171 |
| 5.51 to 5.85 | 0.1409 | 0.1157 | 0.0114 | 0.0138 |
| 5.85 to 6.19 | 0.1272 | 0.1083 | 0.0118 | 0.0071 |
| 6.19 to 6.54 | 0.1392 | 0.1144 | 0.0197 | 0.0051 |
| 6.54 to 6.88 | 0.1547 | 0.1216 | 0.0247 | 0.0084 |
| 6.88 to 7.23 | 0.1369 | 0.1280 | 0.0063 | 0.0025 |
| 7.23 to 7.57 | 0.1372 | 0.1364 | 0.0002 | 0.0006 |
| 7.57 to 7.91 | 0.1292 | 0.1288 | 0.0001 | 0.0004 |
| 7.91 to 8.26 | 0.1340 | 0.1336 | 0.0000 | 0.0003 |
| 8.26 to 8.60 | 0.1349 | 0.1345 | 0.0000 | 0.0004 |
| 8.60 to 8.95 | 0.1548 | 0.1545 | 0.0000 | 0.0003 |
| 8.95 to 9.29 | 0.1832 | 0.1829 | 0.0000 | 0.0003 |
| 9.29 to 9.63 | 0.1902 | 0.1900 | 0.0000 | 0.0002 |
| 9.63 to 9.98 | 0.0905 | 0.0904 | 0.0000 | 0.0001 |
| 9.98 to 10.32 | 0.0300 | 0.0300 | 0.0000 | 0.0001 |

#### Heat capacity and entropy

With x = hν/kT, a mode adds k·x²eˣ/(eˣ − 1)² to the heat capacity, k[x/(eˣ − 1) − ln(1 − e⁻ˣ)] to the entropy, and hν/2 + kT ln(1 − e⁻ˣ) to the free energy. These are averaged over the mesh, and given per atom. The mean square frequency is 45.81 THz², which corresponds to a Debye temperature of (h/k)·√(5⟨ν²⟩/3) = 419 K.

| T (K) | Free energy (meV) | Energy (meV) | Entropy (k) | Cv (k) | Cv (J/(g K)) |
| --- | --- | --- | --- | --- | --- |
| 0 | 39.70 | 39.70 | 0.0000 | 0.0000 | 0.0000 |
| 30 | 39.67 | 39.79 | 0.0483 | 0.1359 | 0.0704 |
| 40 | 39.60 | 39.97 | 0.1068 | 0.2864 | 0.1484 |
| 50 | 39.48 | 40.30 | 0.1908 | 0.4786 | 0.2480 |
| 75 | 38.76 | 41.91 | 0.4864 | 1.0174 | 0.5271 |
| 100 | 37.33 | 44.63 | 0.8469 | 1.4940 | 0.7740 |
| 125 | 35.11 | 48.26 | 1.2212 | 1.8553 | 0.9612 |
| 150 | 32.08 | 52.55 | 1.5839 | 2.1165 | 1.0965 |
| 200 | 23.80 | 62.45 | 2.2423 | 2.4422 | 1.2653 |
| 250 | 12.89 | 73.39 | 2.8084 | 2.6219 | 1.3584 |
| 300 | −0.29 | 84.94 | 3.2966 | 2.7287 | 1.4137 |
| 350 | −15.43 | 96.85 | 3.7227 | 2.7967 | 1.4489 |
| 400 | −32.30 | 109.01 | 4.0994 | 2.8423 | 1.4725 |
| 450 | −50.70 | 121.33 | 4.4361 | 2.8742 | 1.4891 |
| 500 | −70.48 | 133.76 | 4.7402 | 2.8975 | 1.5011 |
| 600 | −113.68 | 158.88 | 5.2714 | 2.9282 | 1.5170 |
| 700 | −161.10 | 184.20 | 5.7243 | 2.9470 | 1.5268 |
| 800 | −212.17 | 209.65 | 6.1187 | 2.9592 | 1.5331 |
| 900 | −266.43 | 235.19 | 6.4677 | 2.9677 | 1.5375 |
| 1000 | −323.53 | 260.79 | 6.7808 | 2.9738 | 1.5407 |

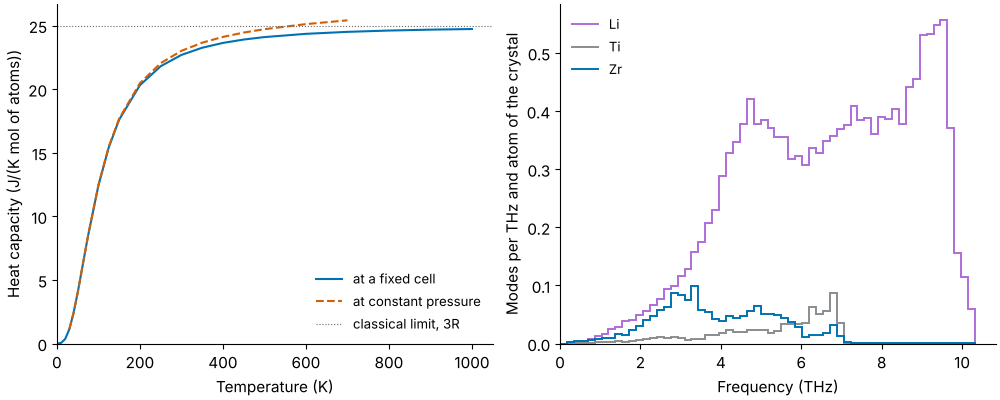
The lattice's heat capacity in F3 (left), and the density of the phonons from which it comes, divided among the elements by their shares of each mode's kinetic energy (right). The curve at constant pressure ends before the strain from warming passes 1.7% in the mean or 3% in one direction.

#### Stiffness

The cell was strained by ±0.6% in each of the six Voigt directions, with shears as engineering strains, and its atoms were relaxed each time. x, y and z are the Cartesian axes in which the conventional cell's unit vectors are a = (−1.000, −0.003, 0.015), b = (0.262, −0.965, 0.003), c = (−0.013, 0.006, 1.000). Stresses are in GPa, and positive in tension.

| Strain | xx | yy | zz | yz | xz | xy | Energy (meV/atom) | Largest shift (Å) |
| --- | --- | --- | --- | --- | --- | --- | --- | --- |
| +xx | 0.221 | 0.086 | 0.065 | 0.005 | −0.002 | 0.000 | 0.084 | 0.024 |
| −xx | −0.232 | −0.089 | −0.065 | −0.005 | 0.002 | −0.001 | 0.086 | 0.023 |
| +yy | 0.085 | 0.238 | 0.063 | −0.010 | 0.000 | −0.001 | 0.090 | 0.031 |
| −yy | −0.089 | −0.241 | −0.063 | 0.010 | 0.000 | 0.000 | 0.091 | 0.031 |
| +zz | 0.064 | 0.062 | 0.143 | 0.000 | 0.001 | 0.000 | 0.055 | 0.024 |
| −zz | −0.066 | −0.064 | −0.145 | 0.001 | 0.000 | 0.000 | 0.054 | 0.025 |
| +yz | 0.005 | −0.010 | −0.002 | 0.061 | 0.000 | 0.000 | 0.022 | 0.021 |
| −yz | −0.005 | 0.011 | 0.000 | −0.061 | 0.000 | −0.001 | 0.022 | 0.021 |
| +xz | −0.002 | −0.002 | 0.000 | 0.000 | 0.025 | 0.001 | 0.010 | 0.047 |
| −xz | 0.002 | −0.001 | −0.001 | 0.000 | −0.025 | −0.001 | 0.008 | 0.048 |
| +xy | −0.001 | −0.001 | −0.001 | 0.000 | 0.001 | 0.046 | 0.016 | 0.042 |
| −xy | −0.001 | 0.000 | −0.001 | 0.000 | −0.001 | −0.047 | 0.017 | 0.041 |

Each column of the stiffness is the difference between two such stresses over 0.012. So C₁₁ = (0.221 − (−0.232))/0.012 = 37.7 GPa. Making the matrix symmetric and giving it the relaxed structure's symmetry changes no entry by more than 0.1 GPa.

| C (GPa) | xx | yy | zz | yz | xz | xy |
| --- | --- | --- | --- | --- | --- | --- |
| xx | 37.7 | 14.5 | 10.9 | 0.8 | −0.3 | 0.0 |
| yy | 14.5 | 40.0 | 10.5 | −1.7 | −0.1 | −0.1 |
| zz | 10.9 | 10.5 | 24.0 | −0.1 | 0.1 | 0.0 |
| yz | 0.8 | −1.7 | −0.1 | 10.1 | 0.0 | 0.1 |
| xz | −0.3 | −0.1 | 0.1 | 0.0 | 4.2 | 0.2 |
| xy | 0.0 | −0.1 | 0.0 | 0.1 | 0.2 | 7.8 |

Its least eigenvalue is 4.2 GPa, so it resists every strain. Its inverse is the compliance S, and one over the sum of S's upper left nine entries is the static bulk modulus under even pressure, 17.9 GPa.

#### Grüneisen parameters

The force constants were calculated again in each of the twelve strained cells. A mode with eigenvector e and angular frequency ω then has γᵢ = −⟨e|∂D/∂εᵢ|e⟩/(2ω²) = −∂ln ω/∂εᵢ, where D is the dynamical matrix, and its volume parameter is the mean of γ along x, y and z. The optical modes at Γ are these. Modes within 0.005 THz share their mean.

| Mode | THz | Mostly | γ xx | γ yy | γ zz | γ volume |
| --- | --- | --- | --- | --- | --- | --- |
| 4 | 0.32 | Li 75% | −4.84 | 1.80 | 0.92 | −0.71 |
| 5 | 0.50 | Li 73% | 1.29 | −1.13 | 2.36 | 0.84 |
| 6 | 0.54 | Li 98% | −1.85 | 2.76 | 2.45 | 1.12 |
| 7 | 0.73 | Li 91% | −9.97 | 6.22 | −0.93 | −1.56 |
| 8 | 0.77 | Li 74% | 1.05 | 1.20 | 0.04 | 0.76 |
| 9 | 0.79 | Li 97% | −9.49 | 8.47 | 1.22 | 0.07 |
| 10 | 0.82 | Li 99% | −2.87 | 2.05 | 2.90 | 0.69 |
| 11 | 1.04 | Li 96% | −5.72 | 4.41 | 0.77 | −0.18 |
| 12 | 1.26 | Li 98% | 0.85 | −0.09 | 1.42 | 0.73 |
| 13 | 1.28 | Li 96% | 0.52 | −1.39 | 2.64 | 0.59 |
| 14 | 1.42 | Zr 48% | −3.23 | 1.12 | 0.75 | −0.45 |
| 15 | 1.53 | Li 95% | −4.50 | 4.28 | 1.02 | 0.27 |
| 16 | 1.59 | Li 88% | 0.56 | −1.30 | 2.31 | 0.52 |
| 17 | 1.63 | Li 73% | −2.71 | 1.82 | 1.32 | 0.14 |
| 18 | 1.98 | Li 95% | 0.56 | 0.83 | 0.36 | 0.58 |
| 19 | 2.00 | Zr 64% | −0.41 | −0.56 | 1.00 | 0.01 |
| 20 | 2.06 | Li 95% | 0.59 | −2.23 | 2.83 | 0.40 |
| 21 | 2.14 | Li 95% | −3.08 | 1.82 | 1.58 | 0.11 |
| 22 | 2.49 | Li 87% | 0.68 | 0.70 | 0.38 | 0.59 |
| 23 | 2.52 | Li 88% | 0.84 | −1.36 | 2.43 | 0.63 |
| 24 | 2.56 | Li 98% | −3.04 | 2.32 | 1.64 | 0.31 |
| 25 | 2.69 | Li 81% | −2.62 | 1.38 | 1.66 | 0.14 |
| 26 | 2.79 | Li 73% | 0.25 | −0.11 | 1.50 | 0.55 |
| 27 | 2.80 | Zr 62% | 0.25 | −0.11 | 1.50 | 0.55 |
| 28 | 2.87 | Zr 71% | 0.12 | −0.17 | −0.65 | −0.23 |
| 29 | 2.93 | Zr 57% | −1.35 | 1.87 | 0.71 | 0.41 |
| 30 | 3.20 | Li 93% | 0.62 | −1.17 | 2.58 | 0.68 |
| 31 | 3.24 | Li 89% | 0.88 | 0.02 | 0.57 | 0.49 |
| 32 | 3.29 | Li 91% | −2.83 | 1.55 | 1.66 | 0.13 |
| 33 | 3.32 | Zr 73% | 0.31 | 0.09 | 0.16 | 0.18 |
| 34 | 3.42 | Li 97% | −3.17 | 1.71 | 1.90 | 0.14 |
| 35 | 3.43 | Li 92% | 0.61 | −1.86 | 2.26 | 0.34 |
| 36 | 3.57 | Li 98% | −3.24 | 1.97 | 2.12 | 0.28 |
| 37 | 3.59 | Zr 65% | −0.42 | −0.23 | −0.04 | −0.23 |
| 38 | 3.72 | Li 97% | −2.92 | 1.67 | 1.88 | 0.21 |
| 39 | 3.76 | Li 96% | −3.25 | 1.85 | 1.80 | 0.14 |
| 40 | 3.80 | Li 98% | 0.68 | −1.87 | 2.36 | 0.39 |
| 41 | 3.86 | Li 97% | −2.67 | 1.54 | 1.79 | 0.22 |
| 42 | 3.93 | Li 99% | −3.25 | 2.11 | 1.74 | 0.20 |
| 43 | 3.97 | Li 89% | 1.04 | 0.13 | 0.18 | 0.45 |
| 44 | 3.99 | Li 90% | 0.93 | −0.94 | 1.27 | 0.42 |
| 45 | 4.08 | Li 94% | −0.67 | 0.64 | 0.41 | 0.13 |
| 46 | 4.09 | Li 94% | −0.91 | 0.83 | 0.55 | 0.16 |
| 47 | 4.24 | Li 90% | 1.00 | −0.94 | 0.40 | 0.15 |
| 48 | 4.26 | Li 91% | −2.17 | 1.29 | 1.92 | 0.35 |
| 49 | 4.27 | Li 53% | 0.12 | −0.31 | 1.03 | 0.28 |
| 50 | 4.33 | Li 62% | −1.24 | 0.92 | 1.33 | 0.34 |
| 51 | 4.35 | Li 65% | −1.38 | 0.89 | 1.46 | 0.32 |
| 52 | 4.38 | Li 93% | −2.39 | 1.66 | 2.01 | 0.42 |
| 53 | 4.42 | Li 98% | 0.66 | −1.18 | 1.33 | 0.27 |
| 54 | 4.54 | Li 81% | 0.89 | −0.56 | 0.31 | 0.21 |
| 55 | 4.59 | Li 88% | −2.36 | 1.48 | 2.00 | 0.37 |
| 56 | 4.60 | Li 96% | 1.23 | 0.47 | −0.11 | 0.53 |
| 57 | 4.70 | Li 95% | 0.54 | −0.26 | 1.50 | 0.59 |
| 58 | 4.72 | Li 95% | −2.24 | 1.49 | 2.12 | 0.46 |
| 59 | 4.75 | Zr 53% | 0.33 | 1.25 | 0.29 | 0.62 |
| 60 | 4.76 | Li 59% | −1.20 | 1.32 | 1.47 | 0.53 |
| 61 | 4.80 | Li 85% | −2.25 | 1.60 | 2.07 | 0.47 |
| 62 | 4.84 | Li 83% | 0.56 | −0.91 | 1.51 | 0.39 |
| 63 | 4.86 | Li 98% | 1.15 | −1.29 | 1.24 | 0.37 |
| 64 | 4.96 | Li 70% | −1.60 | 1.40 | 1.72 | 0.50 |
| 65 | 4.99 | Li 97% | −1.64 | 0.75 | 2.11 | 0.41 |
| 66 | 4.99 | Li 97% | −0.19 | −0.65 | 1.86 | 0.34 |
| 67 | 5.09 | Li 98% | −2.22 | 1.44 | 2.43 | 0.55 |
| 68 | 5.16 | Li 99% | 0.94 | −0.23 | 1.42 | 0.71 |
| 69 | 5.20 | Li 99% | −2.34 | 1.34 | 2.32 | 0.44 |
| 70 | 5.21 | Li 97% | 0.42 | −0.60 | 1.54 | 0.46 |
| 71 | 5.26 | Li 94% | 0.92 | 0.50 | 0.08 | 0.50 |
| 72 | 5.31 | Li 98% | −2.40 | 1.42 | 2.39 | 0.47 |
| 73 | 5.34 | Li 96% | 0.68 | −0.80 | 1.39 | 0.42 |
| 74 | 5.39 | Li 99% | −2.52 | 1.53 | 2.41 | 0.47 |
| 75 | 5.43 | Li 96% | −2.16 | 1.43 | 2.41 | 0.56 |
| 76 | 5.44 | Zr 72% | 0.49 | 2.49 | 0.06 | 1.01 |
| 77 | 5.47 | Li 99% | 0.24 | −0.80 | 1.65 | 0.37 |
| 78 | 5.51 | Li 98% | −2.55 | 1.28 | 2.20 | 0.31 |
| 79 | 5.57 | Li 98% | −2.37 | 1.36 | 2.25 | 0.41 |
| 80 | 5.59 | Li 98% | 0.40 | −0.24 | 1.19 | 0.45 |
| 81 | 5.67 | Li 100% | −2.47 | 1.33 | 2.63 | 0.50 |
| 82 | 5.69 | Li 100% | −2.50 | 1.70 | 2.51 | 0.57 |
| 83 | 5.71 | Li 99% | 0.61 | −0.10 | 1.16 | 0.56 |
| 84 | 5.75 | Li 100% | −2.47 | 1.64 | 2.48 | 0.55 |
| 85 | 5.77 | Li 100% | −2.61 | 1.60 | 2.65 | 0.55 |
| 86 | 5.85 | Li 100% | −2.27 | 1.46 | 2.38 | 0.52 |
| 87 | 5.86 | Li 99% | 0.51 | 0.76 | 0.38 | 0.55 |
| 88 | 5.88 | Li 98% | 0.20 | 1.23 | 0.53 | 0.66 |
| 89 | 5.89 | Li 100% | −2.30 | 1.46 | 2.26 | 0.48 |
| 90 | 5.97 | Li 100% | 0.07 | 0.99 | 0.33 | 0.47 |
| 91 | 6.14 | Li 95% | 0.71 | 1.01 | 0.33 | 0.68 |
| 92 | 6.21 | Li 98% | −2.78 | 1.60 | 2.44 | 0.42 |
| 93 | 6.22 | Ti 89% | 0.67 | 2.75 | 0.18 | 1.20 |
| 94 | 6.33 | Li 99% | 0.17 | 1.06 | 0.32 | 0.52 |
| 95 | 6.34 | Li 94% | 1.03 | 0.86 | 1.07 | 0.99 |
| 96 | 6.51 | Ti 44% | 0.38 | 0.91 | 0.54 | 0.61 |
| 97 | 6.53 | Li 76% | 0.54 | 1.05 | 0.65 | 0.75 |
| 98 | 6.65 | Li 97% | 0.38 | 1.24 | 0.50 | 0.70 |
| 99 | 6.68 | Ti 70% | 0.31 | 0.27 | 0.35 | 0.31 |
| 100 | 6.79 | Li 98% | 0.85 | 0.54 | 1.21 | 0.87 |
| 101 | 6.93 | Li 98% | 0.43 | 1.16 | 0.72 | 0.77 |
| 102 | 7.08 | Li 100% | 0.77 | 0.85 | 0.87 | 0.83 |
| 103 | 7.21 | Li 99% | 0.64 | 0.78 | 1.07 | 0.83 |
| 104 | 7.31 | Li 100% | 0.60 | 0.90 | 1.00 | 0.83 |
| 105 | 7.43 | Li 99% | 0.70 | 0.75 | 1.67 | 1.04 |
| 106 | 7.53 | Li 100% | 0.85 | 0.84 | 1.04 | 0.91 |
| 107 | 7.56 | Li 100% | 0.78 | 0.68 | 1.61 | 1.02 |
| 108 | 7.91 | Li 100% | 0.72 | 0.78 | 1.11 | 0.87 |
| 109 | 8.21 | Li 100% | 0.69 | 1.04 | 1.06 | 0.93 |
| 110 | 8.34 | Li 99% | 0.58 | 1.19 | 0.86 | 0.88 |
| 111 | 8.42 | Li 99% | 0.53 | 1.12 | 1.03 | 0.90 |
| 112 | 8.63 | Li 99% | 0.76 | 1.22 | 1.01 | 1.00 |
| 113 | 8.75 | Li 99% | 0.87 | 1.66 | 0.76 | 1.10 |
| 114 | 8.84 | Li 100% | 0.91 | 1.52 | 0.94 | 1.12 |
| 115 | 8.89 | Li 100% | 0.48 | 2.07 | 0.16 | 0.91 |
| 116 | 8.93 | Li 100% | 0.59 | 1.83 | 0.57 | 1.00 |
| 117 | 9.01 | Li 100% | 0.47 | 2.03 | 0.40 | 0.97 |
| 118 | 9.04 | Li 100% | 0.67 | 1.79 | 0.76 | 1.08 |
| 119 | 9.12 | Li 100% | 0.68 | 1.56 | 0.80 | 1.01 |
| 120 | 9.15 | Li 100% | 0.68 | 1.80 | 0.70 | 1.06 |
| 121 | 9.19 | Li 100% | 0.52 | 1.65 | 0.84 | 1.00 |
| 122 | 9.25 | Li 100% | 0.70 | 1.47 | 1.08 | 1.08 |
| 123 | 9.33 | Li 100% | 0.66 | 1.54 | 1.10 | 1.10 |
| 124 | 9.34 | Li 100% | 0.62 | 1.55 | 1.04 | 1.07 |
| 125 | 9.40 | Li 100% | 0.76 | 1.61 | 1.03 | 1.13 |
| 126 | 9.43 | Li 100% | 0.71 | 1.52 | 1.14 | 1.12 |
| 127 | 9.46 | Li 100% | 0.54 | 1.78 | 0.97 | 1.10 |
| 128 | 9.53 | Li 100% | 0.63 | 1.66 | 1.15 | 1.15 |
| 129 | 9.56 | Li 100% | 0.52 | 1.42 | 1.37 | 1.10 |
| 130 | 9.58 | Li 100% | 0.68 | 1.50 | 1.33 | 1.17 |
| 131 | 9.64 | Li 100% | 0.78 | 1.17 | 1.66 | 1.20 |
| 132 | 9.68 | Li 100% | 0.69 | 1.59 | 1.34 | 1.21 |
| 133 | 9.76 | Li 100% | 0.70 | 1.59 | 1.33 | 1.21 |
| 134 | 9.81 | Li 100% | 0.71 | 1.05 | 1.61 | 1.12 |
| 135 | 9.82 | Li 100% | 0.73 | 1.64 | 1.23 | 1.20 |
| 136 | 9.88 | Li 100% | 0.70 | 1.21 | 1.49 | 1.13 |
| 137 | 10.14 | Li 100% | 0.59 | 1.23 | 1.89 | 1.24 |
| 138 | 10.23 | Li 99% | 0.51 | 1.21 | 1.87 | 1.20 |

Over the whole mesh, with the branches numbered by frequency at each wave vector:

| Branch | Range (THz) | Mean γ | Its standard deviation | Heat capacity at 300 K (k) | Mostly |
| --- | --- | --- | --- | --- | --- |
| 1 | 0.21 to 2.85 | 0.02 | 0.59 | 0.991 | Zr 75% |
| 2 | 0.26 to 2.97 | 0.34 | 0.36 | 0.990 | Zr 77% |
| 3 | 0.41 to 3.16 | 0.23 | 0.39 | 0.987 | Zr 63% |
| 4 | 0.47 to 3.23 | −0.03 | 0.32 | 0.986 | Zr 57% |
| 5 | 0.60 to 3.51 | −0.03 | 0.36 | 0.983 | Zr 52% |
| 6 | 0.63 to 3.81 | 0.09 | 0.21 | 0.981 | Li 50% |
| 7 | 0.76 to 4.13 | 0.18 | 0.24 | 0.979 | Li 70% |
| 8 | 0.81 to 4.22 | 0.15 | 0.22 | 0.979 | Li 80% |
| 9 | 0.92 to 4.28 | 0.20 | 0.21 | 0.978 | Li 80% |
| 10 | 0.97 to 4.40 | 0.20 | 0.20 | 0.977 | Li 81% |
| 11 | 1.12 to 4.55 | 0.20 | 0.20 | 0.976 | Li 81% |
| 12 | 1.22 to 4.58 | 0.25 | 0.24 | 0.975 | Li 77% |
| 13 | 1.43 to 4.64 | 0.22 | 0.21 | 0.974 | Li 81% |
| 14 | 1.48 to 4.67 | 0.23 | 0.16 | 0.973 | Li 84% |
| 15 | 1.59 to 4.75 | 0.26 | 0.16 | 0.972 | Li 80% |
| 16 | 1.63 to 4.78 | 0.29 | 0.17 | 0.971 | Li 78% |
| 17 | 1.68 to 4.81 | 0.31 | 0.19 | 0.970 | Li 76% |
| 18 | 1.92 to 4.83 | 0.33 | 0.18 | 0.969 | Li 74% |
| 19 | 2.00 to 4.86 | 0.35 | 0.16 | 0.968 | Li 77% |
| 20 | 2.14 to 4.90 | 0.33 | 0.15 | 0.967 | Li 80% |
| 21 | 2.19 to 4.93 | 0.35 | 0.16 | 0.966 | Li 78% |
| 22 | 2.50 to 4.99 | 0.39 | 0.18 | 0.965 | Li 77% |
| 23 | 2.55 to 5.03 | 0.39 | 0.18 | 0.965 | Li 78% |
| 24 | 2.61 to 5.06 | 0.40 | 0.16 | 0.964 | Li 78% |
| 25 | 2.71 to 5.10 | 0.39 | 0.15 | 0.963 | Li 80% |
| 26 | 2.80 to 5.15 | 0.40 | 0.18 | 0.962 | Li 80% |
| 27 | 2.82 to 5.23 | 0.42 | 0.16 | 0.961 | Li 80% |
| 28 | 2.85 to 5.26 | 0.42 | 0.16 | 0.960 | Li 77% |
| 29 | 2.97 to 5.32 | 0.42 | 0.16 | 0.959 | Li 79% |
| 30 | 3.14 to 5.34 | 0.42 | 0.17 | 0.958 | Li 79% |
| 31 | 3.20 to 5.40 | 0.42 | 0.17 | 0.957 | Li 80% |
| 32 | 3.31 to 5.44 | 0.45 | 0.19 | 0.956 | Li 77% |
| 33 | 3.40 to 5.47 | 0.43 | 0.17 | 0.956 | Li 79% |
| 34 | 3.44 to 5.50 | 0.43 | 0.18 | 0.954 | Li 82% |
| 35 | 3.47 to 5.51 | 0.45 | 0.18 | 0.954 | Li 83% |
| 36 | 3.57 to 5.58 | 0.45 | 0.20 | 0.953 | Li 79% |
| 37 | 3.61 to 5.61 | 0.45 | 0.20 | 0.952 | Li 82% |
| 38 | 3.64 to 5.63 | 0.46 | 0.17 | 0.951 | Li 84% |
| 39 | 3.65 to 5.70 | 0.49 | 0.17 | 0.950 | Li 80% |
| 40 | 3.69 to 5.77 | 0.49 | 0.18 | 0.949 | Li 81% |
| 41 | 3.74 to 5.86 | 0.49 | 0.17 | 0.948 | Li 84% |
| 42 | 3.76 to 5.93 | 0.49 | 0.20 | 0.947 | Li 84% |
| 43 | 3.80 to 6.02 | 0.52 | 0.18 | 0.946 | Li 85% |
| 44 | 3.84 to 6.12 | 0.53 | 0.18 | 0.945 | Li 86% |
| 45 | 3.88 to 6.19 | 0.54 | 0.18 | 0.944 | Li 83% |
| 46 | 3.92 to 6.25 | 0.55 | 0.17 | 0.943 | Li 82% |
| 47 | 3.95 to 6.27 | 0.56 | 0.17 | 0.942 | Li 82% |
| 48 | 3.99 to 6.35 | 0.56 | 0.18 | 0.941 | Li 82% |
| 49 | 4.06 to 6.41 | 0.56 | 0.15 | 0.940 | Li 84% |
| 50 | 4.13 to 6.48 | 0.59 | 0.18 | 0.939 | Li 80% |
| 51 | 4.16 to 6.52 | 0.60 | 0.16 | 0.938 | Li 81% |
| 52 | 4.23 to 6.57 | 0.57 | 0.14 | 0.937 | Li 87% |
| 53 | 4.30 to 6.60 | 0.59 | 0.16 | 0.935 | Li 86% |
| 54 | 4.36 to 6.66 | 0.60 | 0.20 | 0.934 | Li 86% |
| 55 | 4.44 to 6.69 | 0.64 | 0.21 | 0.933 | Li 82% |
| 56 | 4.51 to 6.73 | 0.64 | 0.22 | 0.932 | Li 80% |
| 57 | 4.62 to 6.75 | 0.62 | 0.15 | 0.930 | Li 82% |
| 58 | 4.65 to 6.79 | 0.61 | 0.15 | 0.929 | Li 82% |
| 59 | 4.69 to 6.88 | 0.61 | 0.15 | 0.928 | Li 83% |
| 60 | 4.74 to 6.89 | 0.58 | 0.11 | 0.927 | Li 88% |
| 61 | 4.77 to 6.94 | 0.56 | 0.12 | 0.926 | Li 84% |
| 62 | 4.82 to 7.01 | 0.57 | 0.13 | 0.925 | Li 82% |
| 63 | 4.84 to 7.03 | 0.57 | 0.12 | 0.923 | Li 84% |
| 64 | 4.93 to 7.05 | 0.57 | 0.12 | 0.922 | Li 84% |
| 65 | 4.99 to 7.10 | 0.58 | 0.13 | 0.921 | Li 80% |
| 66 | 5.01 to 7.15 | 0.60 | 0.13 | 0.920 | Li 85% |
| 67 | 5.07 to 7.18 | 0.63 | 0.12 | 0.919 | Li 85% |
| 68 | 5.11 to 7.22 | 0.64 | 0.13 | 0.917 | Li 88% |
| 69 | 5.16 to 7.26 | 0.64 | 0.11 | 0.916 | Li 89% |
| 70 | 5.21 to 7.29 | 0.63 | 0.11 | 0.915 | Li 86% |
| 71 | 5.26 to 7.33 | 0.65 | 0.11 | 0.914 | Li 90% |
| 72 | 5.31 to 7.42 | 0.68 | 0.09 | 0.912 | Li 93% |
| 73 | 5.33 to 7.48 | 0.68 | 0.12 | 0.911 | Li 89% |
| 74 | 5.38 to 7.54 | 0.70 | 0.11 | 0.910 | Li 89% |
| 75 | 5.42 to 7.56 | 0.70 | 0.09 | 0.909 | Li 93% |
| 76 | 5.44 to 7.61 | 0.72 | 0.10 | 0.907 | Li 93% |
| 77 | 5.48 to 7.65 | 0.73 | 0.10 | 0.906 | Li 94% |
| 78 | 5.54 to 7.71 | 0.74 | 0.13 | 0.904 | Li 92% |
| 79 | 5.56 to 7.74 | 0.74 | 0.11 | 0.903 | Li 93% |
| 80 | 5.61 to 7.80 | 0.75 | 0.11 | 0.901 | Li 94% |
| 81 | 5.64 to 7.86 | 0.75 | 0.12 | 0.900 | Li 93% |
| 82 | 5.69 to 7.93 | 0.76 | 0.12 | 0.899 | Li 94% |
| 83 | 5.71 to 7.98 | 0.76 | 0.12 | 0.897 | Li 93% |
| 84 | 5.79 to 8.07 | 0.77 | 0.12 | 0.896 | Li 95% |
| 85 | 5.85 to 8.12 | 0.78 | 0.12 | 0.895 | Li 95% |
| 86 | 5.87 to 8.18 | 0.79 | 0.11 | 0.893 | Li 96% |
| 87 | 5.91 to 8.22 | 0.78 | 0.13 | 0.892 | Li 94% |
| 88 | 5.95 to 8.28 | 0.78 | 0.15 | 0.890 | Li 90% |
| 89 | 5.99 to 8.35 | 0.79 | 0.14 | 0.889 | Li 94% |
| 90 | 6.05 to 8.37 | 0.81 | 0.13 | 0.888 | Li 95% |
| 91 | 6.18 to 8.40 | 0.82 | 0.13 | 0.886 | Li 96% |
| 92 | 6.21 to 8.45 | 0.81 | 0.12 | 0.885 | Li 96% |
| 93 | 6.27 to 8.53 | 0.83 | 0.11 | 0.884 | Li 97% |
| 94 | 6.30 to 8.58 | 0.82 | 0.13 | 0.883 | Li 95% |
| 95 | 6.39 to 8.65 | 0.84 | 0.12 | 0.882 | Li 97% |
| 96 | 6.51 to 8.70 | 0.83 | 0.12 | 0.880 | Li 96% |
| 97 | 6.56 to 8.74 | 0.85 | 0.11 | 0.879 | Li 98% |
| 98 | 6.60 to 8.79 | 0.84 | 0.11 | 0.877 | Li 98% |
| 99 | 6.68 to 8.83 | 0.84 | 0.11 | 0.876 | Li 97% |
| 100 | 6.78 to 8.86 | 0.88 | 0.06 | 0.874 | Li 99% |
| 101 | 6.87 to 8.90 | 0.88 | 0.06 | 0.873 | Li 100% |
| 102 | 7.00 to 8.93 | 0.91 | 0.06 | 0.871 | Li 100% |
| 103 | 7.12 to 9.00 | 0.91 | 0.06 | 0.869 | Li 100% |
| 104 | 7.29 to 9.02 | 0.94 | 0.07 | 0.868 | Li 100% |
| 105 | 7.41 to 9.06 | 0.94 | 0.06 | 0.866 | Li 100% |
| 106 | 7.49 to 9.10 | 0.93 | 0.07 | 0.864 | Li 100% |
| 107 | 7.59 to 9.14 | 0.96 | 0.06 | 0.862 | Li 100% |
| 108 | 7.91 to 9.19 | 0.93 | 0.06 | 0.860 | Li 100% |
| 109 | 8.00 to 9.27 | 0.95 | 0.05 | 0.858 | Li 100% |
| 110 | 8.05 to 9.32 | 0.94 | 0.06 | 0.856 | Li 100% |
| 111 | 8.11 to 9.34 | 0.94 | 0.06 | 0.855 | Li 100% |
| 112 | 8.18 to 9.40 | 0.97 | 0.06 | 0.853 | Li 100% |
| 113 | 8.25 to 9.42 | 0.96 | 0.05 | 0.851 | Li 100% |
| 114 | 8.31 to 9.44 | 0.98 | 0.06 | 0.850 | Li 100% |
| 115 | 8.34 to 9.46 | 0.98 | 0.06 | 0.848 | Li 100% |
| 116 | 8.39 to 9.49 | 0.98 | 0.06 | 0.847 | Li 100% |
| 117 | 8.41 to 9.51 | 0.98 | 0.06 | 0.845 | Li 100% |
| 118 | 8.45 to 9.53 | 0.99 | 0.06 | 0.844 | Li 100% |
| 119 | 8.49 to 9.56 | 0.99 | 0.07 | 0.843 | Li 100% |
| 120 | 8.54 to 9.58 | 1.00 | 0.07 | 0.841 | Li 100% |
| 121 | 8.60 to 9.59 | 1.00 | 0.06 | 0.840 | Li 100% |
| 122 | 8.62 to 9.62 | 1.01 | 0.06 | 0.839 | Li 100% |
| 123 | 8.71 to 9.62 | 1.01 | 0.05 | 0.838 | Li 100% |
| 124 | 8.76 to 9.65 | 1.01 | 0.05 | 0.837 | Li 100% |
| 125 | 8.83 to 9.67 | 1.02 | 0.06 | 0.836 | Li 100% |
| 126 | 8.90 to 9.69 | 1.03 | 0.06 | 0.834 | Li 100% |
| 127 | 8.96 to 9.72 | 1.05 | 0.04 | 0.833 | Li 100% |
| 128 | 9.05 to 9.74 | 1.06 | 0.05 | 0.831 | Li 100% |
| 129 | 9.10 to 9.76 | 1.07 | 0.05 | 0.830 | Li 100% |
| 130 | 9.15 to 9.78 | 1.08 | 0.05 | 0.830 | Li 100% |
| 131 | 9.20 to 9.81 | 1.09 | 0.04 | 0.828 | Li 100% |
| 132 | 9.24 to 9.83 | 1.09 | 0.04 | 0.827 | Li 100% |
| 133 | 9.30 to 9.84 | 1.11 | 0.04 | 0.825 | Li 100% |
| 134 | 9.32 to 9.86 | 1.10 | 0.03 | 0.824 | Li 100% |
| 135 | 9.36 to 9.91 | 1.10 | 0.04 | 0.823 | Li 100% |
| 136 | 9.53 to 9.99 | 1.08 | 0.04 | 0.819 | Li 100% |
| 137 | 9.62 to 10.13 | 1.16 | 0.04 | 0.813 | Li 100% |
| 138 | 9.86 to 10.32 | 1.15 | 0.04 | 0.808 | Li 100% |

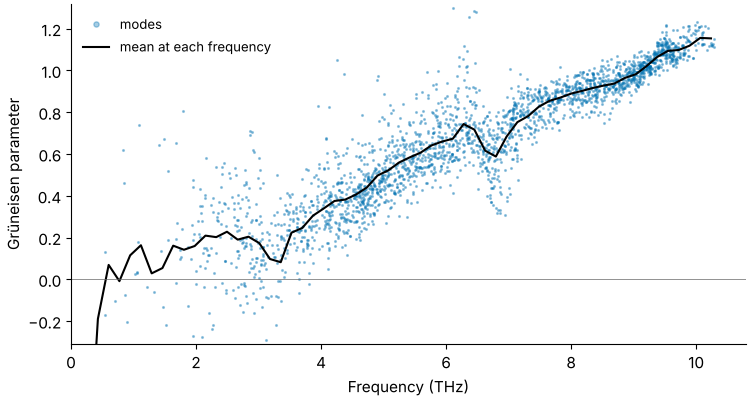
The volume Grüneisen parameters of 2,500 modes of F3 picked at random from the mesh, of which 17 lie outside the plot. A positive one softens as the crystal swells. Modes with a negative one hold 2.7% of the heat capacity at 300 K.

#### Expansion to first order

Warming at a fixed cell builds up a thermal pressure, positive in compression, whose slope with temperature is Σ c·γᵢ/V over the modes, where c is a mode's heat capacity. Letting the cell yield turns that into α = S·Σ c·γ/V. At 300 K, Cv = 2.7287 k per atom and V = 20.383 Å³ per atom, so Cv/V = 1.8483 MPa/K.

| Direction | γ, weighted by heat capacity | Thermal pressure's slope (MPa/K) | α (10⁻⁶/K) |
| --- | --- | --- | --- |
| xx | 0.602 | 1.112 | 11.70 |
| yy | 0.622 | 1.149 | 12.88 |
| zz | 0.719 | 1.329 | 44.46 |
| yz | −0.001 | −0.001 | 1.47 |
| xz | 0.009 | 0.016 | 4.02 |
| xy | −0.002 | −0.003 | −0.48 |

The first three add up to a volume coefficient of 69.0×10⁻⁶/K, and the shears are engineering strains. The tensor's principal values are 11.5, 12.9, 44.6×10⁻⁶/K. Zero-point motion alone swells the static cell by 1.36% in volume. The heat capacity at constant pressure adds T·V·α·C·α, which is 0.0385 k per atom at 300 K.

| T (K) | γ = αBV/Cv | α along a (10⁻⁶/K) | along b | along c | α volume | Volume over the static one (%) | Cp (J/(K mol of atoms)) |
| --- | --- | --- | --- | --- | --- | --- | --- |
| 30 | 0.275 | −0.95 | 0.47 | 1.78 | 1.41 | 1.365 | 1.130 |
| 40 | 0.335 | −0.85 | 0.81 | 3.53 | 3.63 | 1.367 | 2.381 |
| 50 | 0.394 | −0.32 | 1.36 | 5.93 | 7.11 | 1.372 | 3.980 |
| 75 | 0.503 | 2.05 | 3.49 | 13.67 | 19.30 | 1.405 | 8.465 |
| 100 | 0.566 | 4.57 | 5.83 | 21.47 | 31.94 | 1.469 | 12.445 |
| 125 | 0.604 | 6.59 | 7.78 | 27.83 | 42.27 | 1.562 | 15.476 |
| 150 | 0.626 | 8.08 | 9.27 | 32.63 | 50.05 | 1.678 | 17.682 |
| 200 | 0.651 | 9.97 | 11.18 | 38.81 | 60.03 | 1.956 | 20.468 |
| 250 | 0.663 | 11.02 | 12.27 | 42.31 | 65.66 | 2.271 | 22.041 |
| 300 | 0.670 | 11.65 | 12.92 | 44.41 | 69.04 | 2.609 | 23.008 |
| 350 | 0.675 | 12.05 | 13.34 | 45.76 | 71.21 | 2.960 | 23.650 |
| 400 | 0.677 | 12.32 | 13.62 | 46.67 | 72.67 | 3.320 | 24.105 |
| 450 | 0.679 | 12.50 | 13.82 | 47.30 | 73.69 | 3.686 | 24.445 |
| 500 | 0.681 | 12.64 | 13.96 | 47.77 | 74.44 | 4.056 | 24.711 |
| 600 | 0.682 | 12.82 | 14.15 | 48.39 | 75.43 | 4.806 | 25.110 |
| 700 | 0.683 | 12.93 | 14.27 | 48.76 | 76.03 | 5.563 | 25.408 |

Under 30 K the mesh is too coarse for the few modes that count. By 800 K the strain from warming has passed 1.7% in the mean or 3% in one direction, and a theory of first order gives no value.

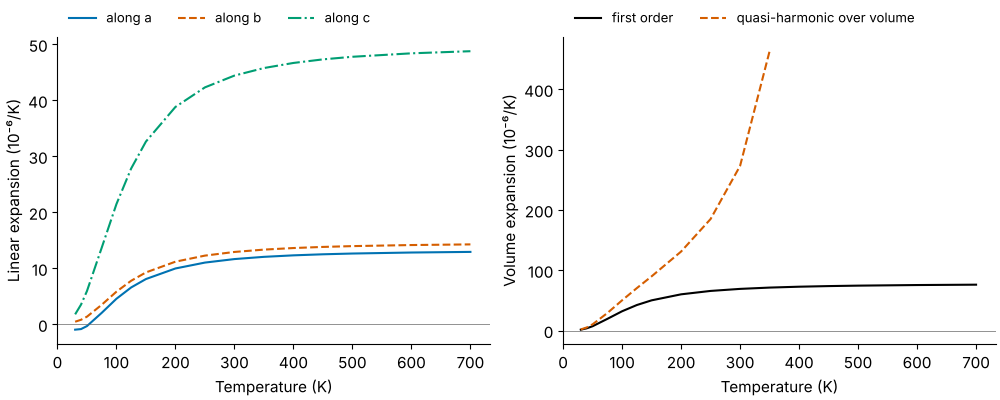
The coefficients of thermal expansion of F3, along the conventional cell's axes to first order (left) and of its volume (right). The first-order curves end before the strain from warming passes 1.7% in the mean or 3% in one direction. The quasi-harmonic curve ends where its least free energy leaves the volumes in the fit, or at 1,000 K.

#### The quasi-harmonic approximation over volume

At each of these volumes the cell's shape and the atoms were relaxed in the static potential, and the phonons were calculated again. Energies are in meV per atom, the static one being measured from the static minimum.

| Change (%) | Volume (Å³/atom) | Static energy | Static pressure (GPa) | Lowest mode (THz) | Mean (THz) | Phonons' free energy at 0 K | 300 K | 600 K | 900 K | In the fit |
| --- | --- | --- | --- | --- | --- | --- | --- | --- | --- | --- |
| −3.5 | 19.670 | 1.46 | 0.669 | 0.20 | 6.588 | 40.87 | 1.92 | −109.63 | −260.46 | no |
| −2.0 | 19.976 | 0.47 | 0.371 | 0.20 | 6.500 | 40.32 | 0.89 | −111.52 | −263.24 | no |
| −1.0 | 20.180 | 0.12 | 0.183 | 0.21 | 6.449 | 40.01 | 0.30 | −112.60 | −264.83 | yes |
| 0.0 | 20.383 | 0.00 | 0.000 | 0.20 | 6.400 | 39.70 | −0.28 | −113.67 | −266.42 | yes |
| 1.0 | 20.587 | 0.11 | −0.177 | 0.22 | 6.349 | 39.39 | −0.89 | −114.80 | −268.08 | yes |
| 2.0 | 20.791 | 0.45 | −0.350 | 0.21 | 6.300 | 39.08 | −1.46 | −115.84 | −269.62 | yes |
| 3.5 | 21.097 | 1.36 | −0.605 | 0.21 | 6.214 | 38.55 | −2.48 | −117.73 | −272.41 | yes |
| 5.0 | 21.403 | 2.75 | −0.850 | 0.21 | 6.095 | 37.81 | −4.05 | −120.65 | −276.74 | yes |
| 7.0 | 21.810 | 5.29 | −1.144 | 0.21 | 5.921 | 36.73 | −6.37 | −125.01 | −283.19 | yes |
| 9.5 | 22.320 | 9.46 | −1.471 | 0.20 | 5.728 | 35.54 | −9.03 | −130.01 | −290.60 | no |

Modes that are imaginary or under 0.1 THz are left out of the sums, and take their entropy with them. So the fit uses the longest run of volumes round the static one in which a real lowest mode keeps a third of its frequency, the share that is left out changes by under 0.05%, the cell relaxed, and the results lie on smooth curves.

The static energy is fitted by a third-order Birch–Murnaghan curve, which gives the calculated pressures within 0.01 GPa, and the phonons' free energy by a parabola, which misses it at 300 K by at most 0.137 meV per atom. Their sum F is least at the equilibrium volume. There B = V·∂²F/∂V², α = (∂s/∂V)/B with s the entropy, and Cp = Cv + T·V·B·α².

| T (K) | Volume (Å³/atom) | B (GPa) | α volume (10⁻⁶/K) | The same to first order | Cp (J/(K mol of atoms)) |
| --- | --- | --- | --- | --- | --- |
| 0 | 20.6905 | 14.2 | 0.0 | 0.0 | 0.000 |
| 50 | 20.6929 | 14.1 | 10.2 | 7.1 | 4.036 |
| 75 | 20.7027 | 13.9 | 29.0 | 19.3 | 8.594 |
| 100 | 20.7235 | 13.5 | 50.1 | 31.9 | 12.626 |
| 125 | 20.7545 | 13.0 | 70.3 | 42.3 | 15.700 |
| 150 | 20.7960 | 12.4 | 89.8 | 50.0 | 17.962 |
| 200 | 20.9110 | 11.1 | 131.0 | 60.0 | 20.957 |
| 250 | 21.0749 | 9.6 | 184.9 | 65.7 | 23.010 |
| 300 | 21.3130 | 7.8 | 273.1 | 69.0 | 25.120 |
| 350 | 21.6925 | 5.8 | 463.3 | 71.2 | 29.116 |

By 400 K the least free energy has left the volumes in the fit, and no value is given.

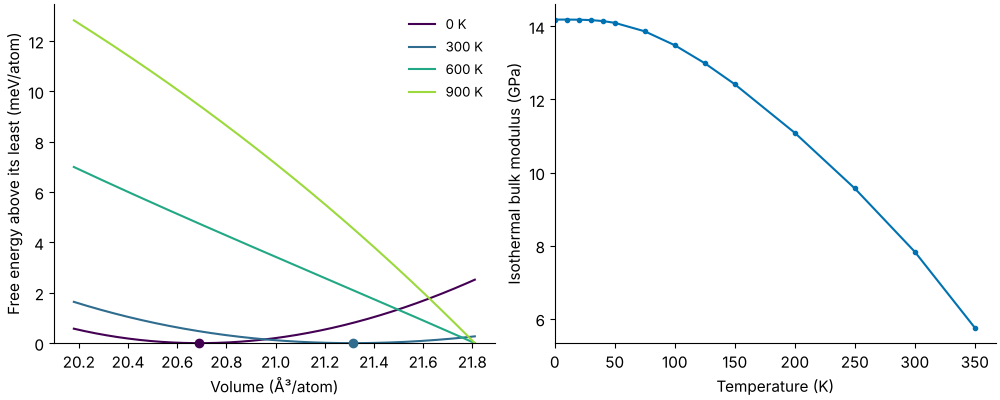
The fitted quasi-harmonic free energy of F3 against volume, each curve measured from its own lowest value, with a dot on each minimum that lies inside the range (left). The bulk modulus is the curvature at the minimum (right).

#### Error bars

The first-order calculation was repeated with a supercell of 1794 atoms, a mesh of 18×8×2 and strains of ±1.0%. Its lowest mode is 0.28 THz. At 300 K the two runs give the following.

| Run | α along a (10⁻⁶/K) | along b | along c | α volume | γ = αBV/Cv | Static B (GPa) | Cp (J/(K mol of atoms)) | Entropy (J/(K mol of atoms)) |
| --- | --- | --- | --- | --- | --- | --- | --- | --- |
| Main | 11.65 | 12.92 | 44.41 | 69.04 | 0.67 | 17.94 | 23.01 | 27.41 |
| Repeated | 12.04 | 13.24 | 40.97 | 66.28 | 0.64 | 17.94 | 22.98 | 27.41 |

The fit over volume was repeated without an outer volume.

| Fit | B (GPa) | α volume (10⁻⁶/K) |
| --- | --- | --- |
| All volumes | 7.83 | 273.06 |
| Without the smallest | 6.24 | 350.97 |
| Without the largest | 9.76 | 196.08 |

| Value | Source | Arithmetic | Change |
| --- | --- | --- | --- |
| Volume expansion, first order (10⁻⁶/K) | supercell, mesh and strain | 66.28 − 69.04 | −2.76 |
| Volume expansion, first order (10⁻⁶/K) | the two theories | 273.06 − 69.04 | 204.02 |
| Volume expansion, quasi-harmonic over volume (10⁻⁶/K) | the two theories | 69.04 − 273.06 | −204.02 |
| Volume expansion, quasi-harmonic over volume (10⁻⁶/K) | the fit's range | 350.97 − 273.06 | 77.91 |
| Grüneisen parameter, αBV/Cv | supercell, mesh and strain | 0.64 − 0.67 | −0.03 |
| Grüneisen parameter, αBV/Cv | the two theories | 204.02 × 0.0097, which is BV/Cv in 10⁶ K | 1.98 |
| Cp (J/(K mol of atoms)) | supercell, mesh and strain | 22.98 − 23.01 | −0.03 |
| Cp (J/(K mol of atoms)) | the expansion's bar | 2 × 204.04/69.04 × 0.32, which is Cp − Cv | 1.89 |
| Vibrational entropy (J/(K mol of atoms)) | supercell, mesh and strain | 27.41 − 27.41 | 0.00 |
| Static bulk modulus (GPa) | supercell, mesh and strain | 17.94 − 17.94 | 0.00 |
| Bulk modulus, quasi-harmonic over volume (GPa) | the fit's range | 9.76 − 7.83 | 1.93 |

A value's bar is the root of the sum of the squares of its changes, and at least one in the last place that is printed.

### The polymorph's values

| At 300 K | Value | Error bar | The bar covers |
| --- | --- | --- | --- |
| Volume expansion, first order (10⁻⁶/K) | 69.0 | ±204.0 | supercell, mesh and strain; the two theories |
| Volume expansion, quasi-harmonic over volume (10⁻⁶/K) | 273.1 | ±218.4 | the two theories; the fit's range |
| Grüneisen parameter, αBV/Cv | 0.67 | ±1.98 | supercell, mesh and strain; the two theories |
| Cp (J/(K mol of atoms)) | 23.01 | ±1.89 | supercell, mesh and strain; the expansion's bar |
| Vibrational entropy (J/(K mol of atoms)) | 27.41 | ±0.01 | supercell, mesh and strain |
| Static bulk modulus (GPa) | 17.9 | ±0.1 | supercell, mesh and strain |
| Bulk modulus, quasi-harmonic over volume (GPa) | 7.8 | ±1.9 | the fit's range |
| Cp (J/(g K)) | 1.434 | ±0.118 | supercell, mesh and strain; the expansion's bar |
| Debye temperature of the hot limit, from the mean square frequency (K) | 419 | not calculated | nothing |

The linear expansion of F3 at 300 K, to first order and in 10⁻⁶/K, is:

| Run | Along a | Along b | Along c | Least principal value | Middle | Greatest |
| --- | --- | --- | --- | --- | --- | --- |
| Main | 11.6 | 12.9 | 44.4 | 11.5 | 12.9 | 44.6 |
| Repeated with other settings | 12.0 | 13.2 | 41.0 | 11.9 | 13.2 | 41.1 |

As a test, six supercells were drawn from the harmonic phonons' own distribution of displacements, with zero-point motion. This is the rms force that the harmonic constants miss in them, as a share of the whole, at the first of 100, 300 and 600 K where it passes 40%. The test's supercell is smaller than the phonons', and has harmonic constants of its own. A large share need not shift an element's mean frequency much.

| T (K) | All atoms of F3 | Li | Ti | Zr |
| --- | --- | --- | --- | --- |
| 600 | 40% | 45% | 28% | 29% |

No bar covers anharmonicity beyond the quasi-harmonic level or the functional's error. Even at 100 K the two routes give 31.9 and 50.1 × 10⁻⁶/K for F3, so their difference may be partly numerical. For these phonons DFT's structure of F3 was relaxed afresh in the learned potential, which changed it by −1.8% in volume and up to 0.78 Å in an atom's place. The phonons are those of the result, which can differ from the search's structure too. In F3 40% of the rms force at 600 K isn't harmonic, so its values at that temperature and above are rough. Values above room temperature assume that the phase survives. The electrons' heat capacity is left out.

## Thermal conductivity of the lattice of polymorph F3

The phonons here are calculated in the learned interatomic potential that was used for the structure search.

Phonons carry heat in two ways. Each mode travels as a particle until it is scattered, which gives κ = Σ c·v·v·τ/V from its heat capacity c, group velocity v and lifetime τ. Where branches lie closer together than their widths, heat also passes between them like a wave. That second part, the coherence, comes from the terms of the Green–Kubo formula that join two different branches at one wave vector, each weighted by a Lorentzian of their difference in frequency with the sum of their widths. It is negligible in simple crystals, but its share grows with temperature, and it can dominate in large or soft cells. Both need the modes' widths, and so the cubic part of the energy.

Polymorph F3's values are those of ordering F3-1 (P1, 46 atoms) alone. It stands for 97% of the weight at 300 K, which is its own and that of any other orderings that weren't calculated and are assigned to it. It is periodic, so disorder among the sites isn't included.

### Polymorph F3

The structure (46 atoms in the primitive cell) is at rest in the potential, and its harmonic constants come from a supercell of 3266 atoms.

#### How anharmonic it is

Six supercells were drawn at each temperature from the harmonic phonons' own distribution of displacements, with zero-point motion and without modes under 0.3 THz. The measure is the rms of the force that the harmonic constants miss, over the rms of the whole force. The test's supercell is smaller than the phonons', and has harmonic constants of its own. Perturbation theory is taken here to be rough where that passes 0.4.

| T (K) | All atoms | Li | Ti | Zr |
| --- | --- | --- | --- | --- |
| 100 | 0.196 | 0.222 | 0.134 | 0.126 |
| 300 | 0.284 | 0.320 | 0.235 | 0.205 |
| 600 | 0.401 | 0.449 | 0.279 | 0.288 |

#### Third-order force constants

Each atom of the primitive cell was moved by ±0.03 Å along each axis, together with each atom within 5.71 Å of it, in a supercell of 460 atoms. That took 64,800 supercells. From the force F on a third atom, Φ = −[F(+,+) − F(+,−) − F(−,+) + F(−,−)]/(4h²), where h is the step. The constants were kept for the 33,664 ordered sets of three atoms, the first in the primitive cell, that all lie within that range of one another. They should not depend on the order of the three, and averaging over the orders changed them by 8.08%. They should also sum to zero over any one atom, since moving the whole crystal costs nothing. The cut-off breaks that rule slightly, and restoring it changed them by 5.72%.

#### Widths

A mode decays into two others, or merges with one, at a rate given by the golden rule, and its width is that rate over 2π. The sum runs over a mesh of 150 wave vectors, of which 76 are distinct, with tetrahedra for the conservation of energy. Natural isotopes add a width that doesn't depend on temperature. Widths here are full widths in THz, and a lifetime is τ = 1/(2π × width). These are the optical modes at Γ. The rule fails for a mode that is wider than its frequency, and overstates the isotopes' width in a flat branch.

| Mode | THz | Width at 100 K | 300 K | 600 K | From isotopes | Lifetime at 300 K (ps) |
| --- | --- | --- | --- | --- | --- | --- |
| 4 | 0.32 | 0.0069 | 0.0276 | 0.0570 | 0.0000 | 5.77 |
| 5 | 0.50 | 0.0038 | 0.0152 | 0.0316 | 0.0000 | 10.5 |
| 6 | 0.54 | 0.0104 | 0.0421 | 0.0871 | 0.0000 | 3.78 |
| 7 | 0.73 | 0.0445 | 0.1817 | 0.3762 | 0.0000 | 0.876 |
| 8 | 0.77 | 0.0047 | 0.0197 | 0.0409 | 0.0000 | 8.08 |
| 9 | 0.79 | 0.0433 | 0.1787 | 0.3701 | 0.0000 | 0.891 |
| 10 | 0.82 | 0.0224 | 0.0917 | 0.1899 | 0.0000 | 1.74 |
| 11 | 1.04 | 0.0391 | 0.1651 | 0.3430 | 0.0000 | 0.964 |
| 12 | 1.26 | 0.0063 | 0.0289 | 0.0607 | 0.0000 | 5.50 |
| 13 | 1.28 | 0.0082 | 0.0363 | 0.0761 | 0.0000 | 4.38 |
| 14 | 1.42 | 0.0286 | 0.1192 | 0.2475 | 0.0001 | 1.33 |
| 15 | 1.53 | 0.0542 | 0.2355 | 0.4908 | 0.0001 | 0.676 |
| 16 | 1.59 | 0.0155 | 0.0668 | 0.1395 | 0.0001 | 2.38 |
| 17 | 1.63 | 0.0295 | 0.1299 | 0.2711 | 0.0001 | 1.22 |
| 18 | 1.98 | 0.0111 | 0.0511 | 0.1075 | 0.0002 | 3.10 |
| 19 | 2.00 | 0.0163 | 0.0684 | 0.1422 | 0.0002 | 2.32 |
| 20 | 2.06 | 0.0275 | 0.1159 | 0.2417 | 0.0002 | 1.37 |
| 21 | 2.14 | 0.0405 | 0.1879 | 0.3947 | 0.0003 | 0.846 |
| 22 | 2.49 | 0.0200 | 0.0844 | 0.1760 | 0.0005 | 1.87 |
| 23 | 2.52 | 0.0410 | 0.1626 | 0.3371 | 0.0005 | 0.976 |
| 24 | 2.56 | 0.0676 | 0.3129 | 0.6573 | 0.0007 | 0.508 |
| 25 | 2.69 | 0.0435 | 0.2048 | 0.4308 | 0.0006 | 0.775 |
| 26 | 2.79 | 0.0411 | 0.1652 | 0.3427 | 0.0007 | 0.959 |
| 27 | 2.80 | 0.0288 | 0.1148 | 0.2376 | 0.0007 | 1.38 |
| 28 | 2.87 | 0.0313 | 0.1220 | 0.2515 | 0.0013 | 1.29 |
| 29 | 2.93 | 0.0304 | 0.1355 | 0.2835 | 0.0008 | 1.17 |
| 30 | 3.20 | 0.0437 | 0.1816 | 0.3779 | 0.0012 | 0.871 |
| 31 | 3.24 | 0.0343 | 0.1372 | 0.2845 | 0.0014 | 1.15 |
| 32 | 3.29 | 0.0530 | 0.2520 | 0.5308 | 0.0015 | 0.628 |
| 33 | 3.32 | 0.0136 | 0.0544 | 0.1125 | 0.0046 | 2.70 |
| 34 | 3.42 | 0.0776 | 0.3432 | 0.7179 | 0.0019 | 0.461 |
| 35 | 3.43 | 0.0631 | 0.2507 | 0.5194 | 0.0016 | 0.631 |
| 36 | 3.57 | 0.1025 | 0.4247 | 0.8823 | 0.0023 | 0.373 |
| 37 | 3.59 | 0.0370 | 0.1489 | 0.3083 | 0.0022 | 1.05 |
| 38 | 3.72 | 0.0644 | 0.2916 | 0.6113 | 0.0026 | 0.541 |
| 39 | 3.76 | 0.0764 | 0.3306 | 0.6900 | 0.0028 | 0.477 |
| 40 | 3.80 | 0.0676 | 0.2764 | 0.5741 | 0.0027 | 0.570 |
| 41 | 3.86 | 0.0688 | 0.3100 | 0.6495 | 0.0031 | 0.508 |
| 42 | 3.93 | 0.0743 | 0.3327 | 0.6968 | 0.0035 | 0.473 |
| 43 | 3.97 | 0.0450 | 0.1903 | 0.3967 | 0.0039 | 0.819 |
| 44 | 3.99 | 0.0551 | 0.2357 | 0.4916 | 0.0042 | 0.663 |
| 45 | 4.08 | 0.0729 | 0.3183 | 0.6651 | 0.0045 | 0.493 |
| 46 | 4.09 | 0.0761 | 0.3304 | 0.6898 | 0.0044 | 0.475 |
| 47 | 4.24 | 0.0885 | 0.3591 | 0.7446 | 0.0061 | 0.436 |
| 48 | 4.26 | 0.0692 | 0.3046 | 0.6367 | 0.0049 | 0.514 |
| 49 | 4.27 | 0.0541 | 0.2188 | 0.4535 | 0.0039 | 0.715 |
| 50 | 4.33 | 0.0625 | 0.2625 | 0.5462 | 0.0039 | 0.597 |
| 51 | 4.35 | 0.0563 | 0.2456 | 0.5130 | 0.0040 | 0.637 |
| 52 | 4.38 | 0.0764 | 0.3296 | 0.6878 | 0.0055 | 0.475 |
| 53 | 4.42 | 0.0804 | 0.3295 | 0.6846 | 0.0059 | 0.475 |
| 54 | 4.54 | 0.0758 | 0.2996 | 0.6200 | 0.0069 | 0.519 |
| 55 | 4.59 | 0.0764 | 0.3275 | 0.6830 | 0.0067 | 0.476 |
| 56 | 4.60 | 0.0662 | 0.2558 | 0.5284 | 0.0071 | 0.605 |
| 57 | 4.70 | 0.0729 | 0.2903 | 0.6014 | 0.0082 | 0.533 |
| 58 | 4.72 | 0.0713 | 0.3061 | 0.6384 | 0.0072 | 0.508 |
| 59 | 4.75 | 0.0415 | 0.1454 | 0.2969 | 0.0039 | 1.07 |
| 60 | 4.76 | 0.0706 | 0.2698 | 0.5558 | 0.0051 | 0.579 |
| 61 | 4.80 | 0.0799 | 0.3362 | 0.6998 | 0.0068 | 0.464 |
| 62 | 4.84 | 0.0656 | 0.2685 | 0.5577 | 0.0088 | 0.574 |
| 63 | 4.86 | 0.1062 | 0.3947 | 0.8111 | 0.0092 | 0.394 |
| 64 | 4.96 | 0.0679 | 0.2709 | 0.5608 | 0.0061 | 0.575 |
| 65 | 4.99 | 0.0883 | 0.3546 | 0.7345 | 0.0081 | 0.439 |
| 66 | 4.99 | 0.1016 | 0.3855 | 0.7943 | 0.0088 | 0.404 |
| 67 | 5.09 | 0.0826 | 0.3389 | 0.7035 | 0.0074 | 0.460 |
| 68 | 5.16 | 0.0751 | 0.2809 | 0.5780 | 0.0125 | 0.542 |
| 69 | 5.20 | 0.0743 | 0.3106 | 0.6458 | 0.0079 | 0.500 |
| 70 | 5.21 | 0.0670 | 0.2627 | 0.5429 | 0.0103 | 0.583 |
| 71 | 5.26 | 0.0849 | 0.2899 | 0.5906 | 0.0101 | 0.530 |
| 72 | 5.31 | 0.0755 | 0.3134 | 0.6510 | 0.0078 | 0.496 |
| 73 | 5.34 | 0.0792 | 0.2879 | 0.5904 | 0.0092 | 0.536 |
| 74 | 5.39 | 0.0707 | 0.2957 | 0.6150 | 0.0080 | 0.524 |
| 75 | 5.43 | 0.0892 | 0.3459 | 0.7136 | 0.0081 | 0.450 |
| 76 | 5.44 | 0.0420 | 0.1252 | 0.2509 | 0.0051 | 1.22 |
| 77 | 5.47 | 0.0593 | 0.2347 | 0.4854 | 0.0115 | 0.646 |
| 78 | 5.51 | 0.0832 | 0.3192 | 0.6583 | 0.0086 | 0.486 |
| 79 | 5.57 | 0.0745 | 0.2940 | 0.6079 | 0.0087 | 0.526 |
| 80 | 5.59 | 0.0744 | 0.2667 | 0.5462 | 0.0095 | 0.576 |
| 81 | 5.67 | 0.0590 | 0.2431 | 0.5046 | 0.0083 | 0.633 |
| 82 | 5.69 | 0.0678 | 0.2752 | 0.5706 | 0.0087 | 0.561 |
| 83 | 5.71 | 0.0700 | 0.2438 | 0.4978 | 0.0099 | 0.627 |
| 84 | 5.75 | 0.0665 | 0.2678 | 0.5547 | 0.0087 | 0.576 |
| 85 | 5.77 | 0.0718 | 0.2864 | 0.5926 | 0.0089 | 0.539 |
| 86 | 5.85 | 0.0502 | 0.2027 | 0.4200 | 0.0093 | 0.751 |
| 87 | 5.86 | 0.0877 | 0.2769 | 0.5591 | 0.0106 | 0.554 |
| 88 | 5.88 | 0.0608 | 0.2045 | 0.4159 | 0.0100 | 0.742 |
| 89 | 5.89 | 0.0531 | 0.2140 | 0.4434 | 0.0096 | 0.712 |
| 90 | 5.97 | 0.0638 | 0.2165 | 0.4408 | 0.0100 | 0.703 |
| 91 | 6.14 | 0.0815 | 0.2485 | 0.4996 | 0.0107 | 0.614 |
| 92 | 6.21 | 0.0723 | 0.2650 | 0.5437 | 0.0115 | 0.575 |
| 93 | 6.22 | 0.0456 | 0.1225 | 0.2424 | 0.0078 | 1.22 |
| 94 | 6.33 | 0.0870 | 0.2669 | 0.5370 | 0.0102 | 0.574 |
| 95 | 6.34 | 0.0712 | 0.2078 | 0.4155 | 0.0119 | 0.724 |
| 96 | 6.51 | 0.0799 | 0.2144 | 0.4242 | 0.0087 | 0.713 |
| 97 | 6.53 | 0.0760 | 0.2182 | 0.4356 | 0.0116 | 0.693 |
| 98 | 6.65 | 0.0947 | 0.2722 | 0.5434 | 0.0127 | 0.559 |
| 99 | 6.68 | 0.0794 | 0.2064 | 0.4066 | 0.0187 | 0.707 |
| 100 | 6.79 | 0.0694 | 0.1924 | 0.3823 | 0.0148 | 0.768 |
| 101 | 6.93 | 0.0877 | 0.2450 | 0.4873 | 0.0150 | 0.612 |
| 102 | 7.08 | 0.0869 | 0.2368 | 0.4696 | 0.0157 | 0.630 |
| 103 | 7.21 | 0.0871 | 0.2304 | 0.4551 | 0.0166 | 0.645 |
| 104 | 7.31 | 0.0937 | 0.2474 | 0.4887 | 0.0171 | 0.602 |
| 105 | 7.43 | 0.0908 | 0.2375 | 0.4683 | 0.0172 | 0.625 |
| 106 | 7.53 | 0.1090 | 0.2794 | 0.5497 | 0.0191 | 0.533 |
| 107 | 7.56 | 0.1005 | 0.2568 | 0.5050 | 0.0191 | 0.577 |
| 108 | 7.91 | 0.1039 | 0.2579 | 0.5052 | 0.0176 | 0.578 |
| 109 | 8.21 | 0.1332 | 0.3255 | 0.6362 | 0.0346 | 0.442 |
| 110 | 8.34 | 0.1575 | 0.3829 | 0.7480 | 0.1770 | 0.284 |
| 111 | 8.42 | 0.1316 | 0.3187 | 0.6220 | 0.0329 | 0.453 |
| 112 | 8.63 | 0.1629 | 0.3887 | 0.7573 | 0.0350 | 0.376 |
| 113 | 8.75 | 0.1555 | 0.3688 | 0.7179 | 0.0398 | 0.389 |
| 114 | 8.84 | 0.1837 | 0.4330 | 0.8421 | 0.0347 | 0.340 |
| 115 | 8.89 | 0.1664 | 0.3907 | 0.7595 | 0.0448 | 0.365 |
| 116 | 8.93 | 0.1631 | 0.3831 | 0.7446 | 0.0437 | 0.373 |
| 117 | 9.01 | 0.1699 | 0.3976 | 0.7724 | 0.0488 | 0.357 |
| 118 | 9.04 | 0.1624 | 0.3801 | 0.7385 | 0.0476 | 0.372 |
| 119 | 9.12 | 0.1807 | 0.4215 | 0.8184 | 0.0485 | 0.339 |
| 120 | 9.15 | 0.1631 | 0.3802 | 0.7382 | 0.0490 | 0.371 |
| 121 | 9.19 | 0.1540 | 0.3585 | 0.6960 | 0.0471 | 0.392 |
| 122 | 9.25 | 0.1875 | 0.4350 | 0.8440 | 0.0614 | 0.321 |
| 123 | 9.33 | 0.1554 | 0.3600 | 0.6983 | 0.0469 | 0.391 |
| 124 | 9.34 | 0.1487 | 0.3448 | 0.6689 | 0.0481 | 0.405 |
| 125 | 9.40 | 0.1565 | 0.3610 | 0.6999 | 0.0344 | 0.402 |
| 126 | 9.43 | 0.1717 | 0.3962 | 0.7681 | 0.0532 | 0.354 |
| 127 | 9.46 | 0.1408 | 0.3248 | 0.6297 | 0.0459 | 0.429 |
| 128 | 9.53 | 0.1679 | 0.3861 | 0.7480 | 0.0498 | 0.365 |
| 129 | 9.56 | 0.1522 | 0.3501 | 0.6784 | 0.0487 | 0.399 |
| 130 | 9.58 | 0.1657 | 0.3807 | 0.7374 | 0.0562 | 0.364 |
| 131 | 9.64 | 0.1810 | 0.4142 | 0.8019 | 0.0530 | 0.341 |
| 132 | 9.68 | 0.1806 | 0.4130 | 0.7994 | 0.0352 | 0.355 |
| 133 | 9.76 | 0.2058 | 0.4689 | 0.9073 | 0.0270 | 0.321 |
| 134 | 9.81 | 0.1899 | 0.4312 | 0.8339 | 0.0262 | 0.348 |
| 135 | 9.82 | 0.2127 | 0.4827 | 0.9334 | 0.0186 | 0.317 |
| 136 | 9.88 | 0.2000 | 0.4522 | 0.8739 | 0.0353 | 0.326 |
| 137 | 10.14 | 0.2409 | 0.5402 | 1.0426 | 0.0047 | 0.292 |
| 138 | 10.23 | 0.2007 | 0.4506 | 0.8696 | 0.0669 | 0.308 |

Over the whole mesh at 300 K, with the branches numbered by frequency and the means weighted by heat capacity:

| Branch | Mean THz | Heat capacity (kJ/(m³ K)) | Mean speed (km/s) | Mean width (THz) | Particle conductivity (mW/(m K)) |
| --- | --- | --- | --- | --- | --- |
| 1 | 1.93 | 14.3 | 1.578 | 0.0703 | 53.5 |
| 2 | 2.10 | 14.5 | 1.509 | 0.0718 | 67.0 |
| 3 | 2.35 | 14.4 | 1.433 | 0.0903 | 27.8 |
| 4 | 2.47 | 14.5 | 1.462 | 0.1116 | 22.9 |
| 5 | 2.69 | 14.5 | 1.601 | 0.1409 | 23.3 |
| 6 | 2.84 | 14.5 | 1.737 | 0.1500 | 21.7 |
| 7 | 2.99 | 14.4 | 2.049 | 0.2215 | 31.4 |
| 8 | 3.06 | 14.4 | 1.771 | 0.2252 | 20.3 |
| 9 | 3.13 | 14.4 | 2.025 | 0.2075 | 30.8 |
| 10 | 3.19 | 14.4 | 1.857 | 0.2225 | 20.8 |
| 11 | 3.26 | 14.4 | 2.029 | 0.2191 | 22.0 |
| 12 | 3.34 | 14.4 | 1.917 | 0.2259 | 17.6 |
| 13 | 3.42 | 14.3 | 2.265 | 0.2311 | 27.2 |
| 14 | 3.48 | 14.3 | 1.998 | 0.2417 | 20.0 |
| 15 | 3.56 | 14.3 | 1.957 | 0.2366 | 20.6 |
| 16 | 3.62 | 14.3 | 1.712 | 0.2144 | 16.9 |
| 17 | 3.68 | 14.3 | 1.979 | 0.2199 | 19.8 |
| 18 | 3.75 | 14.3 | 2.049 | 0.2018 | 27.2 |
| 19 | 3.81 | 14.3 | 1.849 | 0.2216 | 15.8 |
| 20 | 3.85 | 14.2 | 1.789 | 0.2280 | 16.3 |
| 21 | 3.93 | 14.2 | 1.685 | 0.2331 | 12.8 |
| 22 | 3.99 | 14.2 | 1.578 | 0.2320 | 11.0 |
| 23 | 4.05 | 14.2 | 1.640 | 0.2362 | 12.4 |
| 24 | 4.11 | 14.2 | 1.576 | 0.2335 | 13.7 |
| 25 | 4.17 | 14.2 | 1.591 | 0.2385 | 12.8 |
| 26 | 4.24 | 14.2 | 1.419 | 0.2509 | 8.8 |
| 27 | 4.28 | 14.1 | 1.620 | 0.2335 | 12.9 |
| 28 | 4.33 | 14.1 | 1.611 | 0.2400 | 11.0 |
| 29 | 4.39 | 14.1 | 1.601 | 0.2415 | 10.4 |
| 30 | 4.43 | 14.1 | 1.669 | 0.2307 | 11.5 |
| 31 | 4.48 | 14.1 | 1.519 | 0.2418 | 9.1 |
| 32 | 4.53 | 14.1 | 1.609 | 0.2489 | 9.8 |
| 33 | 4.58 | 14.1 | 1.514 | 0.2427 | 8.4 |
| 34 | 4.64 | 14.1 | 1.504 | 0.2495 | 8.7 |
| 35 | 4.69 | 14.0 | 1.493 | 0.2392 | 8.5 |
| 36 | 4.74 | 14.0 | 1.466 | 0.2557 | 8.0 |
| 37 | 4.78 | 14.0 | 1.664 | 0.2548 | 10.5 |
| 38 | 4.83 | 14.0 | 1.536 | 0.2435 | 9.1 |
| 39 | 4.87 | 14.0 | 1.490 | 0.2491 | 8.2 |
| 40 | 4.92 | 14.0 | 1.609 | 0.2498 | 10.1 |
| 41 | 4.97 | 14.0 | 1.474 | 0.2477 | 7.7 |
| 42 | 5.02 | 13.9 | 1.515 | 0.2563 | 8.9 |
| 43 | 5.07 | 13.9 | 1.607 | 0.2521 | 9.3 |
| 44 | 5.12 | 13.9 | 1.684 | 0.2541 | 11.4 |
| 45 | 5.16 | 13.9 | 1.753 | 0.2577 | 10.8 |
| 46 | 5.21 | 13.9 | 1.426 | 0.2398 | 9.5 |
| 47 | 5.26 | 13.9 | 1.590 | 0.2375 | 11.3 |
| 48 | 5.31 | 13.9 | 1.351 | 0.2467 | 8.2 |
| 49 | 5.37 | 13.8 | 1.709 | 0.2428 | 12.6 |
| 50 | 5.42 | 13.8 | 1.553 | 0.2359 | 10.0 |
| 51 | 5.47 | 13.8 | 1.524 | 0.2379 | 9.4 |
| 52 | 5.51 | 13.8 | 1.643 | 0.2454 | 11.3 |
| 53 | 5.57 | 13.8 | 1.644 | 0.2503 | 10.4 |
| 54 | 5.64 | 13.7 | 1.782 | 0.2496 | 11.8 |
| 55 | 5.68 | 13.7 | 1.597 | 0.2511 | 9.7 |
| 56 | 5.73 | 13.7 | 1.423 | 0.2396 | 8.4 |
| 57 | 5.78 | 13.7 | 1.385 | 0.2458 | 8.5 |
| 58 | 5.83 | 13.7 | 1.568 | 0.2443 | 9.4 |
| 59 | 5.89 | 13.7 | 1.367 | 0.2527 | 7.1 |
| 60 | 5.94 | 13.6 | 1.294 | 0.2491 | 6.6 |
| 61 | 5.99 | 13.6 | 1.493 | 0.2566 | 8.5 |
| 62 | 6.04 | 13.6 | 1.452 | 0.2489 | 10.0 |
| 63 | 6.09 | 13.6 | 1.429 | 0.2418 | 9.1 |
| 64 | 6.14 | 13.6 | 1.429 | 0.2369 | 9.3 |
| 65 | 6.19 | 13.6 | 1.544 | 0.2449 | 10.3 |
| 66 | 6.24 | 13.5 | 1.546 | 0.2382 | 9.2 |
| 67 | 6.28 | 13.5 | 1.681 | 0.2379 | 11.9 |
| 68 | 6.33 | 13.5 | 1.562 | 0.2436 | 9.3 |
| 69 | 6.39 | 13.5 | 1.509 | 0.2464 | 9.8 |
| 70 | 6.44 | 13.5 | 1.373 | 0.2475 | 8.0 |
| 71 | 6.49 | 13.5 | 1.367 | 0.2459 | 7.8 |
| 72 | 6.54 | 13.4 | 1.310 | 0.2479 | 7.5 |
| 73 | 6.60 | 13.4 | 1.384 | 0.2507 | 7.8 |
| 74 | 6.65 | 13.4 | 1.311 | 0.2620 | 7.1 |
| 75 | 6.70 | 13.4 | 1.369 | 0.2676 | 7.1 |
| 76 | 6.76 | 13.4 | 1.289 | 0.2681 | 6.9 |
| 77 | 6.82 | 13.3 | 1.323 | 0.2687 | 7.0 |
| 78 | 6.87 | 13.3 | 1.391 | 0.2858 | 7.1 |
| 79 | 6.92 | 13.3 | 1.474 | 0.2735 | 8.5 |
| 80 | 6.98 | 13.3 | 1.337 | 0.2717 | 5.9 |
| 81 | 7.03 | 13.3 | 1.337 | 0.2720 | 6.5 |
| 82 | 7.08 | 13.2 | 1.367 | 0.2737 | 5.9 |
| 83 | 7.13 | 13.2 | 1.404 | 0.2818 | 7.2 |
| 84 | 7.18 | 13.2 | 1.451 | 0.2853 | 6.5 |
| 85 | 7.23 | 13.2 | 1.327 | 0.2878 | 5.9 |
| 86 | 7.28 | 13.2 | 1.470 | 0.3001 | 6.8 |
| 87 | 7.33 | 13.1 | 1.325 | 0.2941 | 6.0 |
| 88 | 7.39 | 13.1 | 1.159 | 0.2858 | 5.1 |
| 89 | 7.44 | 13.1 | 1.268 | 0.3019 | 5.1 |
| 90 | 7.49 | 13.1 | 1.243 | 0.3081 | 5.2 |
| 91 | 7.53 | 13.1 | 1.280 | 0.3033 | 5.7 |
| 92 | 7.58 | 13.0 | 1.112 | 0.3091 | 4.3 |
| 93 | 7.63 | 13.0 | 1.207 | 0.3117 | 4.8 |
| 94 | 7.66 | 13.0 | 1.194 | 0.3050 | 4.5 |
| 95 | 7.70 | 13.0 | 1.208 | 0.3091 | 4.4 |
| 96 | 7.75 | 13.0 | 1.472 | 0.3183 | 6.4 |
| 97 | 7.80 | 12.9 | 1.344 | 0.3240 | 5.4 |
| 98 | 7.85 | 12.9 | 1.369 | 0.3409 | 5.2 |
| 99 | 7.90 | 12.9 | 1.430 | 0.3377 | 5.6 |
| 100 | 7.95 | 12.9 | 1.325 | 0.3470 | 5.1 |
| 101 | 8.01 | 12.9 | 1.345 | 0.3553 | 5.3 |
| 102 | 8.08 | 12.8 | 1.176 | 0.3736 | 3.6 |
| 103 | 8.13 | 12.8 | 1.222 | 0.3791 | 4.0 |
| 104 | 8.20 | 12.8 | 1.073 | 0.3939 | 3.0 |
| 105 | 8.26 | 12.7 | 0.978 | 0.3992 | 2.5 |
| 106 | 8.32 | 12.7 | 1.039 | 0.3929 | 2.6 |
| 107 | 8.38 | 12.7 | 1.030 | 0.4115 | 2.2 |
| 108 | 8.45 | 12.7 | 0.943 | 0.4201 | 2.1 |
| 109 | 8.53 | 12.6 | 0.849 | 0.4288 | 1.6 |
| 110 | 8.58 | 12.6 | 0.943 | 0.4443 | 1.8 |
| 111 | 8.64 | 12.6 | 0.844 | 0.4419 | 1.4 |
| 112 | 8.70 | 12.6 | 0.821 | 0.4403 | 1.5 |
| 113 | 8.76 | 12.5 | 0.897 | 0.4665 | 1.4 |
| 114 | 8.80 | 12.5 | 0.860 | 0.4623 | 1.3 |
| 115 | 8.85 | 12.5 | 0.861 | 0.4781 | 1.4 |
| 116 | 8.90 | 12.5 | 0.796 | 0.4835 | 1.1 |
| 117 | 8.95 | 12.4 | 0.842 | 0.4947 | 1.3 |
| 118 | 8.99 | 12.4 | 0.774 | 0.4892 | 1.0 |
| 119 | 9.04 | 12.4 | 0.701 | 0.5053 | 1.0 |
| 120 | 9.07 | 12.4 | 0.683 | 0.4989 | 0.8 |
| 121 | 9.11 | 12.4 | 0.818 | 0.5082 | 1.3 |
| 122 | 9.14 | 12.4 | 0.848 | 0.5028 | 1.2 |
| 123 | 9.18 | 12.3 | 0.792 | 0.5059 | 1.0 |
| 124 | 9.21 | 12.3 | 0.684 | 0.5141 | 0.9 |
| 125 | 9.26 | 12.3 | 0.717 | 0.5112 | 0.8 |
| 126 | 9.30 | 12.3 | 0.619 | 0.5230 | 0.6 |
| 127 | 9.34 | 12.3 | 0.670 | 0.5374 | 0.7 |
| 128 | 9.39 | 12.2 | 0.582 | 0.5548 | 0.5 |
| 129 | 9.42 | 12.2 | 0.621 | 0.5623 | 0.6 |
| 130 | 9.45 | 12.2 | 0.536 | 0.5614 | 0.4 |
| 131 | 9.49 | 12.2 | 0.560 | 0.5846 | 0.4 |
| 132 | 9.53 | 12.2 | 0.493 | 0.5734 | 0.3 |
| 133 | 9.58 | 12.2 | 0.510 | 0.5799 | 0.3 |
| 134 | 9.62 | 12.1 | 0.474 | 0.5770 | 0.3 |
| 135 | 9.66 | 12.1 | 0.484 | 0.5771 | 0.3 |
| 136 | 9.77 | 12.1 | 0.407 | 0.5340 | 0.2 |
| 137 | 9.94 | 12.0 | 0.482 | 0.6516 | 0.3 |
| 138 | 10.12 | 11.9 | 0.396 | 0.5861 | 0.2 |

The heat capacity comes to 1.85 MJ/(m³ K), and the last column to 1.25 W/(m K). The mean mode moves at 1.35 km/s and has a width of 0.31 THz, against a mean spacing between branches of 10.32/138 = 0.075 THz. Weighted by the particle conductivity, the median speed is 2.28 km/s, the median lifetime 0.74 ps and the median mean free path 1.9 nm.

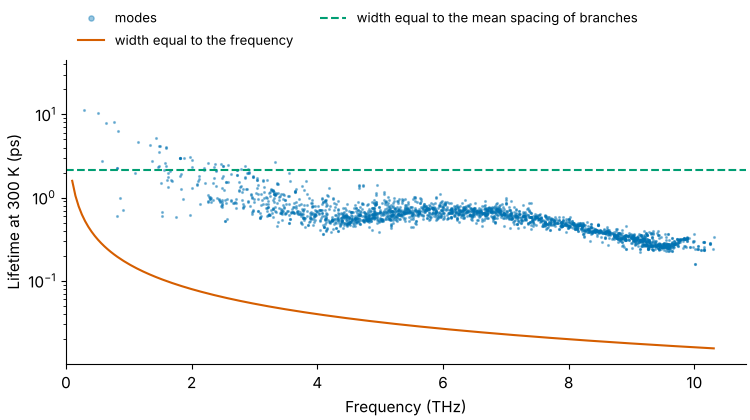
The lifetimes at 300 K of 2,500 modes of F3, picked at random from the mesh's distinct wave vectors. Modes below the dashed line overlap their neighbours, as do some above it where branches crowd. Below the solid line a mode would hardly oscillate, and none of those drawn lies there.

#### The conductivity

Conductivities are in W/(m K). x, y and z are the Cartesian axes in which the conventional cell's unit vectors are a = (−1.000, −0.003, 0.015), b = (0.262, −0.965, 0.003), c = (−0.013, 0.006, 1.000).

| T (K) | xx | yy | zz | yz | xz | xy | Mean as particles | Mean between branches | Mean in total | Width ÷ frequency, capped at 100%, mean by heat capacity |
| --- | --- | --- | --- | --- | --- | --- | --- | --- | --- | --- |
| 50 | 12.189 | 8.325 | 1.911 | −0.246 | −0.164 | −0.120 | 7.307 | 0.168 | 7.475 | 0.4% |
| 100 | 7.115 | 4.464 | 1.154 | −0.082 | −0.091 | −0.018 | 3.515 | 0.729 | 4.245 | 1.4% |
| 150 | 5.439 | 3.563 | 1.273 | −0.055 | −0.062 | −0.007 | 2.398 | 1.027 | 3.425 | 2.3% |
| 200 | 4.487 | 3.093 | 1.363 | −0.042 | −0.046 | −0.004 | 1.836 | 1.145 | 2.981 | 3.1% |
| 300 | 3.383 | 2.522 | 1.411 | −0.029 | −0.028 | −0.003 | 1.254 | 1.185 | 2.439 | 4.7% |
| 400 | 2.754 | 2.165 | 1.381 | −0.022 | −0.019 | −0.002 | 0.952 | 1.148 | 2.100 | 6.4% |
| 500 | 2.346 | 1.915 | 1.326 | −0.017 | −0.014 | −0.002 | 0.767 | 1.095 | 1.862 | 8.0% |
| 600 | 2.059 | 1.727 | 1.265 | −0.014 | −0.011 | −0.002 | 0.642 | 1.042 | 1.684 | 9.6% |
| 750 | 1.756 | 1.519 | 1.178 | −0.011 | −0.008 | −0.002 | 0.516 | 0.968 | 1.484 | 12.0% |
| 900 | 1.544 | 1.364 | 1.099 | −0.008 | −0.006 | −0.002 | 0.431 | 0.905 | 1.336 | 14.4% |

At 300 K the principal values are 1.41, 2.52 and 3.38, and the terms between branches give 49% of the mean. From 300 to 600 K the mean goes as T to the power −0.53, where particles with a classical heat capacity would give −1. The value at 50 K hangs on few modes, and is the least sure.

With the heat capacity C, the mean conductivity gives the diffusivity κ/C, which sets how fast a change of temperature spreads, and the effusivity √(κC), which sets how much heat a surface takes up.

| T (K) | κ (W/(m K)) | C (MJ/(m³ K)) | Diffusivity (mm²/s) | Effusivity (W √s/(m² K)) |
| --- | --- | --- | --- | --- |
| 100 | 4.24 | 1.01 | 4.20 | 2070 |
| 300 | 2.44 | 1.85 | 1.32 | 2120 |
| 600 | 1.68 | 1.98 | 0.849 | 1830 |

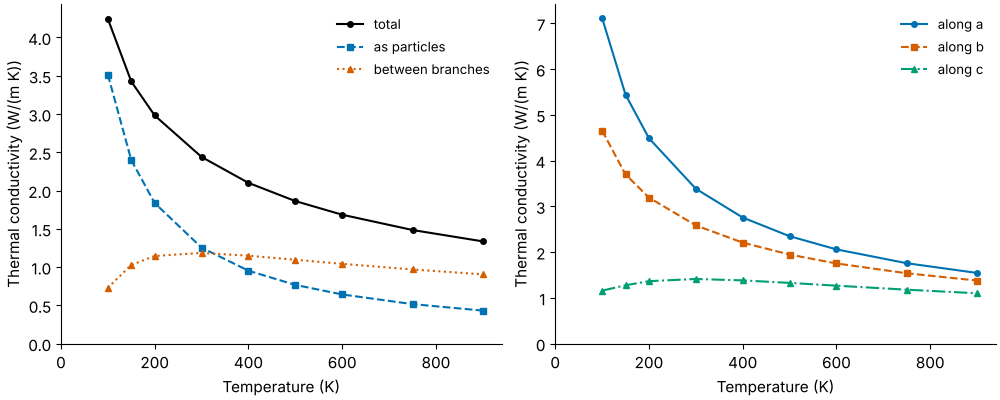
The lattice's thermal conductivity of F3, from the first run (on a mesh, with Lorentzian lines), as the mean over directions with its two parts (left), and in total along the conventional cell's axes (right).

#### Which phonons carry it

| Frequency (THz) | Particle conductivity at 300 K (mW/(m K)) |
| --- | --- |
| 0.00 to 0.52 | 23.3 |
| 0.52 to 1.03 | 35.4 |
| 1.03 to 1.55 | 72.9 |
| 1.55 to 2.06 | 79.7 |
| 2.06 to 2.58 | 124.5 |
| 2.58 to 3.09 | 93.5 |
| 3.09 to 3.61 | 100.9 |
| 3.61 to 4.12 | 86.4 |
| 4.12 to 4.64 | 85.7 |
| 4.64 to 5.15 | 83.5 |
| 5.15 to 5.67 | 112.0 |
| 5.67 to 6.19 | 86.7 |
| 6.19 to 6.70 | 95.5 |
| 6.70 to 7.22 | 61.6 |
| 7.22 to 7.73 | 47.1 |
| 7.73 to 8.25 | 27.2 |
| 8.25 to 8.76 | 18.4 |
| 8.76 to 9.28 | 13.4 |
| 9.28 to 9.79 | 5.8 |
| 9.79 to 10.31 | 0.6 |

| Mean free path up to (nm) | Share of the particle conductivity |
| --- | --- |
| 0.24 | 0.6% |
| 0.48 | 3.1% |
| 0.96 | 13.7% |
| 1.9 | 51.0% |
| 3.9 | 78.1% |
| 7.7 | 89.7% |
| 15 | 95.9% |
| 31 | 98.3% |
| 62 | 98.7% |
| 124 | 98.7% |

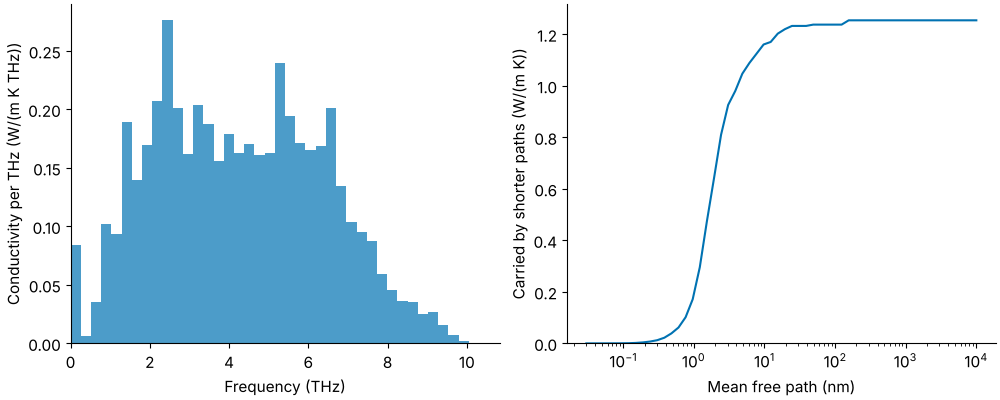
Which phonons of F3 carry the particle part of the conductivity at 300 K, by frequency (left) and accumulated over mean free path (right). Half of it comes from under 4.2 THz, and half from paths shorter than 1.9 nm.

Walls a distance L apart add a rate of about v/L to each mode. This is the mean conductivity with them, taking the terms between branches as unchanged, beside that of an isotopically pure crystal.

| T (K) | Large crystal | L = 10 nm | L = 30 nm | L = 100 nm | L = 1,000 nm | No isotopes |
| --- | --- | --- | --- | --- | --- | --- |
| 100 | 4.24 | 2.43 | 3.18 | 3.75 | 4.16 | 4.48 |
| 300 | 2.44 | 2.17 | 2.32 | 2.39 | 2.43 | 2.48 |
| 600 | 1.68 | 1.60 | 1.65 | 1.67 | 1.68 | 1.69 |

#### Convergence

At 300 K, as means over directions in W/(m K):

| Run | Wave vectors | Range of the constants (Å) | As particles | Between branches | Total |
| --- | --- | --- | --- | --- | --- |
| Main | 150 | 5.71 | 1.254 | 1.185 | 2.439 |
| Coarser mesh | 45 | 5.71 | 1.214 | 1.177 | 2.391 |
| Coarser mesh and shorter range | 45 | 4.71 | 1.173 | 1.165 | 2.338 |

The runs' differences give an error bar on the mean at 300 K. Where the finer mesh gives more, what a mesh misses is taken to go as its spacing.

| Source | Arithmetic | Change (W/(m K)) |
| --- | --- | --- |
| Mesh, carried on to an endless one | (2.439 − 2.391)/(∛(150/45) − 1) | 0.097 |
| Range of the constants | 2.338 − 2.391 | −0.053 |

The root of the sum of their squares is 0.111 W/(m K).

A finite mesh misses the longest sound waves, and relaxation times treat collisions that keep the crystal momentum as if they resisted the flow. Both tend to make the value too low, and leaving out four-phonon scattering and defects makes it too high.

### The polymorph's values

At 300 K the mean is 2.44 ± 0.11 W/(m K). That bar is the mean's alone, and covers the mesh and the range of the third-order constants, but those constants weren't tested against DFT for F3. It doesn't cover the harmonic supercell's size, four-phonon scattering, the shift of frequencies with temperature or defects, which may matter more.

At 300 K F3 conducts 3.38, 2.58 and 1.41 W/(m K) along its conventional axes a, b and c. Half of its particle part comes from mean free paths under 1.9 nm, and grains of 30 nm would bring the mean down to 2.32 W/(m K).

The formula for the coherence counts beating within one layer, chain or molecular unit as flow, even where no force joins that unit to the next. So it can overstate the conductivity across weak bonds, and with it the mean, which the bar doesn't cover. This is the lattice's part alone. If it is a metal, as in the DFT that relaxed it, the electrons carry heat too and scatter the phonons, and both are left out. For these phonons DFT's structure of F3 was relaxed afresh in the learned potential, which changed it by −1.8% in volume and up to 0.78 Å in an atom's place. The phonons are those of the result, which can differ from the search's structure too. In F3 40% of the rms force at 600 K isn't harmonic, so its values at that temperature and above are rough. The values are for a perfect crystal, and assume that the phase survives at each temperature.



Further known sources of error: the mesh of k-points or wave vectors.

## Inelastic neutron scattering of polymorph F3

The phonons here are calculated in the learned interatomic potential that was used for the structure search.

A neutron that creates a phonon loses that phonon's energy, so the scattering at each momentum transfer Q maps the spectrum. For one mode of angular frequency ω and eigenvector e, the strength is |Σ b·exp(−Q·U·Q/2)·(Q·e)/√m|²·(n + 1)·ħ/(2ω). Σ runs over the primitive cell's N atoms, b is the natural element's coherent scattering length in pymatgen's table, U the atom's mean square displacement, m its mass and n the mode's occupation. The dynamical matrix is taken at Q with the atoms' positions in its phases, so e already holds the phase factor through which the atoms interfere. S(Q, E) is the sum of the strengths in an energy bin, averaged over the directions of Q, and divided by N and by the bin's width. Modes under 0.1 THz are left out.

Polymorph F3's values are those of ordering F3-1 (P1, 46 atoms) alone. It stands for 97% of the weight at 300 K, which is its own and that of any other orderings that weren't calculated and are assigned to it. It is periodic, so disorder among the sites isn't included.

### Polymorph F3

The phonons are the learned potential's, from a supercell of 3266 atoms. In each of 40 shells of Q, 0.25 1/Å thick, 100 vectors were drawn at random. The table gives S(Q, E) in thousandths of fm² per meV and atom, averaged over ranges of Q in 1/Å. Empty rows are skipped. Below the optical modes the scattering comes from few of the vectors, and is the least sure. Warming fills the low modes, but its thermal factor also weakens every one-phonon line, so the warm spectrum can lie under the cold one at high energies.

| Energy (meV) | 20 K, Q 0 to 2 | 20 K, Q 2 to 4 | 20 K, Q 4 to 6 | 20 K, Q 6 to 8 | 20 K, Q 8 to 10 | 300 K, Q 2 to 10 |
| --- | --- | --- | --- | --- | --- | --- |
| 0.0 to 1.1 | 0.6 | 2.2 | 10.9 | 5.7 | 6.3 | 43.4 |
| 1.1 to 2.2 | 0.6 | 7.2 | 10.3 | 29.0 | 29.0 | 102.3 |
| 2.2 to 3.3 | 0.3 | 3.6 | 9.4 | 20.2 | 22.0 | 50.5 |
| 3.3 to 4.4 | 0.3 | 2.7 | 9.5 | 18.2 | 27.6 | 43.2 |
| 4.4 to 5.6 | 0.3 | 5.8 | 10.8 | 16.8 | 28.6 | 39.1 |
| 5.6 to 6.7 | 0.3 | 5.7 | 12.3 | 20.5 | 29.1 | 36.8 |
| 6.7 to 7.8 | 0.3 | 6.1 | 12.4 | 23.3 | 31.8 | 34.8 |
| 7.8 to 8.9 | 0.5 | 6.8 | 20.0 | 33.6 | 41.4 | 45.1 |
| 8.9 to 10.0 | 0.8 | 9.4 | 20.5 | 37.2 | 53.3 | 49.2 |
| 10.0 to 11.1 | 0.9 | 10.7 | 24.6 | 42.3 | 55.7 | 49.5 |
| 11.1 to 12.2 | 1.1 | 13.5 | 29.2 | 54.4 | 77.5 | 59.7 |
| 12.2 to 13.3 | 0.9 | 13.1 | 28.8 | 50.3 | 68.2 | 50.1 |
| 13.3 to 14.4 | 1.0 | 13.5 | 31.8 | 53.4 | 69.1 | 48.2 |
| 14.4 to 15.5 | 0.7 | 12.3 | 28.4 | 46.0 | 59.6 | 36.3 |
| 15.5 to 16.7 | 0.5 | 13.7 | 29.4 | 48.7 | 52.4 | 32.6 |
| 16.7 to 17.8 | 0.7 | 15.1 | 35.5 | 57.4 | 65.2 | 36.0 |
| 17.8 to 18.9 | 0.7 | 15.9 | 38.3 | 57.2 | 62.5 | 34.7 |
| 18.9 to 20.0 | 0.9 | 18.5 | 40.9 | 61.5 | 72.7 | 37.4 |
| 20.0 to 21.1 | 1.0 | 16.9 | 37.3 | 55.8 | 69.6 | 33.9 |
| 21.1 to 22.2 | 0.9 | 15.0 | 34.4 | 50.8 | 59.6 | 28.9 |
| 22.2 to 23.3 | 0.9 | 13.1 | 32.5 | 48.3 | 57.2 | 26.4 |
| 23.3 to 24.4 | 1.0 | 11.9 | 26.0 | 37.7 | 47.9 | 21.0 |
| 24.4 to 25.5 | 0.9 | 9.5 | 21.6 | 32.9 | 39.4 | 16.2 |
| 25.5 to 26.7 | 1.2 | 10.8 | 22.6 | 34.0 | 42.4 | 16.9 |
| 26.7 to 27.8 | 1.3 | 10.0 | 22.4 | 33.6 | 44.0 | 16.1 |
| 27.8 to 28.9 | 1.6 | 9.5 | 25.7 | 36.4 | 45.0 | 17.3 |
| 28.9 to 30.0 | 1.5 | 8.4 | 21.1 | 29.0 | 34.3 | 11.5 |
| 30.0 to 31.1 | 1.8 | 8.5 | 21.1 | 27.3 | 32.4 | 10.8 |
| 31.1 to 32.2 | 2.1 | 8.8 | 19.7 | 26.9 | 29.8 | 10.2 |
| 32.2 to 33.3 | 2.0 | 8.1 | 18.7 | 26.4 | 28.5 | 9.5 |
| 33.3 to 34.4 | 2.1 | 8.3 | 18.6 | 26.0 | 27.8 | 9.4 |
| 34.4 to 35.5 | 2.0 | 8.5 | 17.6 | 25.4 | 29.1 | 9.2 |
| 35.5 to 36.6 | 2.6 | 9.3 | 20.7 | 28.5 | 31.4 | 10.2 |
| 36.6 to 37.8 | 2.8 | 10.9 | 22.8 | 30.8 | 34.6 | 11.0 |
| 37.8 to 38.9 | 2.9 | 10.7 | 21.9 | 31.6 | 36.7 | 10.9 |
| 38.9 to 40.0 | 3.1 | 9.3 | 22.9 | 33.3 | 33.8 | 10.5 |
| 40.0 to 41.1 | 1.6 | 4.8 | 9.8 | 17.4 | 17.1 | 5.1 |
| 41.1 to 42.2 | 0.6 | 1.9 | 4.1 | 6.2 | 6.7 | 2.0 |
| 42.2 to 43.3 | 0.1 | 0.4 | 1.0 | 1.4 | 1.5 | 0.5 |

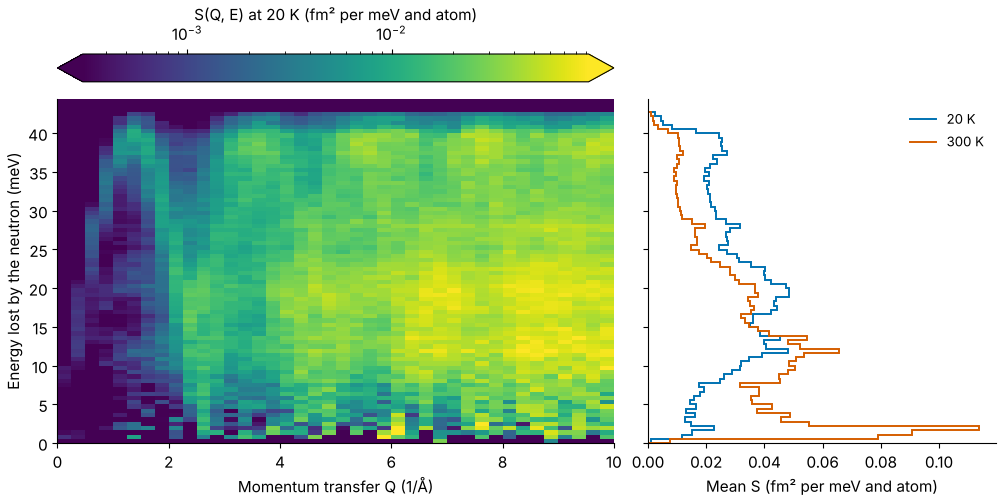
The coherent one-phonon scattering by a powder of F3 at 20 K (left, on a logarithmic scale), and its mean over Q from 2 to 10 1/Å at two temperatures (right). The speckle comes from sampling 100 vectors in each shell of Q.

These are the peaks of the mean spectrum at 20 K. A peak is a bin, 0.56 meV wide, that stands over three combined standard errors above the dip between it and any higher one. The search starts after the first bin that lies wholly above 0.1 THz, and at most the ten highest are listed.

| Energy (meV) | THz | S (fm² per meV and atom) | Standard error of S over ten batches of directions |
| --- | --- | --- | --- |
| 11.9 | 2.89 | 0.0480 | ±0.0016 |
| 19.2 | 4.63 | 0.0484 | ±0.0013 |
| 28.0 | 6.78 | 0.0315 | ±0.0006 |
| 37.5 | 9.06 | 0.0271 | ±0.0008 |

### Limits

As a test, six supercells were drawn from the harmonic phonons' own distribution of displacements, with zero-point motion. This is the rms force that the harmonic constants miss in them, as a share of the whole, at the first of 100, 300 and 600 K where it passes 40%. The test's supercell is smaller than the phonons', and has harmonic constants of its own. A large share need not shift an element's mean frequency much.

| T (K) | All atoms of F3 | Li | Ti | Zr |
| --- | --- | --- | --- | --- |
| 600 | 40% | 45% | 28% | 29% |

The bars cover the sampling alone. Incoherent scattering, absorption, scattering by several phonons and the modes' widths are left out, as is which Q and E an instrument can reach. For these phonons DFT's structure of F3 was relaxed afresh in the learned potential, which changed it by −1.8% in volume and up to 0.78 Å in an atom's place. The phonons are those of the result, which can differ from the search's structure too. In F3 40% of the rms force at 600 K isn't harmonic, so its values at that temperature and above are rough.

## Powder patterns and thermal motion of polymorph F3

DFT here is VASP in r²SCAN+rVV10.

The phonons here are calculated in the learned interatomic potential that was used for the structure search.

A powder pattern is how a laboratory would recognise the phase. The lines' places follow from the cell by Bragg's law, λ = 2d sin θ, and their strengths from the structure factor F = Σ f·exp(−2π² g·U·g)·exp(2πi g·r), summed over the atoms. Here g is the reciprocal vector of length 1/d, r an atom's place, U its tensor of mean square displacements, and f its scattering strength. For X-rays f starts at the atomic number and falls with sin θ/λ, and for neutrons it's a fixed length, which doesn't grow with the atomic number. Both come from standard tables for neutral, natural atoms. The wavelength is set to λ = 1.5406 Å (copper Kα₁) throughout.

Polymorph F3's values are those of ordering F3-1 (P1, 46 atoms) alone. It stands for 97% of the weight at 300 K, which is its own and that of any other orderings that weren't calculated and are assigned to it. It is periodic, so disorder among the sites isn't included.

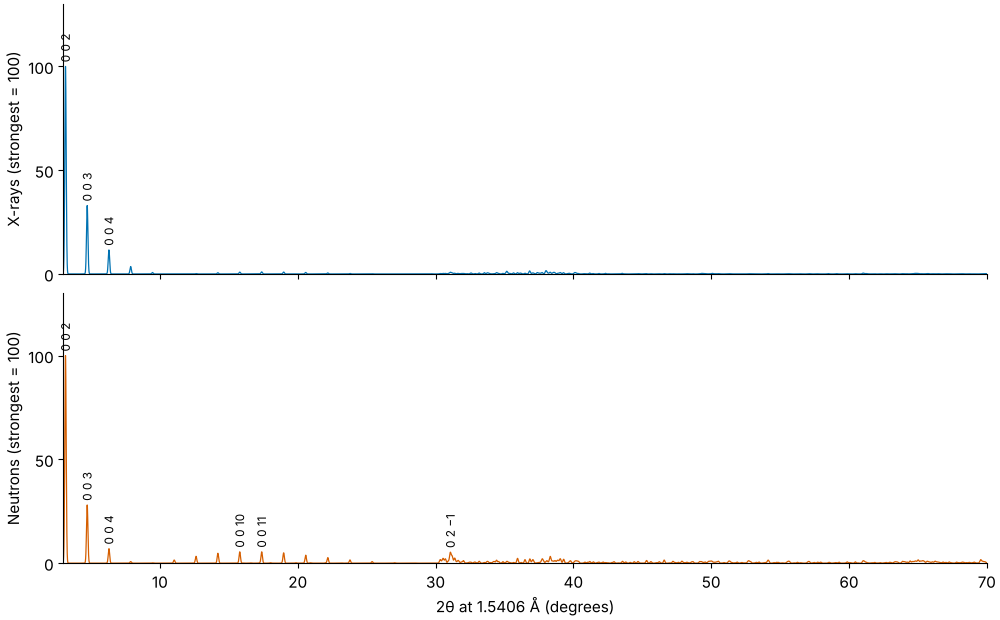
The calculated powder pattern of F3, for X-rays (top) and neutrons (bottom). Lines are given a full width of 0.12°, and some strong peaks are labelled, in the conventional cell of F3, by the reflection that adds the most at their top.

### Polymorph F3

DFT's static cell, in P1, has a = 3.022, b = 5.902 and c = 55.144 Å, with α = 90.5°, β = 90.2° and γ = 104.0°. The thermal strain comes from the learned potential's phonons in twelve strained cells. To first order it is the elastic compliance times Σ E·γ/V, where E is a mode's energy with its zero-point part, γ its Grüneisen tensor and V the volume. At 300 K that gives 0.45%, 0.49% and 1.67% along a, b and c. The cell then has a = 3.036, b = 5.931 and c = 56.065 Å, with α = 90.5°, β = 90.2° and γ = 104.0°, which is 2.6% larger in volume. The fractional coordinates are left as DFT's.

#### Thermal motion

An atom of mass m has U = Σ E·e·e*/(m·ω²), averaged over the mesh's wave vectors and summed over the branches, where E is a mode's energy with its zero-point part and e the atom's part of its eigenvector. These come from the learned potential's harmonic phonons, on a mesh of 24×12×2. A finite mesh misses a little of the longest waves' motion. At 300 K the distinct sites have the following, in Å², with B = 8π²U for the mean.

| Element and Wyckoff letter | x | y | z | Least U | Middle | Greatest | Mean U | B |
| --- | --- | --- | --- | --- | --- | --- | --- | --- |
| Li a | 0.5575 | 0.5395 | 0.8192 | 0.0359 | 0.0398 | 0.0405 | 0.0387 | 3.06 |
| Li a | 0.1024 | 0.6490 | 0.6958 | 0.0357 | 0.0389 | 0.0397 | 0.0381 | 3.01 |
| Li a | 0.8256 | 0.0201 | 0.2596 | 0.0353 | 0.0420 | 0.0518 | 0.0430 | 3.40 |
| Li a | 0.3864 | 0.1825 | 0.6892 | 0.0354 | 0.0392 | 0.0397 | 0.0381 | 3.01 |
| Li a | 0.1088 | 0.5993 | 0.0810 | 0.0362 | 0.0380 | 0.0423 | 0.0388 | 3.06 |
| Li a | 0.5639 | 0.4958 | 0.2539 | 0.0345 | 0.0433 | 0.0497 | 0.0425 | 3.36 |
| Li a | 0.2321 | 0.8292 | 0.5602 | 0.0345 | 0.0361 | 0.0390 | 0.0365 | 2.88 |
| Li a | 0.3863 | 0.1316 | 0.0859 | 0.0367 | 0.0407 | 0.0425 | 0.0400 | 3.16 |
| Li a | 0.8535 | 0.0549 | 0.5182 | 0.0215 | 0.0270 | 0.0282 | 0.0255 | 2.02 |
| Li a | 0.4940 | 0.3873 | 0.0370 | 0.0368 | 0.0417 | 0.0505 | 0.0430 | 3.39 |
| Li a | 0.0416 | 0.4505 | 0.3452 | 0.0214 | 0.0298 | 0.0306 | 0.0273 | 2.15 |
| Li a | 0.9413 | 0.3248 | 0.8623 | 0.0357 | 0.0399 | 0.0414 | 0.0390 | 3.08 |
| Li a | 0.7547 | 0.8936 | 0.9494 | 0.0356 | 0.0433 | 0.0480 | 0.0423 | 3.34 |
| Li a | 0.4369 | 0.2459 | 0.3013 | 0.0308 | 0.0365 | 0.0874 | 0.0516 | 4.07 |
| Li a | 0.0029 | 0.3584 | 0.1296 | 0.0358 | 0.0392 | 0.0418 | 0.0389 | 3.07 |
| Li a | 0.9548 | 0.2754 | 0.2105 | 0.0364 | 0.0406 | 0.0432 | 0.0401 | 3.17 |
| Li a | 0.4975 | 0.4339 | 0.7392 | 0.0357 | 0.0391 | 0.0400 | 0.0383 | 3.02 |
| Li a | 0.3378 | 0.0836 | 0.6099 | 0.0354 | 0.0383 | 0.0390 | 0.0376 | 2.97 |
| Li a | 0.8706 | 0.1502 | 0.9961 | 0.0370 | 0.0383 | 0.0795 | 0.0516 | 4.07 |
| Li a | 0.3474 | 0.1106 | 0.9063 | 0.0366 | 0.0410 | 0.0423 | 0.0400 | 3.16 |
| Li a | 0.2713 | 0.0080 | 0.8254 | 0.0360 | 0.0392 | 0.0405 | 0.0386 | 3.05 |
| Li a | 0.7776 | 0.9656 | 0.7328 | 0.0357 | 0.0394 | 0.0400 | 0.0384 | 3.03 |
| Li a | 0.6243 | 0.6186 | 0.6031 | 0.0341 | 0.0377 | 0.0396 | 0.0371 | 2.93 |
| Li a | 0.7149 | 0.8646 | 0.6526 | 0.0355 | 0.0388 | 0.0395 | 0.0379 | 2.99 |
| Li a | 0.8891 | 0.2208 | 0.7823 | 0.0359 | 0.0392 | 0.0403 | 0.0385 | 3.04 |
| Li a | 0.2202 | 0.8056 | 0.2164 | 0.0356 | 0.0376 | 0.0416 | 0.0383 | 3.02 |
| Li a | 0.9484 | 0.3004 | 0.5676 | 0.0318 | 0.0359 | 0.0393 | 0.0356 | 2.81 |
| Li a | 0.7300 | 0.8300 | 0.1236 | 0.0367 | 0.0386 | 0.0417 | 0.0390 | 3.08 |
| Li a | 0.5624 | 0.5134 | 0.5232 | 0.0238 | 0.0296 | 0.0364 | 0.0299 | 2.36 |
| Li a | 0.7717 | 0.9046 | 0.0428 | 0.0356 | 0.0432 | 0.0479 | 0.0422 | 3.33 |
| Li a | 0.7786 | 0.9535 | 0.3417 | 0.0229 | 0.0333 | 0.0453 | 0.0338 | 2.67 |
| Li a | 0.6725 | 0.7958 | 0.8686 | 0.0367 | 0.0389 | 0.0411 | 0.0389 | 3.07 |
| Li a | 0.4880 | 0.3772 | 0.9550 | 0.0369 | 0.0417 | 0.0504 | 0.0430 | 3.40 |
| Li a | 0.1720 | 0.7200 | 0.2980 | 0.0360 | 0.0382 | 0.0453 | 0.0398 | 3.14 |
| Li a | 0.3436 | 0.0536 | 0.1674 | 0.0355 | 0.0390 | 0.0423 | 0.0389 | 3.08 |
| Li a | 0.6147 | 0.5860 | 0.1731 | 0.0367 | 0.0384 | 0.0414 | 0.0389 | 3.07 |
| Li a | 0.1738 | 0.7522 | 0.7758 | 0.0357 | 0.0396 | 0.0401 | 0.0385 | 3.04 |
| Li a | 0.0093 | 0.3992 | 0.6461 | 0.0353 | 0.0391 | 0.0392 | 0.0378 | 2.99 |
| Li a | 0.1450 | 0.6781 | 0.9961 | 0.0374 | 0.0394 | 0.0449 | 0.0406 | 3.20 |
| Li a | 0.0847 | 0.5802 | 0.9114 | 0.0363 | 0.0382 | 0.0420 | 0.0389 | 3.07 |
| Ti a | 0.7948 | 0.9479 | 0.4352 | 0.0099 | 0.0102 | 0.0131 | 0.0111 | 0.87 |
| Ti a | 0.0653 | 0.4950 | 0.4293 | 0.0101 | 0.0103 | 0.0128 | 0.0111 | 0.87 |
| Zr a | 0.1961 | 0.7428 | 0.4766 | 0.0090 | 0.0096 | 0.0142 | 0.0109 | 0.86 |
| Zr a | 0.4051 | 0.1814 | 0.3938 | 0.0087 | 0.0091 | 0.0137 | 0.0105 | 0.83 |
| Zr a | 0.4577 | 0.2653 | 0.4698 | 0.0087 | 0.0090 | 0.0133 | 0.0103 | 0.82 |
| Zr a | 0.6664 | 0.7039 | 0.3888 | 0.0089 | 0.0096 | 0.0140 | 0.0108 | 0.86 |

| T (K) | Mean U of Li | Mean U of Ti | Mean U of Zr |
| --- | --- | --- | --- |
| 0 | 0.0127 | 0.0024 | 0.0017 |
| 100 | 0.0173 | 0.0044 | 0.0039 |
| 200 | 0.0274 | 0.0076 | 0.0072 |
| 300 | 0.0389 | 0.0111 | 0.0106 |
| 400 | 0.0507 | 0.0146 | 0.0141 |
| 600 | 0.0749 | 0.0217 | 0.0211 |
| 900 | 0.1116 | 0.0325 | 0.0315 |

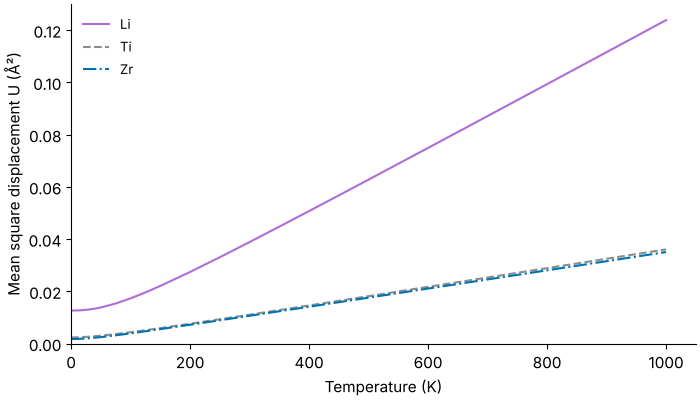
The harmonic mean square displacement along one direction in F3, averaged over directions and over each element's atoms. What remains at 0 K is zero-point motion.

#### The strongest X-ray line, worked through

For 0 0 2, d = 28.0309 Å, so 2θ = 3.15° and sin θ/λ = 0.0178 per Å. Each element's sum is over its atoms in the calculated cell of 46, and holds their phases and thermal factors.

| Element | f (electrons) | Sum, real part | Imaginary part |
| --- | --- | --- | --- |
| Li | 2.96 | −3.691 | 4.226 |
| Ti | 21.88 | 1.317 | −1.502 |
| Zr | 39.82 | 2.292 | −2.616 |

Adding f times each sum gives |F| = 165.6 electrons. The line's strength is |F|² times the number of equivalent reflections, 2, times the Lorentz and polarisation factor (1 + cos²2θ)/(sin²θ·cos θ) = 2645.4. Neutrons have the same form without the factor 1 + cos²2θ.

#### Lines

From 2θ = 3.1° to 70°, 28 distinct reflections reach 1% of the strongest for X-rays or for neutrons. Reflections that overlap are listed apart.

| h k l | d (Å) | 2θ (°) | Equivalents | X-ray F (electrons) | X-ray strength (strongest = 100) | Neutron F (fm) | Neutron strength (strongest = 100) |
| --- | --- | --- | --- | --- | --- | --- | --- |
| 0 0 2 | 28.0309 | 3.15 | 2 | 165.6 | 100.0 | 28.7 | 100.0 |
| 0 0 3 | 18.6873 | 4.72 | 2 | 142.7 | 32.9 | 22.8 | 28.0 |
| 0 0 4 | 14.0155 | 6.30 | 2 | 112.9 | 11.6 | 15.2 | 7.0 |
| 0 0 5 | 11.2124 | 7.88 | 2 | 78.6 | 3.6 | 6.2 | 0.8 |
| 0 0 7 | 8.0088 | 11.04 | 2 | 5.2 | 0.0 | 12.3 | 1.5 |
| 0 0 8 | 7.0077 | 12.62 | 2 | 28.5 | 0.2 | 20.8 | 3.3 |
| 0 0 9 | 6.2291 | 14.21 | 2 | 56.9 | 0.6 | 28.1 | 4.8 |
| 0 0 10 | 5.6062 | 15.80 | 2 | 78.9 | 0.9 | 33.4 | 5.5 |
| 0 0 11 | 5.0965 | 17.39 | 2 | 92.5 | 1.0 | 36.7 | 5.5 |
| 0 0 12 | 4.6718 | 18.98 | 2 | 97.1 | 0.9 | 37.9 | 4.9 |
| 0 0 13 | 4.3125 | 20.58 | 2 | 93.7 | 0.7 | 36.3 | 3.8 |
| 0 0 14 | 4.0044 | 22.18 | 2 | 82.2 | 0.5 | 32.5 | 2.7 |
| 0 0 15 | 3.7375 | 23.79 | 2 | 63.9 | 0.2 | 26.6 | 1.6 |
| 1 0 2 | 2.9279 | 30.51 | 2 | 64.1 | 0.1 | 27.4 | 1.0 |
| −1 1 2 | 2.9092 | 30.71 | 2 | 63.0 | 0.1 | 27.6 | 1.0 |
| 0 2 0 | 2.8775 | 31.05 | 2 | 82.5 | 0.2 | 35.2 | 1.6 |
| 0 2 −1 | 2.8751 | 31.08 | 2 | 90.0 | 0.3 | 37.6 | 1.9 |
| 0 2 1 | 2.8724 | 31.11 | 2 | 67.8 | 0.2 | 30.6 | 1.2 |
| 0 2 −2 | 2.8652 | 31.19 | 2 | 89.9 | 0.3 | 37.1 | 1.8 |
| 0 2 −3 | 2.8480 | 31.38 | 2 | 81.4 | 0.2 | 35.2 | 1.6 |
| 0 2 −4 | 2.8239 | 31.66 | 2 | 67.9 | 0.2 | 28.9 | 1.1 |
| 0 2 9 | 2.6031 | 34.43 | 2 | 133.5 | 0.5 | 34.6 | 1.3 |
| 0 2 11 | 2.4958 | 35.95 | 2 | 144.8 | 0.5 | 45.8 | 2.1 |
| 0 2 −12 | 2.4603 | 36.49 | 2 | 118.8 | 0.3 | 41.5 | 1.7 |
| 0 0 23 | 2.4375 | 36.85 | 2 | 183.7 | 0.8 | 44.1 | 1.9 |
| 1 1 −5 | 2.3490 | 38.29 | 2 | 114.9 | 0.3 | 34.7 | 1.1 |
| 0 2 −14 | 2.3471 | 38.32 | 2 | 126.1 | 0.3 | 35.6 | 1.1 |
| −1 1 15 | 2.3048 | 39.05 | 2 | 116.2 | 0.3 | 34.5 | 1.0 |

### Limits

As a test, six supercells were drawn from the harmonic phonons' own distribution of displacements, with zero-point motion. This is the rms force that the harmonic constants miss in them, as a share of the whole, at the first of 100, 300 and 600 K where it passes 40%. The test's supercell is smaller than the phonons', and has harmonic constants of its own. A large share need not shift an element's mean frequency much.

| T (K) | All atoms of F3 | Li | Ti | Zr |
| --- | --- | --- | --- | --- |
| 600 | 40% | 45% | 28% | 29% |

Texture, absorption, anomalous scattering and diffuse scattering are left out. The peaks' angles have no error bar, since the learned potential's relaxed structure is too far from DFT's for their lines to be compared. Each ordering is periodic, so lines that come only from its order would be weaker, broader or absent in a disordered sample. For these phonons DFT's structure of F3 was relaxed afresh in the learned potential, which changed it by −1.8% in volume and up to 0.78 Å in an atom's place. Only the thermal motion and expansion come from the result, which can differ from the search's structure too. In F3 40% of the rms force at 600 K isn't harmonic, so its values at that temperature and above are rough.

## Local structure and the atoms' vibrations of polymorph F3

The phonons here are calculated in the learned interatomic potential that was used for the structure search.

Total scattering and X-ray absorption fine structure see distances between atoms, blurred by vibration. Neighbours tend to move together, so the blur is less than their separate motions would give. For two atoms joined by the unit vector d, the mean square relative displacement is σ² = d·U₁·d + d·U₂·d − 2⟨(d·u₁)(d·u₂)⟩, where U is an atom's own mean square displacement and the last term is summed over all the phonons with their phases.

Polymorph F3's values are those of ordering F3-1 (P1, 46 atoms) alone. It stands for 97% of the weight at 300 K, which is its own and that of any other orderings that weren't calculated and are assigned to it. It is periodic, so disorder among the sites isn't included.

### Polymorph F3

The phonons are the learned potential's, from a supercell of 3266 atoms and a mesh of 24×12×2 wave vectors. Distances are those of its static structure, with no thermal expansion.

#### Near contacts

Each row is a set of contacts that symmetry makes equal, in the first shell of its two elements. Two elements are listed if their shortest distance is within 1.25 times the larger of their nearest-neighbour distances. A shell ends at the widest gap in their distances that begins within 1.35 times the shortest. σ² is in Å². The last column is the share of the two atoms' separate motion at 300 K that their moving together removes.

| Pair | Length (Å) | In the primitive cell | σ² at 20 K | σ² at 100 K | σ² at 200 K | σ² at 300 K | σ² at 450 K | σ² at 600 K | Correlation |
| --- | --- | --- | --- | --- | --- | --- | --- | --- | --- |
| Li–Li | 2.878 | 1 | 0.0178 | 0.0191 | 0.0251 | 0.0333 | 0.0468 | 0.0609 | 52% |
| Li–Li | 2.900 | 1 | 0.0180 | 0.0195 | 0.0259 | 0.0344 | 0.0485 | 0.0632 | 53% |
| Li–Li | 2.901 | 1 | 0.0181 | 0.0195 | 0.0259 | 0.0345 | 0.0486 | 0.0633 | 53% |
| Li–Li | 2.923 | 1 | 0.0168 | 0.0181 | 0.0236 | 0.0311 | 0.0435 | 0.0565 | 41% |
| Li–Li | 2.937 | 1 | 0.0190 | 0.0206 | 0.0277 | 0.0371 | 0.0526 | 0.0687 | 52% |
| Li–Li | 2.960 | 1 | 0.0192 | 0.0210 | 0.0285 | 0.0383 | 0.0543 | 0.0710 | 51% |
| Li–Li | 2.961 | 1 | 0.0192 | 0.0210 | 0.0285 | 0.0383 | 0.0543 | 0.0710 | 51% |
| Li–Li | 2.971 | 2 | 0.0196 | 0.0224 | 0.0313 | 0.0425 | 0.0607 | 0.0794 | 50% |
| Li–Li | 2.982 | 1 | 0.0193 | 0.0211 | 0.0287 | 0.0385 | 0.0547 | 0.0714 | 47% |
| Li–Li | 2.995 | 2 | 0.0200 | 0.0229 | 0.0322 | 0.0439 | 0.0628 | 0.0822 | 50% |
| Li–Li | 2.996 | 1 | 0.0200 | 0.0229 | 0.0323 | 0.0440 | 0.0629 | 0.0823 | 50% |
| Li–Li | 2.997 | 1 | 0.0187 | 0.0206 | 0.0279 | 0.0374 | 0.0530 | 0.0692 | 36% |
| Li–Li | 2.997 | 1 | 0.0200 | 0.0229 | 0.0323 | 0.0441 | 0.0630 | 0.0825 | 50% |
| Li–Li | 2.998 | 1 | 0.0187 | 0.0206 | 0.0279 | 0.0375 | 0.0531 | 0.0693 | 35% |
| Li–Li | 3.000 | 1 | 0.0196 | 0.0217 | 0.0297 | 0.0402 | 0.0571 | 0.0747 | 47% |
| Li–Li | 3.012 | 1 | 0.0191 | 0.0209 | 0.0282 | 0.0379 | 0.0537 | 0.0702 | 37% |
| Li–Li | 3.013 | 1 | 0.0196 | 0.0217 | 0.0298 | 0.0402 | 0.0572 | 0.0748 | 44% |
| Li–Li | 3.018 | 1 | 0.0197 | 0.0218 | 0.0300 | 0.0406 | 0.0578 | 0.0756 | 44% |
| Li–Li | 3.020 | 2 | 0.0201 | 0.0224 | 0.0311 | 0.0422 | 0.0602 | 0.0788 | 43% |
| Li–Li | 3.025 | 1 | 0.0206 | 0.0231 | 0.0324 | 0.0441 | 0.0630 | 0.0825 | 45% |
| Li–Li | 3.025 | 1 | 0.0199 | 0.0221 | 0.0305 | 0.0413 | 0.0589 | 0.0770 | 44% |
| Li–Li | 3.026 | 1 | 0.0198 | 0.0220 | 0.0304 | 0.0411 | 0.0585 | 0.0766 | 44% |
| Li–Li | 3.026 | 1 | 0.0199 | 0.0221 | 0.0306 | 0.0414 | 0.0590 | 0.0772 | 44% |
| Li–Li | 3.028 | 2 | 0.0191 | 0.0213 | 0.0293 | 0.0395 | 0.0561 | 0.0734 | 38% |
| Li–Li | 3.029 | 1 | 0.0200 | 0.0222 | 0.0307 | 0.0415 | 0.0591 | 0.0774 | 44% |
| Li–Li | 3.030 | 1 | 0.0200 | 0.0222 | 0.0307 | 0.0415 | 0.0592 | 0.0775 | 44% |
| Li–Li | 3.035 | 2 | 0.0200 | 0.0222 | 0.0308 | 0.0417 | 0.0594 | 0.0777 | 40% |
| Li–Li | 3.036 | 1 | 0.0181 | 0.0198 | 0.0266 | 0.0355 | 0.0501 | 0.0653 | 34% |
| Li–Li | 3.036 | 1 | 0.0201 | 0.0223 | 0.0310 | 0.0420 | 0.0599 | 0.0783 | 44% |
| Li–Li | 3.036 | 1 | 0.0200 | 0.0223 | 0.0309 | 0.0419 | 0.0597 | 0.0781 | 44% |
| Li–Li | 3.038 | 1 | 0.0206 | 0.0230 | 0.0323 | 0.0439 | 0.0627 | 0.0821 | 45% |
| Li–Li | 3.039 | 1 | 0.0203 | 0.0228 | 0.0318 | 0.0432 | 0.0617 | 0.0808 | 46% |
| Li–Li | 3.039 | 1 | 0.0203 | 0.0227 | 0.0317 | 0.0432 | 0.0616 | 0.0807 | 46% |
| Li–Li | 3.039 | 1 | 0.0207 | 0.0234 | 0.0330 | 0.0450 | 0.0643 | 0.0843 | 57% |
| Li–Li | 3.039 | 1 | 0.0203 | 0.0227 | 0.0318 | 0.0432 | 0.0617 | 0.0807 | 46% |
| Li–Li | 3.039 | 1 | 0.0204 | 0.0229 | 0.0320 | 0.0435 | 0.0621 | 0.0813 | 48% |
| Li–Li | 3.039 | 1 | 0.0212 | 0.0241 | 0.0341 | 0.0467 | 0.0669 | 0.0877 | 53% |
| Li–Li | 3.039 | 1 | 0.0201 | 0.0223 | 0.0309 | 0.0419 | 0.0597 | 0.0781 | 42% |
| Li–Li | 3.039 | 1 | 0.0204 | 0.0229 | 0.0320 | 0.0435 | 0.0622 | 0.0815 | 49% |
| Li–Li | 3.039 | 1 | 0.0187 | 0.0205 | 0.0276 | 0.0369 | 0.0523 | 0.0683 | 31% |
| Li–Li | 3.039 | 1 | 0.0207 | 0.0234 | 0.0330 | 0.0450 | 0.0644 | 0.0844 | 55% |
| Li–Li | 3.039 | 1 | 0.0193 | 0.0212 | 0.0288 | 0.0388 | 0.0550 | 0.0719 | 35% |
| Li–Li | 3.039 | 1 | 0.0204 | 0.0229 | 0.0320 | 0.0436 | 0.0622 | 0.0815 | 47% |
| Li–Li | 3.039 | 1 | 0.0211 | 0.0238 | 0.0337 | 0.0460 | 0.0659 | 0.0864 | 52% |
| Li–Li | 3.039 | 1 | 0.0229 | 0.0272 | 0.0402 | 0.0558 | 0.0806 | 0.1059 | 68% |
| Li–Li | 3.039 | 1 | 0.0204 | 0.0229 | 0.0319 | 0.0434 | 0.0621 | 0.0813 | 48% |
| Li–Li | 3.039 | 1 | 0.0204 | 0.0230 | 0.0322 | 0.0438 | 0.0626 | 0.0820 | 49% |
| Li–Li | 3.039 | 1 | 0.0203 | 0.0228 | 0.0318 | 0.0432 | 0.0617 | 0.0808 | 46% |
| Li–Li | 3.039 | 1 | 0.0201 | 0.0226 | 0.0314 | 0.0427 | 0.0609 | 0.0797 | 44% |
| Li–Li | 3.039 | 1 | 0.0227 | 0.0270 | 0.0399 | 0.0553 | 0.0798 | 0.1048 | 65% |
| Li–Li | 3.039 | 1 | 0.0206 | 0.0231 | 0.0323 | 0.0440 | 0.0629 | 0.0824 | 45% |
| Li–Li | 3.039 | 1 | 0.0204 | 0.0229 | 0.0320 | 0.0435 | 0.0622 | 0.0814 | 48% |
| Li–Li | 3.039 | 1 | 0.0203 | 0.0227 | 0.0317 | 0.0431 | 0.0616 | 0.0806 | 46% |
| Li–Li | 3.039 | 1 | 0.0203 | 0.0228 | 0.0318 | 0.0432 | 0.0617 | 0.0808 | 46% |
| Li–Li | 3.039 | 1 | 0.0202 | 0.0225 | 0.0314 | 0.0426 | 0.0608 | 0.0796 | 44% |
| Li–Li | 3.039 | 1 | 0.0203 | 0.0228 | 0.0318 | 0.0432 | 0.0617 | 0.0808 | 45% |
| Li–Li | 3.039 | 1 | 0.0203 | 0.0228 | 0.0318 | 0.0432 | 0.0617 | 0.0808 | 46% |
| Li–Li | 3.039 | 1 | 0.0204 | 0.0229 | 0.0320 | 0.0435 | 0.0621 | 0.0813 | 48% |
| Li–Li | 3.039 | 1 | 0.0204 | 0.0228 | 0.0319 | 0.0434 | 0.0620 | 0.0812 | 45% |
| Li–Li | 3.039 | 1 | 0.0203 | 0.0228 | 0.0319 | 0.0434 | 0.0620 | 0.0812 | 48% |
| Li–Li | 3.039 | 1 | 0.0204 | 0.0229 | 0.0320 | 0.0435 | 0.0621 | 0.0813 | 40% |
| Li–Li | 3.039 | 1 | 0.0211 | 0.0238 | 0.0336 | 0.0460 | 0.0658 | 0.0863 | 52% |
| Li–Li | 3.039 | 1 | 0.0206 | 0.0233 | 0.0328 | 0.0447 | 0.0640 | 0.0838 | 51% |
| Li–Li | 3.039 | 1 | 0.0203 | 0.0228 | 0.0318 | 0.0433 | 0.0618 | 0.0810 | 47% |
| Li–Li | 3.039 | 2 | 0.0203 | 0.0228 | 0.0318 | 0.0433 | 0.0618 | 0.0809 | 45% |
| Li–Li | 3.039 | 1 | 0.0207 | 0.0234 | 0.0330 | 0.0450 | 0.0644 | 0.0844 | 55% |
| Li–Li | 3.039 | 1 | 0.0197 | 0.0215 | 0.0294 | 0.0396 | 0.0562 | 0.0735 | 48% |
| Li–Li | 3.039 | 1 | 0.0204 | 0.0229 | 0.0321 | 0.0437 | 0.0624 | 0.0817 | 48% |
| Li–Li | 3.039 | 1 | 0.0203 | 0.0228 | 0.0319 | 0.0434 | 0.0621 | 0.0813 | 48% |
| Li–Li | 3.039 | 1 | 0.0203 | 0.0228 | 0.0318 | 0.0432 | 0.0617 | 0.0808 | 46% |
| Li–Li | 3.039 | 1 | 0.0203 | 0.0228 | 0.0319 | 0.0434 | 0.0620 | 0.0811 | 45% |
| Li–Li | 3.039 | 1 | 0.0196 | 0.0215 | 0.0294 | 0.0396 | 0.0563 | 0.0735 | 50% |
| Li–Li | 3.039 | 1 | 0.0203 | 0.0228 | 0.0319 | 0.0434 | 0.0620 | 0.0812 | 48% |
| Li–Li | 3.040 | 2 | 0.0203 | 0.0228 | 0.0319 | 0.0434 | 0.0620 | 0.0812 | 44% |
| Li–Li | 3.043 | 2 | 0.0195 | 0.0227 | 0.0321 | 0.0437 | 0.0624 | 0.0817 | 42% |
| Li–Li | 3.043 | 1 | 0.0202 | 0.0226 | 0.0314 | 0.0426 | 0.0608 | 0.0796 | 43% |
| Li–Li | 3.044 | 1 | 0.0204 | 0.0234 | 0.0332 | 0.0454 | 0.0649 | 0.0851 | 42% |
| Li–Li | 3.045 | 1 | 0.0204 | 0.0235 | 0.0333 | 0.0454 | 0.0651 | 0.0853 | 42% |
| Li–Li | 3.046 | 1 | 0.0202 | 0.0225 | 0.0314 | 0.0426 | 0.0608 | 0.0796 | 41% |
| Li–Li | 3.047 | 2 | 0.0204 | 0.0229 | 0.0322 | 0.0438 | 0.0625 | 0.0819 | 44% |
| Li–Li | 3.047 | 1 | 0.0202 | 0.0225 | 0.0314 | 0.0426 | 0.0608 | 0.0796 | 40% |
| Li–Li | 3.048 | 1 | 0.0205 | 0.0231 | 0.0323 | 0.0440 | 0.0629 | 0.0824 | 44% |
| Li–Li | 3.049 | 1 | 0.0202 | 0.0226 | 0.0314 | 0.0427 | 0.0609 | 0.0797 | 42% |
| Li–Li | 3.049 | 1 | 0.0205 | 0.0231 | 0.0324 | 0.0441 | 0.0630 | 0.0826 | 44% |
| Li–Li | 3.050 | 2 | 0.0205 | 0.0230 | 0.0323 | 0.0439 | 0.0628 | 0.0822 | 43% |
| Li–Li | 3.051 | 1 | 0.0203 | 0.0227 | 0.0316 | 0.0430 | 0.0614 | 0.0803 | 43% |
| Li–Li | 3.051 | 2 | 0.0204 | 0.0230 | 0.0322 | 0.0438 | 0.0626 | 0.0820 | 44% |
| Li–Li | 3.051 | 1 | 0.0201 | 0.0223 | 0.0309 | 0.0419 | 0.0598 | 0.0782 | 40% |
| Li–Li | 3.052 | 1 | 0.0202 | 0.0226 | 0.0315 | 0.0428 | 0.0611 | 0.0800 | 42% |
| Li–Li | 3.052 | 2 | 0.0205 | 0.0230 | 0.0323 | 0.0439 | 0.0628 | 0.0823 | 44% |
| Li–Li | 3.052 | 1 | 0.0203 | 0.0227 | 0.0317 | 0.0430 | 0.0614 | 0.0804 | 41% |
| Li–Li | 3.053 | 2 | 0.0204 | 0.0230 | 0.0323 | 0.0440 | 0.0629 | 0.0824 | 44% |
| Li–Li | 3.053 | 1 | 0.0203 | 0.0227 | 0.0316 | 0.0429 | 0.0613 | 0.0803 | 42% |
| Li–Li | 3.055 | 2 | 0.0205 | 0.0231 | 0.0324 | 0.0441 | 0.0631 | 0.0826 | 44% |
| Li–Li | 3.056 | 1 | 0.0203 | 0.0227 | 0.0316 | 0.0430 | 0.0614 | 0.0803 | 41% |
| Li–Li | 3.056 | 1 | 0.0203 | 0.0227 | 0.0317 | 0.0431 | 0.0615 | 0.0806 | 42% |
| Li–Li | 3.056 | 2 | 0.0205 | 0.0234 | 0.0332 | 0.0453 | 0.0649 | 0.0850 | 43% |
| Li–Li | 3.057 | 1 | 0.0205 | 0.0235 | 0.0332 | 0.0454 | 0.0650 | 0.0851 | 43% |
| Li–Li | 3.057 | 1 | 0.0206 | 0.0232 | 0.0326 | 0.0445 | 0.0636 | 0.0833 | 44% |
| Li–Li | 3.057 | 2 | 0.0205 | 0.0230 | 0.0322 | 0.0438 | 0.0625 | 0.0819 | 41% |
| Li–Li | 3.058 | 1 | 0.0205 | 0.0235 | 0.0333 | 0.0454 | 0.0650 | 0.0852 | 43% |
| Li–Li | 3.058 | 1 | 0.0206 | 0.0232 | 0.0327 | 0.0445 | 0.0636 | 0.0834 | 44% |
| Li–Li | 3.058 | 1 | 0.0203 | 0.0228 | 0.0318 | 0.0432 | 0.0617 | 0.0808 | 42% |
| Li–Li | 3.059 | 1 | 0.0206 | 0.0233 | 0.0328 | 0.0447 | 0.0639 | 0.0837 | 44% |
| Li–Li | 3.059 | 2 | 0.0205 | 0.0231 | 0.0325 | 0.0443 | 0.0633 | 0.0829 | 44% |
| Li–Li | 3.059 | 2 | 0.0206 | 0.0232 | 0.0325 | 0.0443 | 0.0634 | 0.0830 | 44% |
| Li–Li | 3.059 | 2 | 0.0206 | 0.0232 | 0.0326 | 0.0444 | 0.0635 | 0.0831 | 44% |
| Li–Li | 3.059 | 1 | 0.0204 | 0.0229 | 0.0320 | 0.0435 | 0.0622 | 0.0814 | 40% |
| Li–Li | 3.060 | 1 | 0.0206 | 0.0233 | 0.0328 | 0.0447 | 0.0640 | 0.0838 | 44% |
| Li–Li | 3.060 | 2 | 0.0206 | 0.0233 | 0.0328 | 0.0447 | 0.0639 | 0.0837 | 44% |
| Li–Li | 3.061 | 2 | 0.0206 | 0.0233 | 0.0327 | 0.0446 | 0.0638 | 0.0836 | 44% |
| Li–Li | 3.061 | 2 | 0.0204 | 0.0229 | 0.0321 | 0.0436 | 0.0623 | 0.0816 | 41% |
| Li–Li | 3.061 | 1 | 0.0208 | 0.0234 | 0.0330 | 0.0450 | 0.0644 | 0.0844 | 41% |
| Li–Li | 3.062 | 1 | 0.0204 | 0.0228 | 0.0319 | 0.0434 | 0.0620 | 0.0812 | 41% |
| Li–Li | 3.062 | 1 | 0.0208 | 0.0235 | 0.0331 | 0.0451 | 0.0646 | 0.0846 | 41% |
| Li–Li | 3.064 | 2 | 0.0214 | 0.0245 | 0.0350 | 0.0480 | 0.0689 | 0.0903 | 44% |
| Li–Li | 3.064 | 2 | 0.0200 | 0.0224 | 0.0311 | 0.0421 | 0.0601 | 0.0786 | 37% |
| Li–Li | 3.065 | 2 | 0.0204 | 0.0230 | 0.0322 | 0.0438 | 0.0625 | 0.0819 | 40% |
| Li–Li | 3.065 | 2 | 0.0206 | 0.0233 | 0.0327 | 0.0446 | 0.0638 | 0.0836 | 43% |
| Li–Li | 3.066 | 1 | 0.0205 | 0.0230 | 0.0323 | 0.0440 | 0.0629 | 0.0824 | 41% |
| Li–Li | 3.066 | 2 | 0.0205 | 0.0230 | 0.0322 | 0.0439 | 0.0627 | 0.0821 | 41% |
| Li–Li | 3.066 | 1 | 0.0205 | 0.0230 | 0.0323 | 0.0439 | 0.0628 | 0.0822 | 41% |
| Li–Li | 3.067 | 1 | 0.0205 | 0.0231 | 0.0323 | 0.0440 | 0.0629 | 0.0824 | 41% |
| Li–Li | 3.067 | 1 | 0.0204 | 0.0229 | 0.0321 | 0.0437 | 0.0624 | 0.0817 | 40% |
| Li–Li | 3.067 | 1 | 0.0205 | 0.0230 | 0.0323 | 0.0439 | 0.0628 | 0.0823 | 41% |
| Li–Li | 3.068 | 2 | 0.0205 | 0.0231 | 0.0324 | 0.0441 | 0.0631 | 0.0826 | 41% |
| Li–Li | 3.068 | 2 | 0.0205 | 0.0230 | 0.0323 | 0.0440 | 0.0629 | 0.0823 | 41% |
| Li–Li | 3.068 | 2 | 0.0205 | 0.0231 | 0.0323 | 0.0440 | 0.0629 | 0.0824 | 40% |
| Li–Li | 3.068 | 2 | 0.0205 | 0.0231 | 0.0323 | 0.0440 | 0.0629 | 0.0824 | 41% |
| Li–Li | 3.069 | 2 | 0.0206 | 0.0233 | 0.0329 | 0.0449 | 0.0642 | 0.0841 | 41% |
| Li–Li | 3.070 | 2 | 0.0205 | 0.0231 | 0.0325 | 0.0442 | 0.0632 | 0.0828 | 41% |
| Li–Li | 3.071 | 1 | 0.0211 | 0.0248 | 0.0358 | 0.0492 | 0.0707 | 0.0927 | 43% |
| Li–Li | 3.072 | 1 | 0.0212 | 0.0248 | 0.0358 | 0.0493 | 0.0708 | 0.0929 | 43% |
| Li–Li | 3.073 | 1 | 0.0207 | 0.0234 | 0.0331 | 0.0451 | 0.0646 | 0.0846 | 41% |
| Li–Li | 3.073 | 1 | 0.0213 | 0.0244 | 0.0348 | 0.0476 | 0.0683 | 0.0896 | 44% |
| Li–Li | 3.074 | 1 | 0.0207 | 0.0235 | 0.0331 | 0.0452 | 0.0647 | 0.0848 | 41% |
| Li–Li | 3.074 | 1 | 0.0214 | 0.0244 | 0.0348 | 0.0477 | 0.0684 | 0.0897 | 44% |
| Li–Li | 3.074 | 1 | 0.0209 | 0.0237 | 0.0336 | 0.0459 | 0.0658 | 0.0862 | 43% |
| Li–Li | 3.074 | 2 | 0.0214 | 0.0244 | 0.0348 | 0.0477 | 0.0685 | 0.0898 | 44% |
| Li–Li | 3.074 | 2 | 0.0207 | 0.0236 | 0.0334 | 0.0456 | 0.0653 | 0.0856 | 40% |
| Li–Li | 3.075 | 1 | 0.0209 | 0.0237 | 0.0336 | 0.0460 | 0.0658 | 0.0863 | 43% |
| Li–Li | 3.080 | 1 | 0.0210 | 0.0239 | 0.0339 | 0.0463 | 0.0664 | 0.0870 | 43% |
| Li–Li | 3.080 | 2 | 0.0206 | 0.0233 | 0.0328 | 0.0447 | 0.0640 | 0.0838 | 40% |
| Li–Li | 3.080 | 2 | 0.0210 | 0.0239 | 0.0340 | 0.0465 | 0.0666 | 0.0873 | 42% |
| Li–Li | 3.080 | 1 | 0.0206 | 0.0231 | 0.0325 | 0.0442 | 0.0632 | 0.0828 | 38% |
| Li–Li | 3.081 | 1 | 0.0210 | 0.0239 | 0.0339 | 0.0464 | 0.0664 | 0.0871 | 43% |
| Li–Li | 3.081 | 2 | 0.0207 | 0.0234 | 0.0330 | 0.0450 | 0.0644 | 0.0844 | 40% |
| Li–Li | 3.081 | 1 | 0.0207 | 0.0235 | 0.0331 | 0.0452 | 0.0647 | 0.0848 | 40% |
| Li–Li | 3.082 | 2 | 0.0202 | 0.0233 | 0.0328 | 0.0448 | 0.0641 | 0.0840 | 30% |
| Li–Li | 3.082 | 1 | 0.0207 | 0.0235 | 0.0332 | 0.0453 | 0.0648 | 0.0849 | 40% |
| Li–Li | 3.083 | 1 | 0.0212 | 0.0240 | 0.0340 | 0.0466 | 0.0667 | 0.0875 | 38% |
| Li–Li | 3.083 | 2 | 0.0208 | 0.0236 | 0.0334 | 0.0457 | 0.0654 | 0.0857 | 41% |
| Li–Li | 3.085 | 1 | 0.0208 | 0.0236 | 0.0333 | 0.0455 | 0.0652 | 0.0854 | 40% |
| Li–Li | 3.086 | 1 | 0.0208 | 0.0236 | 0.0334 | 0.0456 | 0.0652 | 0.0855 | 40% |
| Li–Li | 3.088 | 1 | 0.0209 | 0.0238 | 0.0337 | 0.0460 | 0.0659 | 0.0864 | 40% |
| Li–Li | 3.088 | 2 | 0.0215 | 0.0255 | 0.0370 | 0.0510 | 0.0734 | 0.0964 | 40% |
| Li–Li | 3.089 | 2 | 0.0208 | 0.0238 | 0.0339 | 0.0464 | 0.0665 | 0.0871 | 39% |
| Li–Li | 3.089 | 1 | 0.0209 | 0.0238 | 0.0337 | 0.0460 | 0.0659 | 0.0864 | 40% |
| Li–Li | 3.089 | 2 | 0.0208 | 0.0239 | 0.0339 | 0.0464 | 0.0665 | 0.0872 | 39% |
| Li–Li | 3.090 | 2 | 0.0209 | 0.0241 | 0.0344 | 0.0472 | 0.0676 | 0.0887 | 37% |
| Li–Li | 3.091 | 1 | 0.0207 | 0.0232 | 0.0326 | 0.0444 | 0.0635 | 0.0832 | 37% |
| Li–Li | 3.092 | 1 | 0.0207 | 0.0232 | 0.0326 | 0.0445 | 0.0636 | 0.0833 | 36% |
| Li–Li | 3.094 | 2 | 0.0210 | 0.0240 | 0.0341 | 0.0467 | 0.0669 | 0.0877 | 40% |
| Li–Li | 3.111 | 1 | 0.0197 | 0.0221 | 0.0308 | 0.0417 | 0.0594 | 0.0777 | 34% |
| Li–Li | 3.112 | 1 | 0.0197 | 0.0222 | 0.0308 | 0.0417 | 0.0595 | 0.0779 | 34% |
| Li–Li | 3.118 | 1 | 0.0198 | 0.0222 | 0.0308 | 0.0418 | 0.0596 | 0.0779 | 26% |
| Li–Li | 3.136 | 1 | 0.0221 | 0.0262 | 0.0385 | 0.0532 | 0.0767 | 0.1008 | 36% |
| Li–Li | 3.137 | 1 | 0.0221 | 0.0263 | 0.0386 | 0.0534 | 0.0769 | 0.1011 | 35% |
| Li–Li | 3.138 | 2 | 0.0221 | 0.0263 | 0.0386 | 0.0534 | 0.0770 | 0.1011 | 35% |
| Li–Li | 3.155 | 1 | 0.0225 | 0.0272 | 0.0403 | 0.0560 | 0.0808 | 0.1063 | 32% |
| Li–Li | 3.156 | 1 | 0.0225 | 0.0272 | 0.0404 | 0.0560 | 0.0809 | 0.1064 | 32% |
| Li–Li | 3.170 | 2 | 0.0227 | 0.0268 | 0.0394 | 0.0546 | 0.0788 | 0.1036 | 36% |
| Li–Li | 3.170 | 1 | 0.0227 | 0.0268 | 0.0394 | 0.0546 | 0.0788 | 0.1035 | 36% |
| Li–Li | 3.171 | 1 | 0.0228 | 0.0269 | 0.0395 | 0.0547 | 0.0789 | 0.1037 | 36% |
| Li–Li | 3.182 | 1 | 0.0232 | 0.0278 | 0.0412 | 0.0573 | 0.0828 | 0.1090 | 32% |
| Li–Li | 3.183 | 1 | 0.0232 | 0.0278 | 0.0413 | 0.0574 | 0.0830 | 0.1092 | 32% |
| Li–Li | 3.209 | 1 | 0.0224 | 0.0264 | 0.0387 | 0.0535 | 0.0772 | 0.1014 | 29% |
| Li–Li | 3.210 | 1 | 0.0224 | 0.0264 | 0.0387 | 0.0536 | 0.0772 | 0.1015 | 29% |
| Li–Li | 3.212 | 2 | 0.0217 | 0.0254 | 0.0368 | 0.0506 | 0.0728 | 0.0956 | 27% |
| Li–Li | 3.214 | 1 | 0.0235 | 0.0281 | 0.0418 | 0.0582 | 0.0841 | 0.1107 | 33% |
| Li–Li | 3.216 | 1 | 0.0235 | 0.0281 | 0.0419 | 0.0583 | 0.0844 | 0.1110 | 33% |
| Li–Li | 3.217 | 1 | 0.0235 | 0.0282 | 0.0420 | 0.0584 | 0.0845 | 0.1112 | 32% |
| Li–Li | 3.218 | 1 | 0.0236 | 0.0282 | 0.0420 | 0.0585 | 0.0846 | 0.1114 | 32% |
| Li–Li | 3.220 | 1 | 0.0241 | 0.0292 | 0.0439 | 0.0612 | 0.0887 | 0.1168 | 30% |
| Li–Li | 3.221 | 1 | 0.0241 | 0.0292 | 0.0440 | 0.0614 | 0.0889 | 0.1171 | 30% |
| Li–Zr | 3.192 | 2 | 0.0103 | 0.0115 | 0.0159 | 0.0214 | 0.0305 | 0.0398 | 38% |
| Li–Zr | 3.203 | 1 | 0.0108 | 0.0121 | 0.0168 | 0.0228 | 0.0325 | 0.0426 | 41% |
| Li–Zr | 3.210 | 1 | 0.0109 | 0.0128 | 0.0183 | 0.0251 | 0.0359 | 0.0471 | 37% |
| Li–Zr | 3.211 | 1 | 0.0109 | 0.0128 | 0.0183 | 0.0251 | 0.0359 | 0.0471 | 37% |
| Li–Zr | 3.212 | 2 | 0.0104 | 0.0117 | 0.0161 | 0.0218 | 0.0311 | 0.0406 | 38% |
| Li–Zr | 3.214 | 2 | 0.0109 | 0.0125 | 0.0176 | 0.0240 | 0.0343 | 0.0450 | 38% |
| Li–Zr | 3.221 | 1 | 0.0113 | 0.0128 | 0.0182 | 0.0249 | 0.0356 | 0.0467 | 40% |
| Li–Zr | 3.260 | 2 | 0.0108 | 0.0122 | 0.0171 | 0.0233 | 0.0333 | 0.0436 | 37% |
| Li–Zr | 3.298 | 2 | 0.0114 | 0.0131 | 0.0187 | 0.0256 | 0.0367 | 0.0482 | 36% |
| Ti–Ti | 2.987 | 2 | 0.0039 | 0.0050 | 0.0077 | 0.0109 | 0.0159 | 0.0210 | 46% |
| Ti–Ti | 3.039 | 1 | 0.0042 | 0.0054 | 0.0085 | 0.0121 | 0.0176 | 0.0233 | 41% |
| Ti–Ti | 3.039 | 1 | 0.0042 | 0.0054 | 0.0085 | 0.0121 | 0.0177 | 0.0234 | 41% |
| Ti–Ti | 3.139 | 1 | 0.0043 | 0.0058 | 0.0093 | 0.0132 | 0.0194 | 0.0257 | 36% |
| Zr–Ti | 2.977 | 1 | 0.0030 | 0.0038 | 0.0059 | 0.0084 | 0.0122 | 0.0161 | 66% |
| Zr–Ti | 2.996 | 1 | 0.0030 | 0.0039 | 0.0061 | 0.0087 | 0.0127 | 0.0168 | 65% |
| Zr–Ti | 3.001 | 2 | 0.0032 | 0.0041 | 0.0066 | 0.0093 | 0.0137 | 0.0180 | 61% |
| Zr–Ti | 3.013 | 2 | 0.0031 | 0.0039 | 0.0062 | 0.0088 | 0.0129 | 0.0170 | 62% |
| Zr–Ti | 3.017 | 2 | 0.0033 | 0.0043 | 0.0069 | 0.0098 | 0.0143 | 0.0189 | 60% |
| Zr–Ti | 3.025 | 2 | 0.0032 | 0.0040 | 0.0064 | 0.0091 | 0.0133 | 0.0176 | 62% |
| Zr–Ti | 3.034 | 2 | 0.0032 | 0.0041 | 0.0065 | 0.0093 | 0.0135 | 0.0179 | 57% |
| Zr–Ti | 3.040 | 2 | 0.0032 | 0.0042 | 0.0066 | 0.0094 | 0.0138 | 0.0182 | 57% |
| Zr–Zr | 3.004 | 1 | 0.0024 | 0.0031 | 0.0050 | 0.0071 | 0.0105 | 0.0138 | 60% |
| Zr–Zr | 3.013 | 1 | 0.0024 | 0.0031 | 0.0051 | 0.0072 | 0.0106 | 0.0141 | 60% |
| Zr–Zr | 3.039 | 1 | 0.0024 | 0.0033 | 0.0055 | 0.0079 | 0.0115 | 0.0153 | 59% |
| Zr–Zr | 3.039 | 1 | 0.0025 | 0.0034 | 0.0056 | 0.0080 | 0.0118 | 0.0156 | 54% |
| Zr–Zr | 3.039 | 1 | 0.0025 | 0.0034 | 0.0056 | 0.0080 | 0.0117 | 0.0155 | 54% |
| Zr–Zr | 3.039 | 1 | 0.0024 | 0.0033 | 0.0055 | 0.0079 | 0.0116 | 0.0154 | 59% |
| Zr–Zr | 3.114 | 2 | 0.0026 | 0.0037 | 0.0062 | 0.0089 | 0.0131 | 0.0174 | 51% |
| Zr–Zr | 3.114 | 2 | 0.0026 | 0.0037 | 0.0062 | 0.0089 | 0.0131 | 0.0174 | 51% |

Where a shell is narrow, a measurement sees its thermal σ² and the static variance of its lengths added together. By kind, and split at any gap of over 0.2 Å, these are:

| Pair | Contacts in the primitive cell | Mean length (Å) | Static variance (Å²) | Thermal σ² at 20 K (Å²) | At 300 K | Range of lengths (Å) | Range of σ² at 300 K |
| --- | --- | --- | --- | --- | --- | --- | --- |
| Li–Li | 233 | 3.062 | 0.0027 | 0.0206 | 0.0449 | 2.878 to 3.221 | 0.0311 to 0.0614 |
| Li–Zr | 14 | 3.228 | 0.0012 | 0.0108 | 0.0236 | 3.192 to 3.298 | 0.0214 to 0.0256 |
| Ti–Ti | 5 | 3.038 | 0.0031 | 0.0041 | 0.0119 | 2.987 to 3.139 | 0.0109 to 0.0132 |
| Zr–Ti | 14 | 3.017 | 0.0003 | 0.0031 | 0.0092 | 2.977 to 3.040 | 0.0084 to 0.0098 |
| Zr–Zr | 10 | 3.063 | 0.0019 | 0.0025 | 0.0082 | 3.004 to 3.114 | 0.0071 to 0.0089 |

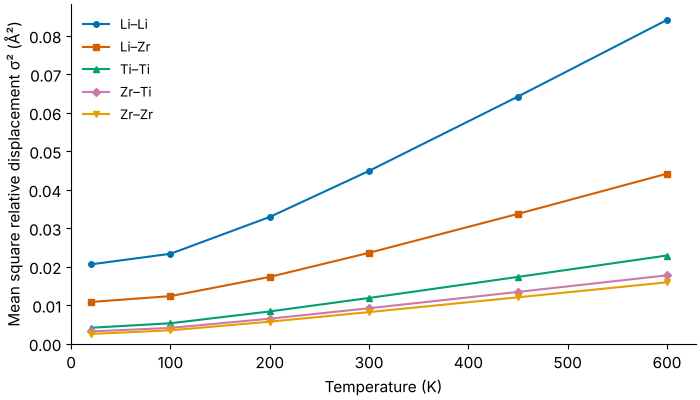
The mean σ² of each kind of near contact in F3. A stiff bond has a small value that rises slowly.

#### Pair distribution

Every pair within 13.5 Å adds a Gaussian of variance σ² at its distance. With ρᵢⱼ(r) the pairs of two elements per Å and per atom, each counted from both of its atoms, ρ the atoms per Å³ and w an element's weight, G(r) = Σ wᵢ·wⱼ·ρᵢⱼ(r)/(⟨w⟩²·r) − 4πr·ρ. Here ρ = 1/20.384. For X-rays w is taken as the atomic number, and for neutrons it is the natural element's scattering length in pymatgen's table. That length is negative for Li and Ti, whose pairs with the other elements give negative peaks. At 300 K, in 1/Å²:

| r (Å) | X-rays | neutrons |
| --- | --- | --- |
| 1.20 | −0.74 | −0.74 |
| 1.30 | −0.80 | −0.80 |
| 1.40 | −0.86 | −0.86 |
| 1.50 | −0.92 | −0.92 |
| 1.60 | −0.99 | −0.99 |
| 1.70 | −1.05 | −1.05 |
| 1.80 | −1.11 | −1.11 |
| 1.90 | −1.17 | −1.17 |
| 2.00 | −1.23 | −1.23 |
| 2.10 | −1.29 | −1.29 |
| 2.20 | −1.36 | −1.35 |
| 2.30 | −1.42 | −1.38 |
| 2.40 | −1.47 | −1.31 |
| 2.50 | −1.50 | −0.91 |
| 2.60 | −1.47 | 0.28 |
| 2.70 | −1.22 | 2.74 |
| 2.80 | 1.07 | 6.15 |
| 2.90 | 13.23 | 10.07 |
| 3.00 | 32.24 | 17.49 |
| 3.10 | 28.13 | 20.37 |
| 3.20 | 10.01 | 11.64 |
| 3.30 | 1.11 | 3.05 |
| 3.40 | −1.09 | −0.21 |
| 3.50 | −1.78 | −1.21 |
| 3.60 | −2.09 | −1.61 |
| 3.70 | −2.22 | −1.70 |
| 3.80 | −2.26 | −1.47 |
| 3.90 | −2.15 | −0.91 |
| 4.00 | −1.31 | 0.09 |
| 4.10 | 1.47 | 1.75 |
| 4.20 | 5.72 | 3.63 |
| 4.30 | 6.89 | 3.76 |
| 4.40 | 3.36 | 1.86 |
| 4.50 | −0.34 | 0.18 |
| 4.60 | −1.91 | −0.51 |
| 4.70 | −2.18 | −0.67 |
| 4.80 | −1.62 | −0.61 |
| 4.90 | −0.48 | 0.18 |
| 5.00 | 1.87 | 2.68 |
| 5.10 | 8.14 | 5.67 |
| 5.20 | 16.39 | 5.96 |
| 5.30 | 16.58 | 4.58 |
| 5.40 | 7.93 | 4.02 |
| 5.50 | 1.39 | 3.82 |
| 5.60 | 1.10 | 4.79 |
| 5.70 | 5.60 | 8.20 |
| 5.80 | 11.28 | 12.97 |
| 5.90 | 12.66 | 15.22 |
| 6.00 | 9.84 | 14.23 |
| 6.10 | 5.41 | 10.49 |
| 6.20 | 0.52 | 4.67 |
| 6.30 | −2.30 | 0.70 |
| 6.40 | −3.07 | −0.66 |
| 6.50 | −2.69 | −0.56 |
| 6.60 | −0.52 | 0.77 |
| 6.70 | 3.39 | 2.89 |
| 6.80 | 5.28 | 3.97 |
| 6.90 | 2.90 | 3.28 |
| 7.00 | 0.52 | 3.26 |
| 7.10 | 2.15 | 6.10 |
| 7.20 | 6.34 | 10.28 |
| 7.30 | 8.18 | 11.18 |
| 7.40 | 6.02 | 7.80 |
| 7.50 | 3.34 | 4.70 |
| 7.60 | 2.74 | 3.40 |
| 7.70 | 3.63 | 2.00 |
| 7.80 | 5.64 | 1.17 |
| 7.90 | 9.46 | 2.75 |
| 8.00 | 12.46 | 5.58 |

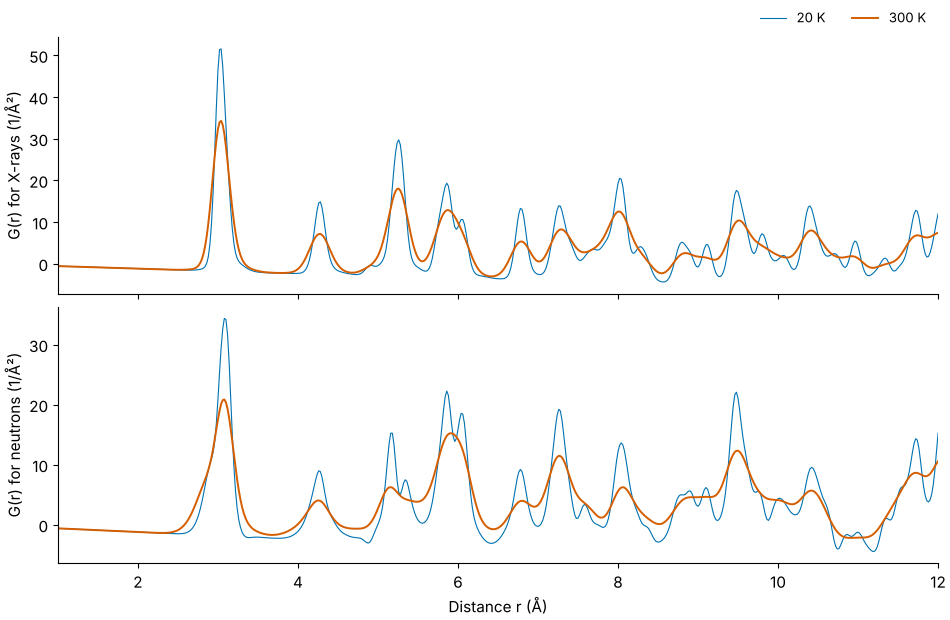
The reduced pair distribution function of F3 at 20 and 300 K, weighted for X-rays and for neutrons. The peaks' widths come from harmonic vibration alone, with no instrument's blur.

#### Kinetic energies and isotopes

An atom's kinetic energy K is half of its share of every mode's energy, and its mean force constant is its mass times its mean square angular frequency. K exceeds the classical 3kT/2 by an amount that, when hot, goes as the force constant over the mass, so among one element's sites the stiffest draws the heavy isotopes most. Modes too soft to count elsewhere are given their classical energy here. For a nominal isotope one unit heavier than the element's mean mass m, whether or not it has one, ln β = (K/kT − 3/2)/(m + 1), to first order in the mass. For the first site below at 300 K that is (42.715/25.852 − 1.5)/(6.94 + 1) = 19.18×10⁻³. Between two phases at equilibrium the difference of their 1000 ln β is the vibrational part of the fractionation, per thousand. In the heaviest elements the nucleus's size matters more.

| Element | Atoms | Nearest neighbour (Å) | K at 20 K (meV) | K at 300 K | K at 600 K | Force constant (N/m) | 1000 ln β at 300 K | At 600 K |
| --- | --- | --- | --- | --- | --- | --- | --- | --- |
| Li | 1 | 3.039 | 20.693 | 42.715 | 79.563 | 22 | 19.18 | 4.89 |
| Li | 1 | 3.039 | 20.725 | 42.724 | 79.568 | 22 | 19.23 | 4.90 |
| Li | 1 | 2.937 | 20.387 | 42.642 | 79.527 | 22 | 18.82 | 4.80 |
| Li | 1 | 3.039 | 20.705 | 42.717 | 79.565 | 22 | 19.19 | 4.89 |
| Li | 1 | 3.018 | 20.771 | 42.743 | 79.578 | 22 | 19.31 | 4.92 |
| Li | 1 | 2.878 | 20.049 | 42.533 | 79.470 | 21 | 18.29 | 4.66 |
| Li | 1 | 3.028 | 20.417 | 42.613 | 79.511 | 22 | 18.69 | 4.76 |
| Li | 1 | 3.030 | 20.507 | 42.652 | 79.531 | 22 | 18.87 | 4.81 |
| Li | 1 | 2.997 | 24.149 | 43.902 | 80.177 | 29 | 24.96 | 6.38 |
| Li | 1 | 2.961 | 20.404 | 42.634 | 79.522 | 22 | 18.79 | 4.79 |
| Li | 1 | 2.923 | 23.313 | 43.590 | 80.015 | 27 | 23.44 | 5.99 |
| Li | 1 | 3.026 | 20.649 | 42.699 | 79.555 | 22 | 19.10 | 4.87 |
| Li | 1 | 2.901 | 20.127 | 42.543 | 79.475 | 21 | 18.34 | 4.68 |
| Li | 1 | 2.878 | 20.556 | 42.774 | 79.597 | 23 | 19.47 | 4.97 |
| Li | 1 | 3.018 | 20.668 | 42.706 | 79.559 | 22 | 19.14 | 4.88 |
| Li | 1 | 3.025 | 20.463 | 42.641 | 79.525 | 22 | 18.82 | 4.80 |
| Li | 1 | 3.039 | 20.718 | 42.722 | 79.567 | 22 | 19.22 | 4.90 |
| Li | 1 | 3.020 | 20.724 | 42.736 | 79.575 | 22 | 19.28 | 4.92 |
| Li | 1 | 2.900 | 20.598 | 42.810 | 79.616 | 23 | 19.64 | 5.02 |
| Li | 1 | 3.036 | 20.504 | 42.651 | 79.530 | 22 | 18.87 | 4.81 |
| Li | 1 | 3.039 | 20.739 | 42.732 | 79.572 | 22 | 19.26 | 4.91 |
| Li | 1 | 3.039 | 20.694 | 42.714 | 79.563 | 22 | 19.17 | 4.89 |
| Li | 1 | 3.035 | 20.770 | 42.748 | 79.581 | 22 | 19.34 | 4.93 |
| Li | 1 | 3.039 | 20.717 | 42.725 | 79.569 | 22 | 19.23 | 4.90 |
| Li | 1 | 3.039 | 20.724 | 42.726 | 79.569 | 22 | 19.23 | 4.90 |
| Li | 1 | 3.013 | 20.815 | 42.761 | 79.588 | 23 | 19.40 | 4.95 |
| Li | 1 | 3.020 | 20.786 | 42.732 | 79.573 | 22 | 19.26 | 4.91 |
| Li | 1 | 3.029 | 20.667 | 42.707 | 79.559 | 22 | 19.14 | 4.88 |
| Li | 1 | 2.997 | 22.608 | 43.343 | 79.887 | 26 | 22.24 | 5.68 |
| Li | 1 | 2.900 | 20.140 | 42.548 | 79.478 | 21 | 18.37 | 4.68 |
| Li | 1 | 3.012 | 22.171 | 43.200 | 79.813 | 25 | 21.54 | 5.50 |
| Li | 1 | 3.036 | 20.707 | 42.721 | 79.567 | 22 | 19.21 | 4.90 |
| Li | 1 | 2.960 | 20.404 | 42.634 | 79.522 | 22 | 18.79 | 4.79 |
| Li | 1 | 2.982 | 19.425 | 42.240 | 79.317 | 19 | 16.87 | 4.29 |
| Li | 1 | 3.013 | 20.652 | 42.700 | 79.556 | 22 | 19.11 | 4.87 |
| Li | 1 | 3.025 | 20.668 | 42.708 | 79.560 | 22 | 19.15 | 4.88 |
| Li | 1 | 3.039 | 20.699 | 42.717 | 79.564 | 22 | 19.19 | 4.89 |
| Li | 1 | 3.039 | 20.719 | 42.723 | 79.568 | 22 | 19.22 | 4.90 |
| Li | 1 | 3.000 | 19.805 | 42.363 | 79.381 | 20 | 17.47 | 4.44 |
| Li | 1 | 3.026 | 20.788 | 42.749 | 79.581 | 22 | 19.35 | 4.93 |
| Ti | 1 | 2.977 | 16.503 | 41.260 | 78.811 | 96 | 1.96 | 0.50 |
| Ti | 1 | 2.987 | 16.502 | 41.259 | 78.811 | 96 | 1.96 | 0.50 |
| Zr | 1 | 2.996 | 12.024 | 40.184 | 78.265 | 103 | 0.59 | 0.15 |
| Zr | 1 | 3.004 | 12.229 | 40.215 | 78.281 | 105 | 0.60 | 0.15 |
| Zr | 1 | 3.013 | 12.322 | 40.237 | 78.291 | 107 | 0.61 | 0.15 |
| Zr | 1 | 2.977 | 12.136 | 40.210 | 78.278 | 105 | 0.60 | 0.15 |

### Limits

As a test, six supercells were drawn from the harmonic phonons' own distribution of displacements, with zero-point motion. This is the rms force that the harmonic constants miss in them, as a share of the whole, at the first of 100, 300 and 600 K where it passes 40%. The test's supercell is smaller than the phonons', and has harmonic constants of its own. A large share need not shift an element's mean frequency much.

| T (K) | All atoms of F3 | Li | Ti | Zr |
| --- | --- | --- | --- | --- |
| 600 | 40% | 45% | 28% | 29% |

The motion is harmonic, so the peaks are symmetric. These values have no error bar of their own. For these phonons DFT's structure of F3 was relaxed afresh in the learned potential, which changed it by −1.8% in volume and up to 0.78 Å in an atom's place. The phonons are those of the result, which can differ from the search's structure too. In F3 40% of the rms force at 600 K isn't harmonic, so its values at that temperature and above are rough.

## Optical properties of Li20Zr2Ti in polymorph F3

Values are weighted means over 2 orderings of this polymorph, ordering F3-1 (P1) (97%) and ordering F3-4 (P1) (3%), which together stand for 100% of its weight at 300 K. Each one's share includes the orderings that it stands for, which have no DFT of their own.

### Ordering F3-1 (P1)

#### Set-up

The cell has 46 atoms, and these vectors in Å, which fix the axes x, y and z and all fractional coordinates: a₁ = (3.0222, 0.0320, 0.0000); a₂ = (1.5359, 5.7438, -0.0119); a₃ = (0.1423, 0.6082, 55.1404). The ground state is that of r²SCAN+rVV10 in VASP, at 600 eV on an 11×6×1 mesh, with 192 valence electrons.

```
       N       E                     dE             d eps       ncg     rms          rms(c)
DAV:   1     0.196097938569E+04    0.19610E+04   -0.10836E+05 12496   0.149E+03
DAV:   2     0.495778643244E+01   -0.19560E+04   -0.18652E+04 13432   0.683E+02
DAV:   3    -0.360474157785E+03   -0.36543E+03   -0.35259E+03 17432   0.279E+02
DAV:   4    -0.375025367477E+03   -0.14551E+02   -0.13834E+02 16264   0.672E+01
DAV:   5    -0.375828015319E+03   -0.80265E+00   -0.78673E+00 17736   0.139E+01
DAV:   6    -0.375864162866E+03   -0.36148E-01   -0.35861E-01 17784   0.340E+00    0.742E+01
DAV:   7    -0.376597971552E+03   -0.73381E+00   -0.18193E+02 13112   0.302E+01    0.472E+01
DAV:   8    -0.290710638614E+03    0.85887E+02   -0.17093E+02 16424   0.261E+01    0.580E+01
DAV:   9    -0.294145989149E+03   -0.34354E+01   -0.18335E+01 14312   0.128E+01    0.467E+01
DAV:  10    -0.296007048180E+03   -0.18611E+01   -0.34580E+01 14728   0.141E+01    0.315E+01
DAV:  11    -0.296899840832E+03   -0.89279E+00   -0.36925E+01 15544   0.155E+01    0.181E+01
DAV:  12    -0.294156298381E+03    0.27435E+01   -0.99804E+00 15840   0.753E+00    0.162E+01
DAV:  13    -0.296398993328E+03   -0.22427E+01   -0.98327E-01 16456   0.326E+00    0.194E+01
DAV:  14    -0.292634567226E+03    0.37644E+01   -0.36430E+00 14952   0.314E+00    0.150E+01
DAV:  15    -0.290591843873E+03    0.20427E+01   -0.24604E+00 15264   0.592E+00    0.117E+01
DAV:  16    -0.289909521315E+03    0.68232E+00   -0.43642E+00 15184   0.413E+00    0.968E+00
DAV:  17    -0.288986452647E+03    0.92307E+00   -0.20887E+00 15560   0.494E+00    0.586E+00
DAV:  18    -0.288584151229E+03    0.40230E+00   -0.13633E+00 15400   0.474E+00    0.310E+00
DAV:  19    -0.288503800905E+03    0.80350E-01   -0.25788E-01 16584   0.170E+00    0.248E+00
DAV:  20    -0.288568566220E+03   -0.64765E-01   -0.23718E-01 14432   0.940E-01    0.293E+00
DAV:  21    -0.288489265070E+03    0.79301E-01   -0.85344E-02 15800   0.707E-01    0.232E+00
DAV:  22    -0.288558381479E+03   -0.69116E-01   -0.10131E-01 14840   0.502E-01    0.285E+00
DAV:  23    -0.288438651902E+03    0.11973E+00   -0.12083E-01 15568   0.888E-01    0.161E+00
DAV:  24    -0.288378338794E+03    0.60313E-01   -0.11104E-01 15984   0.104E+00    0.785E-01
DAV:  25    -0.288369253242E+03    0.90856E-02   -0.10498E-02 15920   0.409E-01    0.555E-01
DAV:  26    -0.288364899098E+03    0.43541E-02   -0.25647E-03 16536   0.163E-01    0.478E-01
DAV:  27    -0.288359298725E+03    0.56004E-02   -0.72553E-03 15912   0.299E-01    0.304E-01
DAV:  28    -0.288360752903E+03   -0.14542E-02   -0.32690E-03 15848   0.212E-01    0.235E-01
DAV:  29    -0.288358457589E+03    0.22953E-02   -0.19903E-03 15488   0.123E-01    0.150E-01
DAV:  30    -0.288358197810E+03    0.25978E-03   -0.26671E-04 12904   0.575E-02    0.137E-01
DAV:  31    -0.288356613079E+03    0.15847E-02   -0.12582E-03 12200   0.885E-02    0.106E-01
DAV:  32    -0.288357366861E+03   -0.75378E-03   -0.17793E-04 14760   0.581E-02    0.655E-02
DAV:  33    -0.288357100158E+03    0.26670E-03   -0.46259E-05  7944   0.346E-02    0.550E-02
DAV:  34    -0.288357418540E+03   -0.31838E-03   -0.90707E-05 12144   0.405E-02    0.357E-02
DAV:  35    -0.288357243920E+03    0.17462E-03   -0.12518E-04  6968   0.392E-02    0.180E-02
DAV:  36    -0.288357019692E+03    0.22423E-03   -0.69750E-05  7744   0.319E-02    0.116E-02
DAV:  37    -0.288357064842E+03   -0.45150E-04   -0.68850E-06  6392   0.319E-02    0.762E-03
DAV:  38    -0.288357000384E+03    0.64458E-04   -0.47770E-06  6248   0.244E-02    0.101E-02
DAV:  39    -0.288357081292E+03   -0.80908E-04   -0.15986E-05  6200   0.227E-02    0.437E-03
DAV:  40    -0.288357123792E+03   -0.42500E-04   -0.26207E-06  6144   0.182E-02    0.273E-03
DAV:  41    -0.288357094139E+03    0.29653E-04   -0.26105E-06  6080   0.154E-02    0.329E-03
DAV:  42    -0.288357125159E+03   -0.31020E-04   -0.30239E-06  6056   0.146E-02    0.230E-03
DAV:  43    -0.288357107869E+03    0.17290E-04   -0.13028E-06  6000   0.129E-02    0.227E-03
DAV:  44    -0.288357104854E+03    0.30145E-05   -0.87751E-07  5928   0.102E-02
   1 F= -.28835710E+03 E0= -.28829938E+03  d E =-.115450E+00
```

Its density was then held while many empty bands were found on other meshes. ε₂ is the sum of the squared dipoles of all the vertical transitions at each energy, broadened by Gaussians of 0.2 eV, and ε₁ follows from it by the Kramers–Kronig relation. This treats electrons and holes as independent, so it has no excitons, no local fields and no transitions that need a phonon. These are the optical run's main settings.

```
ENCUT = 600
NBANDS = 364
ISMEAR = 0
SIGMA = 0.2
METAGGA = R2SCAN
LUSE_VDW = True
BPARAM = 11.95
CPARAM = 0.0093
ICHARG = 11
LOPTICS = True
OMEGAMAX = 120
NEDOS = 12001
CSHIFT = 0.01
```

#### Convergence

Bands cross the Fermi level, so there is no gap, and the free electrons screen light with a plasma energy ωp, which their velocities at the Fermi level set. The run has no spin. Magnetic order or a larger cell, which it doesn't allow, could open a gap. A run is complete up to its top band's lowest level, measured from the Fermi level, and VASP rounds the number of bands up to suit its processors.

On the 7×4×2 mesh VASP gives this tensor of ωp², in eV²:

```
 plasma frequency squared (from intraband transitions)
      17.502       5.905       0.031
       5.905      17.587       0.177
       0.031       0.177       3.665
```

On the 8×4×2 mesh VASP gives this tensor of ωp², in eV²:

```
 plasma frequency squared (from intraband transitions)
      22.102      -2.632      -0.252
      -2.632      23.314      -0.007
      -0.252      -0.007       2.884
```

On the 9×5×2 mesh VASP gives this tensor of ωp², in eV²:

```
 plasma frequency squared (from intraband transitions)
      21.611      -0.707      -0.121
      -0.707      22.121       0.169
      -0.121       0.169       3.549
```

| Mesh | Distinct points | Bands | Complete to (eV) | ωp² along x (eV²) | Along y | Along z |
| --- | --- | --- | --- | --- | --- | --- |
| 7×4×2 | 30 | 368 | 20.48 | 17.50 | 17.59 | 3.67 |
| 8×4×2 | 36 | 368 | 20.49 | 22.10 | 23.31 | 2.88 |
| 9×5×2 | 46 | 368 | 20.56 | 21.61 | 22.12 | 3.55 |

A metal's sums are rough, so the meshes are averaged. The free electrons add −ωp² / (ω (ω + iγ)) to the tensor, with an assumed damping γ of 0.1 eV. VASP's mean ωp² is 14.926 eV², whose root is 3.86 eV. That is rough, and its filling is smeared by 0.2 eV. The calculation of the carriers, which interpolates the bands to a far denser mesh, gave principal plasma energies of 1.538, 3.303 and 4.181 eV. Those are used from here on, along their own axes: 1.538 eV along (0.00, 0.00, 1.00), 3.303 eV along (-0.03, 1.00, 0.00) and 4.181 eV along (1.00, 0.03, 0.00).

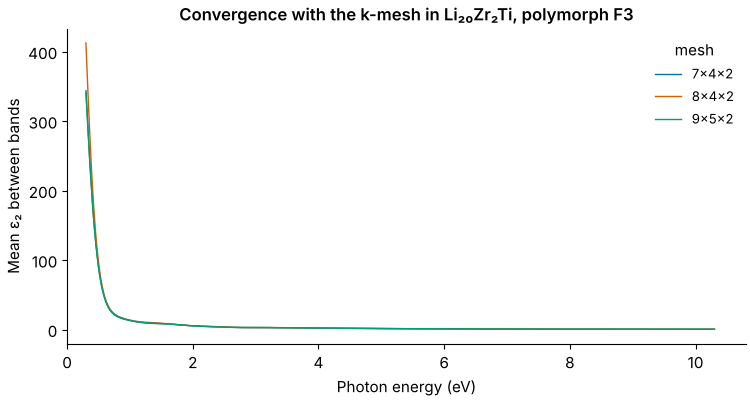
Ordering F3-1 (P1). The mean ε₂ of transitions between bands on each k-mesh, as calculated, with no shift and no further smoothing.

#### The spectrum

 These are rows of VASP's imaginary part, every 0.1 eV and then every 0.5, on the 9×5×2 mesh, which has only the transitions between bands.

```
  frequency dependent IMAGINARY DIELECTRIC FUNCTION (independent particle, no local field effects) density-density
     E(ev)      X         Y         Z
    0.100000  201.625467  504.939237  442.689434
    0.200000  242.118083  566.777295  609.676074
    0.300000  169.371268  345.807043  506.699479
    0.400000   94.679897  156.033670  307.410441
    0.500000   52.516305   69.587886  147.519229
    0.600000   31.992263   38.107687   63.676343
    0.700000   21.523531   25.820281   31.888630
    0.800000   15.893003   20.008888   21.798773
    0.900000   12.892646   16.747462   17.533925
    1.000000   11.284325   14.639688   14.092826
    1.100000   10.410796   13.020725   11.095696
    1.200000   10.024200   11.554846    9.134981
    1.300000   10.002190   10.209827    8.198248
    1.400000   10.205214    9.093827    7.722345
    1.500000   10.443272    8.220826    7.171125
    1.600000   10.499732    7.483952    6.351322
    1.700000   10.145534    6.785150    5.391292
    1.800000    9.291487    6.123055    4.534720
    1.900000    8.120651    5.594118    3.936047
    2.000000    6.914479    5.281867    3.604460
    2.100000    5.872561    5.102407    3.450708
    2.200000    5.097273    4.861415    3.337875
    2.300000    4.577953    4.490843    3.172586
    2.400000    4.211828    4.087664    2.967859
    2.500000    3.898544    3.755938    2.780274
    2.600000    3.601290    3.528956    2.640075
    2.700000    3.334212    3.391502    2.552209
    2.800000    3.112307    3.336481    2.503650
    2.900000    2.932580    3.387348    2.466498
    3.000000    2.796862    3.495521    2.417724
    3.100000    2.712250    3.507222    2.361140
    3.200000    2.659321    3.351063    2.325688
    3.300000    2.590007    3.110619    2.322182
    3.400000    2.480387    2.892280    2.326355
    3.500000    2.361379    2.746474    2.318636
    3.600000    2.260434    2.652273    2.287377
    3.700000    2.163055    2.559676    2.217283
    3.800000    2.061931    2.461668    2.126761
    3.900000    1.979416    2.379761    2.064121
    4.000000    1.929725    2.302844    2.036185
    4.100000    1.906692    2.206620    2.001672
    4.200000    1.893629    2.105306    1.937510
    4.300000    1.865084    2.031789    1.853015
    4.400000    1.809279    1.988978    1.765831
    4.500000    1.735800    1.941113    1.693012
    4.600000    1.653859    1.860241    1.633276
    4.700000    1.569144    1.760137    1.578183
    4.800000    1.493047    1.659458    1.533503
    4.900000    1.434929    1.558070    1.499182
    5.000000    1.390322    1.464615    1.455343
    5.100000    1.348285    1.395729    1.378337
    5.200000    1.302833    1.350246    1.265401
    5.300000    1.250179    1.314740    1.142361
    5.400000    1.193370    1.278777    1.042282
    5.500000    1.148764    1.231847    0.979917
    5.600000    1.128073    1.168917    0.952874
    5.700000    1.121546    1.097889    0.958135
    5.800000    1.115222    1.030496    0.991658
    5.900000    1.108229    0.979839    1.025189
    6.000000    1.097172    0.958378    1.015502
    6.100000    1.068122    0.960071    0.956934
    6.200000    1.013917    0.960156    0.887185
    6.300000    0.946743    0.942306    0.838669
    6.400000    0.889487    0.908136    0.813179
    6.500000    0.854913    0.866713    0.805992
    6.600000    0.835292    0.830219    0.822504
    6.700000    0.814888    0.805521    0.854779
    6.800000    0.788988    0.788502    0.871655
    6.900000    0.763370    0.770718    0.849408
    7.000000    0.740604    0.745762    0.797784
    7.100000    0.717568    0.713285    0.745604
    7.200000    0.691360    0.678513    0.709393
    7.300000    0.661188    0.645427    0.688458
    7.400000    0.630029    0.615180    0.677207
    7.500000    0.604389    0.592968    0.667389
    7.600000    0.587126    0.583719    0.651127
    7.700000    0.573858    0.580952    0.630450
    7.800000    0.558072    0.573740    0.614534
    7.900000    0.537864    0.560544    0.604681
    8.000000    0.518036    0.546153    0.593881
    8.100000    0.505205    0.530899    0.581031
    8.200000    0.500742    0.512542    0.571847
    8.300000    0.499939    0.491920    0.567839
    8.400000    0.499364    0.471713    0.564235
    8.500000    0.500041    0.456372    0.554734
    8.600000    0.503018    0.449096    0.537189
    8.700000    0.507455    0.444916    0.517421
    8.800000    0.510221    0.435563    0.502643
    8.900000    0.506101    0.420643    0.494203
    9.000000    0.492857    0.405993    0.490430
    9.100000    0.474242    0.395151    0.489183
    9.200000    0.456377    0.387427    0.485913
    9.300000    0.442106    0.380983    0.475882
    9.400000    0.428294    0.375450    0.460163
    9.500000    0.410306    0.371833    0.445907
    9.600000    0.389346    0.370711    0.439307
    9.700000    0.371469    0.371617    0.442165
    9.800000    0.360765    0.374900    0.453742
    9.900000    0.356833    0.382141    0.468289
   10.000000    0.357497    0.393802    0.476030
   10.100000    0.362921    0.408179    0.474096
   10.200000    0.374904    0.421493    0.469340
   10.300000    0.391921    0.429741    0.469453
   10.500000    0.419628    0.427978    0.486251
   11.000000    0.380701    0.400698    0.523508
   11.500000    0.332005    0.348977    0.477373
   12.000000    0.308583    0.323302    0.409023
   12.500000    0.278240    0.274214    0.342527
   13.000000    0.248988    0.257506    0.291927
   13.500000    0.228768    0.230570    0.264242
   14.000000    0.204052    0.214182    0.225142
   14.500000    0.191355    0.196313    0.216789
   15.000000    0.166837    0.183791    0.193792
   15.500000    0.161737    0.163056    0.162207
   16.000000    0.139367    0.146304    0.136750
   16.500000    0.119249    0.120370    0.134334
   17.000000    0.110917    0.108974    0.116448
   17.500000    0.107696    0.102127    0.107363
   18.000000    0.091959    0.081559    0.099862
   18.500000    0.085420    0.072891    0.093061
   19.000000    0.071535    0.064139    0.078112
   19.500000    0.059740    0.050576    0.060840
   20.000000    0.047572    0.043868    0.050153
```

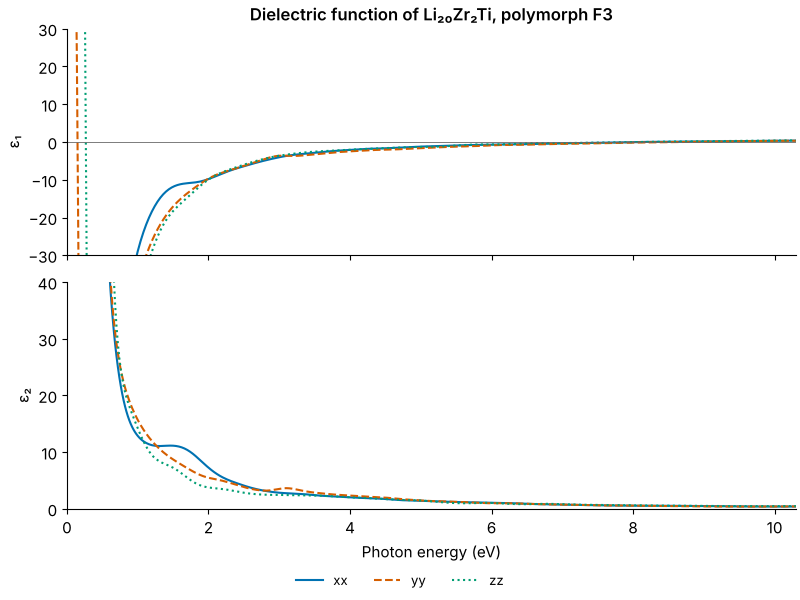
Ordering F3-1 (P1). The real (top) and imaginary (bottom) diagonal parts of the dielectric tensor from independent transitions in r²SCAN+rVV10, with the free electrons' term. It is drawn from 0.1 eV, with the scales cut.

The table gives the tensor that results, in the axes above, each value as a mean over 0.02 eV. The complex index is n + ik = √ε, the absorption coefficient is α = 4πk/λ, and the reflectance face on is |(√ε − 1)/(√ε + 1)|². In the table n, k and α are those of the mean of the tensor's diagonal, and R is the mean over its three principal polarisations.

| Energy (eV) | ε₁ xx | ε₁ yy | ε₁ zz | ε₂ xx | ε₂ yy | ε₂ zz | n | k | α (1/µm) | R (%) |
| --- | --- | --- | --- | --- | --- | --- | --- | --- | --- | --- |
| 0.2 | -268.97 | -132.18 | 212.98 | 477.78 | 741.67 | 637.92 | 16.727 | 18.507 | 37.52 | 90.4 |
| 0.3 | -227.92 | -285.67 | -81.30 | 264.39 | 416.08 | 518.59 | 11.133 | 17.951 | 54.58 | 90.9 |
| 0.4 | -179.63 | -249.86 | -206.41 | 135.15 | 182.64 | 312.94 | 6.580 | 15.977 | 64.77 | 91.9 |
| 0.5 | -128.63 | -170.63 | -199.66 | 70.84 | 80.43 | 150.02 | 3.740 | 13.427 | 68.05 | 92.8 |
| 0.6 | -91.51 | -114.36 | -146.65 | 41.47 | 43.61 | 64.81 | 2.256 | 11.072 | 67.33 | 93.1 |
| 0.7 | -66.68 | -80.55 | -99.77 | 26.94 | 29.17 | 32.26 | 1.599 | 9.213 | 65.37 | 92.8 |
| 0.8 | -49.59 | -59.88 | -70.43 | 19.17 | 22.36 | 21.74 | 1.342 | 7.859 | 63.73 | 91.9 |
| 0.9 | -37.52 | -46.62 | -53.54 | 15.02 | 18.43 | 17.42 | 1.231 | 6.886 | 62.81 | 90.4 |
| 1.0 | -28.96 | -37.60 | -43.00 | 12.87 | 15.68 | 14.22 | 1.158 | 6.153 | 62.37 | 88.8 |
| 1.1 | -22.85 | -31.10 | -35.27 | 11.75 | 13.61 | 11.44 | 1.102 | 5.564 | 62.03 | 87.1 |
| 1.2 | -18.42 | -26.22 | -29.06 | 11.22 | 11.98 | 9.48 | 1.074 | 5.072 | 61.68 | 85.1 |
| 1.3 | -15.26 | -22.45 | -24.23 | 11.07 | 10.66 | 8.41 | 1.076 | 4.669 | 61.52 | 82.9 |
| 1.4 | -13.13 | -19.47 | -20.73 | 11.11 | 9.59 | 7.82 | 1.091 | 4.355 | 61.80 | 80.8 |
| 1.5 | -11.86 | -17.09 | -18.29 | 11.13 | 8.70 | 7.24 | 1.096 | 4.116 | 62.58 | 79.1 |
| 1.6 | -11.21 | -15.18 | -16.42 | 10.92 | 7.91 | 6.43 | 1.072 | 3.927 | 63.68 | 78.2 |
| 1.7 | -10.92 | -13.59 | -14.72 | 10.38 | 7.16 | 5.48 | 1.021 | 3.758 | 64.74 | 77.8 |
| 1.8 | -10.74 | -12.18 | -13.01 | 9.49 | 6.45 | 4.63 | 0.955 | 3.590 | 65.49 | 77.6 |
| 1.9 | -10.40 | -10.87 | -11.37 | 8.37 | 5.87 | 4.05 | 0.892 | 3.417 | 65.80 | 77.2 |
| 2.0 | -9.83 | -9.71 | -9.95 | 7.25 | 5.47 | 3.75 | 0.846 | 3.247 | 65.82 | 76.3 |
| 2.1 | -9.10 | -8.79 | -8.83 | 6.29 | 5.20 | 3.61 | 0.814 | 3.093 | 65.84 | 75.1 |
| 2.2 | -8.33 | -8.09 | -7.98 | 5.54 | 4.93 | 3.48 | 0.786 | 2.958 | 65.96 | 74.0 |
| 2.3 | -7.61 | -7.51 | -7.29 | 4.97 | 4.58 | 3.28 | 0.755 | 2.835 | 66.09 | 73.1 |
| 2.4 | -6.99 | -6.93 | -6.64 | 4.51 | 4.19 | 3.05 | 0.721 | 2.715 | 66.05 | 72.4 |
| 2.5 | -6.43 | -6.33 | -6.02 | 4.09 | 3.82 | 2.83 | 0.689 | 2.595 | 65.76 | 71.5 |
| 2.6 | -5.89 | -5.72 | -5.43 | 3.71 | 3.51 | 2.66 | 0.665 | 2.474 | 65.20 | 70.3 |
| 2.7 | -5.37 | -5.10 | -4.88 | 3.40 | 3.29 | 2.54 | 0.653 | 2.355 | 64.44 | 68.6 |
| 2.8 | -4.89 | -4.48 | -4.40 | 3.15 | 3.20 | 2.47 | 0.656 | 2.241 | 63.59 | 66.3 |
| 2.9 | -4.45 | -3.94 | -3.99 | 2.96 | 3.29 | 2.44 | 0.677 | 2.141 | 62.92 | 63.5 |
| 3.0 | -4.04 | -3.65 | -3.64 | 2.83 | 3.52 | 2.43 | 0.707 | 2.069 | 62.90 | 61.0 |
| 3.1 | -3.70 | -3.64 | -3.36 | 2.74 | 3.63 | 2.42 | 0.724 | 2.023 | 63.55 | 59.4 |
| 3.2 | -3.42 | -3.69 | -3.12 | 2.69 | 3.50 | 2.39 | 0.722 | 1.983 | 64.30 | 58.4 |
| 3.3 | -3.22 | -3.63 | -2.90 | 2.63 | 3.25 | 2.37 | 0.709 | 1.937 | 64.78 | 57.6 |
| 3.4 | -3.05 | -3.45 | -2.71 | 2.52 | 3.01 | 2.35 | 0.696 | 1.886 | 64.98 | 56.7 |
| 3.5 | -2.87 | -3.25 | -2.56 | 2.39 | 2.84 | 2.33 | 0.687 | 1.835 | 65.09 | 55.7 |
| 3.6 | -2.67 | -3.07 | -2.44 | 2.29 | 2.71 | 2.29 | 0.680 | 1.787 | 65.21 | 54.7 |
| 3.7 | -2.50 | -2.91 | -2.34 | 2.22 | 2.58 | 2.24 | 0.673 | 1.742 | 65.34 | 53.8 |
| 3.8 | -2.35 | -2.74 | -2.24 | 2.15 | 2.48 | 2.16 | 0.666 | 1.700 | 65.46 | 52.9 |
| 3.9 | -2.22 | -2.60 | -2.13 | 2.09 | 2.40 | 2.08 | 0.660 | 1.660 | 65.60 | 52.0 |
| 4.0 | -2.10 | -2.48 | -2.02 | 2.02 | 2.32 | 2.02 | 0.653 | 1.621 | 65.74 | 51.2 |
| 4.1 | -1.98 | -2.37 | -1.93 | 1.95 | 2.23 | 1.97 | 0.646 | 1.585 | 65.85 | 50.4 |
| 4.2 | -1.87 | -2.26 | -1.85 | 1.90 | 2.15 | 1.91 | 0.640 | 1.551 | 66.01 | 49.7 |
| 4.3 | -1.79 | -2.16 | -1.78 | 1.86 | 2.08 | 1.84 | 0.634 | 1.521 | 66.28 | 49.0 |
| 4.4 | -1.74 | -2.09 | -1.71 | 1.80 | 2.02 | 1.77 | 0.624 | 1.494 | 66.63 | 48.7 |
| 4.5 | -1.68 | -2.04 | -1.63 | 1.71 | 1.96 | 1.69 | 0.609 | 1.467 | 66.91 | 48.6 |
| 4.6 | -1.59 | -1.99 | -1.55 | 1.61 | 1.85 | 1.62 | 0.591 | 1.436 | 66.93 | 48.4 |
| 4.7 | -1.49 | -1.92 | -1.47 | 1.53 | 1.73 | 1.56 | 0.575 | 1.399 | 66.63 | 48.0 |
| 4.8 | -1.38 | -1.83 | -1.39 | 1.48 | 1.63 | 1.52 | 0.566 | 1.361 | 66.23 | 47.2 |
| 4.9 | -1.30 | -1.73 | -1.33 | 1.44 | 1.54 | 1.49 | 0.561 | 1.330 | 66.05 | 46.5 |
| 5.0 | -1.23 | -1.64 | -1.31 | 1.40 | 1.46 | 1.45 | 0.552 | 1.303 | 66.05 | 46.1 |
| 5.1 | -1.17 | -1.54 | -1.30 | 1.36 | 1.39 | 1.37 | 0.539 | 1.275 | 65.93 | 45.9 |
| 5.2 | -1.11 | -1.44 | -1.26 | 1.32 | 1.34 | 1.26 | 0.525 | 1.244 | 65.56 | 45.7 |
| 5.3 | -1.05 | -1.36 | -1.19 | 1.27 | 1.30 | 1.15 | 0.512 | 1.209 | 64.95 | 45.3 |
| 5.4 | -0.98 | -1.30 | -1.08 | 1.22 | 1.26 | 1.05 | 0.503 | 1.172 | 64.14 | 44.6 |
| 5.5 | -0.92 | -1.25 | -0.95 | 1.19 | 1.22 | 0.99 | 0.499 | 1.135 | 63.25 | 43.5 |
| 5.6 | -0.86 | -1.20 | -0.83 | 1.17 | 1.16 | 0.96 | 0.500 | 1.100 | 62.44 | 42.1 |
| 5.7 | -0.82 | -1.14 | -0.72 | 1.15 | 1.10 | 0.98 | 0.503 | 1.070 | 61.80 | 40.8 |
| 5.8 | -0.78 | -1.06 | -0.66 | 1.12 | 1.04 | 1.02 | 0.507 | 1.044 | 61.36 | 39.6 |
| 5.9 | -0.74 | -0.98 | -0.65 | 1.10 | 0.99 | 1.04 | 0.510 | 1.023 | 61.17 | 38.7 |
| 6.0 | -0.70 | -0.89 | -0.66 | 1.07 | 0.97 | 1.02 | 0.508 | 1.004 | 61.08 | 38.1 |
| 6.1 | -0.68 | -0.82 | -0.65 | 1.05 | 0.97 | 0.95 | 0.503 | 0.985 | 60.91 | 37.7 |
| 6.2 | -0.66 | -0.79 | -0.60 | 1.02 | 0.97 | 0.88 | 0.496 | 0.964 | 60.56 | 37.4 |
| 6.3 | -0.65 | -0.77 | -0.52 | 0.97 | 0.96 | 0.83 | 0.489 | 0.940 | 60.02 | 36.9 |
| 6.4 | -0.62 | -0.75 | -0.45 | 0.92 | 0.92 | 0.81 | 0.482 | 0.914 | 59.27 | 36.2 |
| 6.5 | -0.57 | -0.71 | -0.37 | 0.87 | 0.87 | 0.80 | 0.479 | 0.885 | 58.29 | 35.3 |
| 6.6 | -0.52 | -0.66 | -0.32 | 0.83 | 0.83 | 0.82 | 0.483 | 0.857 | 57.32 | 34.1 |
| 6.7 | -0.48 | -0.61 | -0.29 | 0.80 | 0.80 | 0.85 | 0.489 | 0.836 | 56.78 | 33.0 |
| 6.8 | -0.44 | -0.56 | -0.30 | 0.77 | 0.79 | 0.86 | 0.491 | 0.822 | 56.63 | 32.3 |
| 6.9 | -0.40 | -0.53 | -0.31 | 0.75 | 0.77 | 0.84 | 0.487 | 0.807 | 56.43 | 32.0 |
| 7.0 | -0.36 | -0.51 | -0.30 | 0.73 | 0.75 | 0.79 | 0.481 | 0.788 | 55.88 | 31.7 |
| 7.1 | -0.33 | -0.48 | -0.27 | 0.72 | 0.72 | 0.75 | 0.476 | 0.766 | 55.10 | 31.1 |
| 7.2 | -0.31 | -0.45 | -0.23 | 0.70 | 0.69 | 0.72 | 0.473 | 0.744 | 54.28 | 30.5 |
| 7.3 | -0.29 | -0.42 | -0.20 | 0.67 | 0.66 | 0.70 | 0.470 | 0.722 | 53.40 | 30.0 |
| 7.4 | -0.26 | -0.38 | -0.16 | 0.64 | 0.63 | 0.68 | 0.467 | 0.698 | 52.33 | 29.3 |
| 7.5 | -0.22 | -0.34 | -0.14 | 0.61 | 0.60 | 0.67 | 0.467 | 0.673 | 51.12 | 28.5 |
| 7.6 | -0.19 | -0.29 | -0.12 | 0.59 | 0.58 | 0.65 | 0.469 | 0.647 | 49.86 | 27.4 |
| 7.7 | -0.15 | -0.25 | -0.09 | 0.57 | 0.57 | 0.63 | 0.474 | 0.623 | 48.63 | 26.1 |
| 7.8 | -0.11 | -0.22 | -0.06 | 0.56 | 0.57 | 0.62 | 0.481 | 0.602 | 47.59 | 24.9 |
| 7.9 | -0.08 | -0.19 | -0.03 | 0.54 | 0.56 | 0.61 | 0.487 | 0.583 | 46.71 | 23.8 |
| 8.0 | -0.05 | -0.17 | -0.01 | 0.53 | 0.55 | 0.59 | 0.492 | 0.565 | 45.79 | 22.8 |
| 8.1 | -0.01 | -0.15 | 0.01 | 0.52 | 0.53 | 0.58 | 0.499 | 0.545 | 44.78 | 21.7 |
| 8.2 | 0.02 | -0.12 | 0.04 | 0.52 | 0.52 | 0.57 | 0.507 | 0.528 | 43.91 | 20.7 |
| 8.3 | 0.04 | -0.10 | 0.06 | 0.53 | 0.50 | 0.56 | 0.515 | 0.514 | 43.23 | 19.8 |
| 8.4 | 0.05 | -0.07 | 0.09 | 0.53 | 0.49 | 0.55 | 0.521 | 0.500 | 42.61 | 19.0 |
| 8.5 | 0.06 | -0.05 | 0.11 | 0.52 | 0.47 | 0.54 | 0.526 | 0.487 | 41.96 | 18.3 |
| 8.6 | 0.07 | -0.02 | 0.12 | 0.51 | 0.46 | 0.54 | 0.531 | 0.474 | 41.31 | 17.6 |
| 8.7 | 0.09 | 0.00 | 0.14 | 0.50 | 0.45 | 0.53 | 0.535 | 0.460 | 40.60 | 17.0 |
| 8.8 | 0.10 | 0.02 | 0.15 | 0.48 | 0.44 | 0.52 | 0.539 | 0.446 | 39.76 | 16.3 |
| 8.9 | 0.12 | 0.04 | 0.17 | 0.47 | 0.42 | 0.51 | 0.543 | 0.430 | 38.83 | 15.6 |
| 9.0 | 0.14 | 0.07 | 0.19 | 0.46 | 0.41 | 0.50 | 0.549 | 0.414 | 37.79 | 14.9 |
| 9.1 | 0.16 | 0.09 | 0.21 | 0.45 | 0.40 | 0.48 | 0.556 | 0.398 | 36.69 | 14.0 |
| 9.2 | 0.18 | 0.12 | 0.23 | 0.44 | 0.39 | 0.47 | 0.566 | 0.383 | 35.68 | 13.1 |
| 9.3 | 0.19 | 0.15 | 0.25 | 0.43 | 0.38 | 0.47 | 0.577 | 0.370 | 34.86 | 12.2 |
| 9.4 | 0.21 | 0.17 | 0.27 | 0.42 | 0.38 | 0.46 | 0.587 | 0.359 | 34.17 | 11.5 |
| 9.5 | 0.22 | 0.20 | 0.29 | 0.41 | 0.38 | 0.46 | 0.597 | 0.348 | 33.54 | 10.8 |
| 9.6 | 0.24 | 0.22 | 0.31 | 0.40 | 0.38 | 0.45 | 0.608 | 0.338 | 32.93 | 10.1 |
| 9.7 | 0.26 | 0.24 | 0.33 | 0.40 | 0.38 | 0.45 | 0.619 | 0.330 | 32.40 | 9.4 |
| 9.8 | 0.28 | 0.26 | 0.34 | 0.39 | 0.38 | 0.45 | 0.631 | 0.322 | 32.01 | 8.8 |
| 9.9 | 0.30 | 0.28 | 0.36 | 0.38 | 0.38 | 0.45 | 0.642 | 0.317 | 31.82 | 8.3 |
| 10.0 | 0.31 | 0.29 | 0.37 | 0.38 | 0.39 | 0.46 | 0.653 | 0.314 | 31.80 | 7.8 |
| 10.1 | 0.33 | 0.31 | 0.39 | 0.38 | 0.39 | 0.46 | 0.663 | 0.311 | 31.86 | 7.4 |
| 10.2 | 0.35 | 0.32 | 0.40 | 0.39 | 0.40 | 0.46 | 0.672 | 0.310 | 32.06 | 7.1 |
| 10.5 | 0.37 | 0.33 | 0.42 | 0.41 | 0.40 | 0.48 | 0.688 | 0.313 | 33.35 | 6.7 |
| 11.0 | 0.37 | 0.36 | 0.43 | 0.38 | 0.40 | 0.52 | 0.695 | 0.309 | 34.44 | 6.4 |
| 11.5 | 0.40 | 0.36 | 0.37 | 0.34 | 0.37 | 0.48 | 0.679 | 0.290 | 33.82 | 6.5 |
| 12.0 | 0.44 | 0.38 | 0.38 | 0.30 | 0.33 | 0.41 | 0.681 | 0.256 | 31.15 | 5.8 |
| 12.5 | 0.47 | 0.41 | 0.40 | 0.27 | 0.28 | 0.35 | 0.688 | 0.217 | 27.48 | 5.0 |
| 13.0 | 0.51 | 0.45 | 0.43 | 0.25 | 0.25 | 0.30 | 0.706 | 0.187 | 24.71 | 4.2 |
| 13.5 | 0.53 | 0.50 | 0.46 | 0.24 | 0.22 | 0.26 | 0.724 | 0.166 | 22.71 | 3.5 |
| 14.0 | 0.54 | 0.53 | 0.51 | 0.21 | 0.21 | 0.22 | 0.739 | 0.145 | 20.58 | 2.9 |
| 14.5 | 0.57 | 0.55 | 0.54 | 0.18 | 0.20 | 0.21 | 0.755 | 0.130 | 19.16 | 2.5 |
| 15.0 | 0.60 | 0.57 | 0.56 | 0.17 | 0.19 | 0.20 | 0.769 | 0.120 | 18.31 | 2.2 |
| 15.5 | 0.62 | 0.58 | 0.58 | 0.16 | 0.17 | 0.17 | 0.778 | 0.106 | 16.61 | 1.9 |
| 16.0 | 0.63 | 0.60 | 0.60 | 0.13 | 0.14 | 0.14 | 0.787 | 0.087 | 14.18 | 1.7 |
| 16.5 | 0.66 | 0.63 | 0.64 | 0.12 | 0.12 | 0.13 | 0.806 | 0.077 | 12.87 | 1.3 |
| 17.0 | 0.68 | 0.65 | 0.66 | 0.11 | 0.11 | 0.12 | 0.816 | 0.069 | 11.95 | 1.2 |
| 17.5 | 0.70 | 0.67 | 0.68 | 0.11 | 0.10 | 0.11 | 0.828 | 0.064 | 11.33 | 1.0 |
| 18.0 | 0.71 | 0.69 | 0.69 | 0.09 | 0.08 | 0.10 | 0.836 | 0.055 | 9.95 | 0.9 |
| 18.5 | 0.73 | 0.71 | 0.71 | 0.08 | 0.07 | 0.09 | 0.847 | 0.048 | 9.02 | 0.8 |
| 19.0 | 0.74 | 0.72 | 0.72 | 0.08 | 0.06 | 0.08 | 0.855 | 0.042 | 8.13 | 0.7 |
| 19.5 | 0.75 | 0.74 | 0.73 | 0.06 | 0.05 | 0.06 | 0.862 | 0.033 | 6.58 | 0.6 |
| 20.0 | 0.77 | 0.76 | 0.76 | 0.05 | 0.04 | 0.05 | 0.875 | 0.027 | 5.41 | 0.5 |

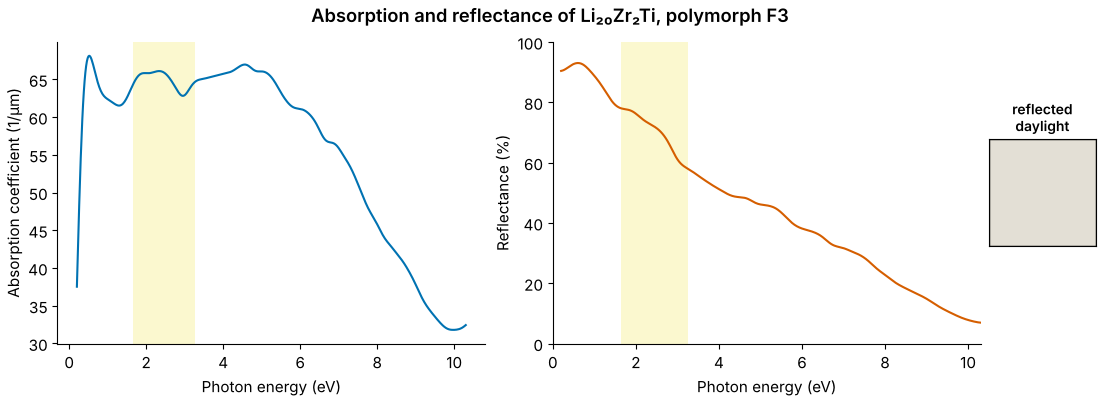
Ordering F3-1 (P1). The absorption coefficient of the mean permittivity (left), and the reflectance face on as a mean over polarisations, smoothed by 0.05 eV (middle). Yellow marks the visible range. The square is the colour of reflected daylight.

Reflected daylight has the CIELAB coordinates L* 89, a* 0, b* 5, which is pale yellow.

#### Energy loss and films

A fast electron loses energy in proportion to −Im(1/ε), which peaks at a plasmon, where ε₁ passes through zero. A peak at which ε₁ stays far from zero comes from transitions between bands, and the main plasmon can lie above the range shown. Local fields, which are left out, move such peaks.

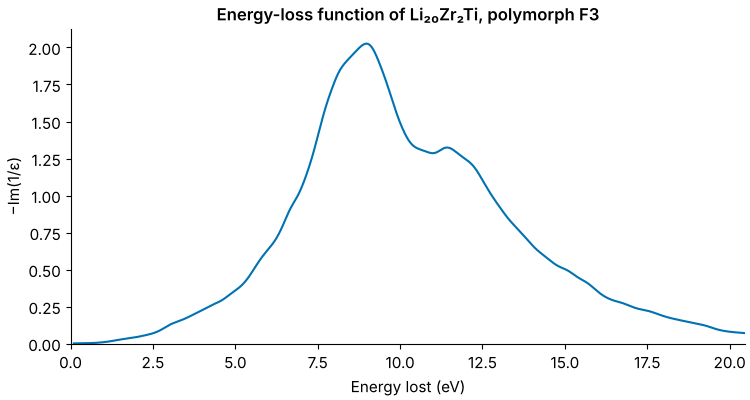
Ordering F3-1 (P1). The loss function of the mean permittivity, as fast electrons would see it at small angles, smoothed by 0.1 eV.

| Peak (eV) | −Im(1/ε) | ε₁ there | ε₂ there |
| --- | --- | --- | --- |
| 8.98 | 2.03 | 0.13 | 0.46 |

A free-standing film of thickness d passes the share |(1 − r²) e^(iδ) / (1 − r² e^(2iδ))|² of the light, with r = (√ε − 1)/(√ε + 1) and δ = 2π √ε d/λ. The table gives it in %, for the mean permittivity.

| Wavelength (nm) | 5 nm | 20 nm | 50 nm |
| --- | --- | --- | --- |
| 193 | 85.8 | 47.4 | 9.7 |
| 248 | 82.2 | 40.3 | 6.8 |
| 355 | 78.8 | 35.2 | 5.9 |
| 405 | 78.4 | 34.6 | 6.0 |
| 486 | 77.7 | 31.3 | 4.7 |
| 589 | 73.6 | 26.0 | 3.6 |
| 656 | 71.3 | 23.3 | 3.1 |
| 1064 | 65.5 | 16.8 | 2.1 |
| 1550 | 53.7 | 9.3 | 1.0 |
| 2500 | 25.7 | 2.8 | 0.3 |

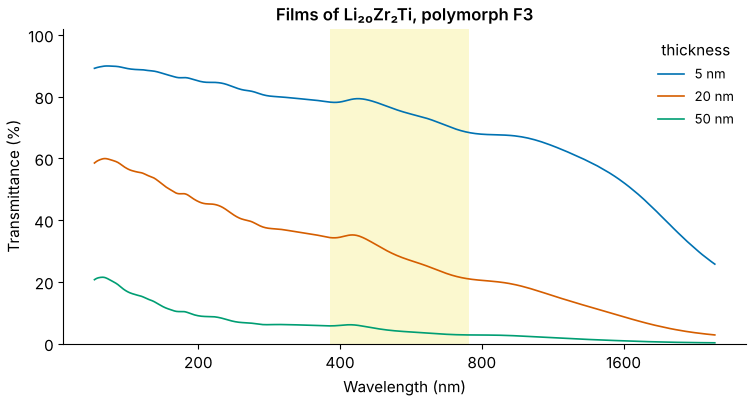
Ordering F3-1 (P1). The transmittance of free-standing films of fine grains. Yellow marks the visible range.

#### Error bars

Each value was found again on each mesh alone. Its error bar is their standard deviation. The meshes are close to each other, and all have the same count along a₃, so that covers only part of the sampling's error, and not the smearing, the functional or the assumed damping. Every mesh has the carriers' plasma energies, whose own error is left out.

|  | Value | 7×4×2 | 8×4×2 | 9×5×2 | ± |
| --- | --- | --- | --- | --- | --- |
| Plasma edge along x, where ε₁ first rises through zero (eV) | 8.14 | 7.92 | 8.81 | 8.06 | 0.48 |
| Reflectance at 193 nm (%) | 36.0 | 35.9 | 37.4 | 34.7 | 1.4 |
| Reflectance at 450 nm (%) | 67.4 | 66.0 | 70.4 | 65.3 | 2.8 |
| Reflectance at 589 nm (%) | 75.0 | 74.2 | 76.3 | 74.3 | 1.2 |
| Reflectance at 1550 nm (%) | 91.9 | 91.4 | 92.7 | 91.1 | 0.9 |

### Ordering F3-4 (P1)

#### Set-up

The cell has 46 atoms, and these vectors in Å, which fix the axes x, y and z and all fractional coordinates: a₁ = (3.0695, 0.0170, 0.0003); a₂ = (1.5092, 5.7124, -0.0013); a₃ = (0.2958, 0.6237, 54.9907). The ground state is that of r²SCAN+rVV10 in VASP, at 600 eV on an 11×6×1 mesh, with 192 valence electrons.

```
       N       E                     dE             d eps       ncg     rms          rms(c)
DAV:   1     0.194664935741E+04    0.19466E+04   -0.10841E+05 12520   0.148E+03
DAV:   2     0.105596363504E+01   -0.19456E+04   -0.18555E+04 13548   0.683E+02
DAV:   3    -0.363463128813E+03   -0.36452E+03   -0.35228E+03 17456   0.279E+02
DAV:   4    -0.377316786976E+03   -0.13854E+02   -0.13188E+02 16192   0.653E+01
DAV:   5    -0.378110725613E+03   -0.79394E+00   -0.77776E+00 17928   0.138E+01
DAV:   6    -0.378147304511E+03   -0.36579E-01   -0.36276E-01 18224   0.329E+00    0.741E+01
DAV:   7    -0.378606690727E+03   -0.45939E+00   -0.19052E+02 13568   0.294E+01    0.471E+01
DAV:   8    -0.289501846028E+03    0.89105E+02   -0.17795E+02 16400   0.256E+01    0.577E+01
DAV:   9    -0.295308197743E+03   -0.58064E+01   -0.21708E+01 14568   0.136E+01    0.476E+01
DAV:  10    -0.295491039861E+03   -0.18284E+00   -0.32822E+01 16528   0.111E+01    0.391E+01
DAV:  11    -0.292259132761E+03    0.32319E+01   -0.31565E+01 15824   0.152E+01    0.304E+01
DAV:  12    -0.292303154837E+03   -0.44022E-01   -0.53599E+00 15592   0.613E+00    0.284E+01
DAV:  13    -0.296031894549E+03   -0.37287E+01   -0.22568E+01 15968   0.952E+00    0.225E+01
DAV:  14    -0.294937958497E+03    0.10939E+01   -0.19050E+00 15016   0.441E+00    0.209E+01
DAV:  15    -0.297161543817E+03   -0.22236E+01   -0.16907E+00 16176   0.655E+00    0.285E+01
DAV:  16    -0.293874879438E+03    0.32867E+01   -0.22780E+01 16296   0.741E+00    0.240E+01
DAV:  17    -0.292104378717E+03    0.17705E+01   -0.42743E+00 15104   0.108E+01    0.190E+01
DAV:  18    -0.291218695427E+03    0.88568E+00   -0.15499E+00 15936   0.483E+00    0.158E+01
DAV:  19    -0.288394148130E+03    0.28245E+01   -0.17831E+01 14896   0.171E+01    0.440E+00
DAV:  20    -0.288620566552E+03   -0.22642E+00   -0.19815E+00 15848   0.518E+00    0.567E+00
DAV:  21    -0.288608681448E+03    0.11885E-01   -0.16996E-01 16480   0.147E+00    0.564E+00
DAV:  22    -0.288503142581E+03    0.10554E+00   -0.36401E-02 16576   0.868E-01    0.487E+00
DAV:  23    -0.288393902640E+03    0.10924E+00   -0.28903E-01 15528   0.268E+00    0.515E+00
DAV:  24    -0.288258584970E+03    0.13532E+00   -0.22113E-01 16352   0.172E+00    0.429E+00
DAV:  25    -0.288163584167E+03    0.95001E-01   -0.17918E-01 15128   0.199E+00    0.316E+00
DAV:  26    -0.288119716272E+03    0.43868E-01   -0.15256E-01 17056   0.154E+00    0.246E+00
DAV:  27    -0.288133292770E+03   -0.13576E-01   -0.13160E-02 15008   0.410E-01    0.259E+00
DAV:  28    -0.288134259522E+03   -0.96675E-03   -0.27915E-03 15520   0.217E-01    0.245E+00
DAV:  29    -0.288105565048E+03    0.28694E-01   -0.97555E-02 15032   0.880E-01    0.153E+00
DAV:  30    -0.288121349245E+03   -0.15784E-01   -0.24698E-02 15304   0.401E-01    0.149E+00
DAV:  31    -0.288113631491E+03    0.77178E-02   -0.72955E-03 16048   0.194E-01    0.129E+00
DAV:  32    -0.288110979157E+03    0.26523E-02   -0.23414E-03 15424   0.204E-01    0.109E+00
DAV:  33    -0.288108234010E+03    0.27451E-02   -0.69466E-03 14880   0.187E-01    0.775E-01
DAV:  34    -0.288105335240E+03    0.28988E-02   -0.82069E-03 16320   0.305E-01    0.392E-01
DAV:  35    -0.288105447839E+03   -0.11260E-03   -0.16545E-03 15880   0.119E-01    0.311E-01
DAV:  36    -0.288105884956E+03   -0.43712E-03   -0.21497E-04 14248   0.574E-02    0.288E-01
DAV:  37    -0.288105521918E+03    0.36304E-03   -0.58533E-04 13784   0.899E-02    0.223E-01
DAV:  38    -0.288105335963E+03    0.18596E-03   -0.47710E-04 15312   0.960E-02    0.147E-01
DAV:  39    -0.288105071702E+03    0.26426E-03   -0.85881E-05 12456   0.413E-02    0.140E-01
DAV:  40    -0.288104831229E+03    0.24047E-03   -0.24725E-04 14808   0.863E-02    0.866E-02
DAV:  41    -0.288104802660E+03    0.28569E-04   -0.52036E-05 11104   0.322E-02    0.786E-02
DAV:  42    -0.288104941784E+03   -0.13912E-03   -0.13623E-04  8952   0.447E-02    0.352E-02
DAV:  43    -0.288104921881E+03    0.19903E-04   -0.10178E-04 12824   0.446E-02    0.203E-02
DAV:  44    -0.288104902098E+03    0.19784E-04   -0.29755E-05  8456   0.289E-02    0.152E-02
DAV:  45    -0.288104850479E+03    0.51619E-04   -0.11912E-05  6168   0.262E-02    0.125E-02
DAV:  46    -0.288104764543E+03    0.85936E-04   -0.18823E-05  6536   0.241E-02    0.113E-02
DAV:  47    -0.288104770257E+03   -0.57144E-05   -0.55777E-06  6000   0.272E-02
   1 F= -.28810477E+03 E0= -.28804172E+03  d E =-.126094E+00
```

Its density was then held while many empty bands were found on other meshes. ε₂ is the sum of the squared dipoles of all the vertical transitions at each energy, broadened by Gaussians of 0.2 eV, and ε₁ follows from it by the Kramers–Kronig relation. This treats electrons and holes as independent, so it has no excitons, no local fields and no transitions that need a phonon. These are the optical run's main settings.

```
ENCUT = 600
NBANDS = 366
ISMEAR = 0
SIGMA = 0.2
METAGGA = R2SCAN
LUSE_VDW = True
BPARAM = 11.95
CPARAM = 0.0093
ICHARG = 11
LOPTICS = True
OMEGAMAX = 120
NEDOS = 12001
CSHIFT = 0.01
```

#### Convergence

Bands cross the Fermi level, so there is no gap, and the free electrons screen light with a plasma energy ωp, which their velocities at the Fermi level set. The run has no spin. Magnetic order or a larger cell, which it doesn't allow, could open a gap. A run is complete up to its top band's lowest level, measured from the Fermi level, and VASP rounds the number of bands up to suit its processors.

On the 7×4×2 mesh VASP gives this tensor of ωp², in eV²:

```
 plasma frequency squared (from intraband transitions)
      15.413       5.042      -0.180
       5.042      17.367      -0.015
      -0.180      -0.015       3.850
```

On the 8×4×2 mesh VASP gives this tensor of ωp², in eV²:

```
 plasma frequency squared (from intraband transitions)
      18.295      -1.055      -0.055
      -1.055      23.253       0.130
      -0.055       0.130       2.244
```

On the 9×5×2 mesh VASP gives this tensor of ωp², in eV²:

```
 plasma frequency squared (from intraband transitions)
      19.521      -0.538       0.027
      -0.538      21.729       0.007
       0.027       0.007       3.366
```

| Mesh | Distinct points | Bands | Complete to (eV) | ωp² along x (eV²) | Along y | Along z |
| --- | --- | --- | --- | --- | --- | --- |
| 7×4×2 | 30 | 368 | 20.26 | 15.41 | 17.37 | 3.85 |
| 8×4×2 | 36 | 368 | 20.3 | 18.30 | 23.25 | 2.24 |
| 9×5×2 | 46 | 368 | 20.22 | 19.52 | 21.73 | 3.37 |

A metal's sums are rough, so the meshes are averaged. The free electrons add −ωp² / (ω (ω + iγ)) to the tensor, with an assumed damping γ of 0.1 eV. VASP's mean ωp² is 13.893 eV², whose root is 3.73 eV.

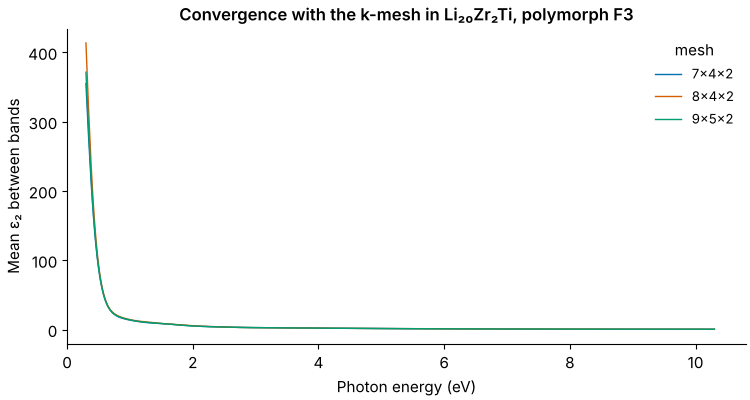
Ordering F3-4 (P1). The mean ε₂ of transitions between bands on each k-mesh, as calculated, with no shift and no further smoothing.

#### The spectrum

 These are rows of VASP's imaginary part, every 0.1 eV and then every 0.5, on the 9×5×2 mesh, which has only the transitions between bands.

```
  frequency dependent IMAGINARY DIELECTRIC FUNCTION (independent particle, no local field effects) density-density
     E(ev)      X         Y         Z
    0.100000  292.576350  581.709120  465.440206
    0.200000  342.001255  642.634468  627.402145
    0.300000  226.387391  380.589609  507.141205
    0.400000  115.374270  164.366359  301.359420
    0.500000   57.167698   70.566178  144.222051
    0.600000   32.034255   38.551864   63.048144
    0.700000   21.278617   26.644506   31.646890
    0.800000   16.552930   20.973518   21.155776
    0.900000   14.235990   17.591025   16.839112
    1.000000   12.809071   15.217619   13.851407
    1.100000   11.961761   13.370056   11.353492
    1.200000   11.633361   11.818988    9.544215
    1.300000   11.487513   10.508695    8.416682
    1.400000   11.166468    9.452297    7.676977
    1.500000   10.607154    8.567580    7.032332
    1.600000    9.936828    7.717282    6.311967
    1.700000    9.214827    6.853953    5.519744
    1.800000    8.411591    6.060939    4.808602
    1.900000    7.558105    5.427438    4.305487
    2.000000    6.739754    4.936355    3.985219
    2.100000    5.998970    4.535630    3.753905
    2.200000    5.349908    4.229618    3.559783
    2.300000    4.815536    4.030064    3.377445
    2.400000    4.412169    3.877260    3.178385
    2.500000    4.120504    3.690003    2.957104
    2.600000    3.882153    3.475515    2.732480
    2.700000    3.645189    3.306210    2.523208
    2.800000    3.390136    3.214964    2.356414
    2.900000    3.120859    3.189232    2.266153
    3.000000    2.864467    3.188843    2.255508
    3.100000    2.657348    3.130169    2.276867
    3.200000    2.521236    2.978171    2.279433
    3.300000    2.444895    2.808451    2.256239
    3.400000    2.387861    2.683702    2.214766
    3.500000    2.318165    2.600650    2.154726
    3.600000    2.233745    2.546590    2.094285
    3.700000    2.148927    2.492835    2.056510
    3.800000    2.066667    2.400531    2.028195
    3.900000    1.976255    2.272896    1.980395
    4.000000    1.886660    2.153887    1.919066
    4.100000    1.821531    2.075131    1.874743
    4.200000    1.781249    2.023876    1.849295
    4.300000    1.753188    1.963196    1.813237
    4.400000    1.731544    1.877229    1.752366
    4.500000    1.706578    1.789263    1.681570
    4.600000    1.667290    1.726822    1.616255
    4.700000    1.615604    1.683058    1.564042
    4.800000    1.558941    1.634403    1.535458
    4.900000    1.498768    1.575829    1.525370
    5.000000    1.437828    1.513709    1.497451
    5.100000    1.383918    1.449256    1.423342
    5.200000    1.337168    1.383366    1.316951
    5.300000    1.292932    1.322366    1.211901
    5.400000    1.257464    1.275195    1.131388
    5.500000    1.240705    1.238210    1.081078
    5.600000    1.232598    1.192629    1.053899
    5.700000    1.206479    1.131218    1.043135
    5.800000    1.155041    1.068711    1.044293
    5.900000    1.100133    1.017968    1.039771
    6.000000    1.058263    0.978152    1.008350
    6.100000    1.023032    0.945173    0.951155
    6.200000    0.984246    0.915689    0.888084
    6.300000    0.941998    0.889370    0.836196
    6.400000    0.903799    0.872764    0.798570
    6.500000    0.874332    0.869506    0.775344
    6.600000    0.847105    0.870733    0.771162
    6.700000    0.812061    0.861236    0.779606
    6.800000    0.771838    0.834329    0.780124
    6.900000    0.739413    0.800690    0.759650
    7.000000    0.720114    0.776685    0.724864
    7.100000    0.705220    0.764470    0.691665
    7.200000    0.684706    0.750370    0.667991
    7.300000    0.659550    0.723032    0.650328
    7.400000    0.636780    0.685495    0.634934
    7.500000    0.620944    0.648292    0.624550
    7.600000    0.612810    0.618121    0.623648
    7.700000    0.606281    0.595058    0.631381
    7.800000    0.591331    0.576239    0.637684
    7.900000    0.568933    0.558309    0.631191
    8.000000    0.551563    0.539252    0.612563
    8.100000    0.545156    0.520321    0.592660
    8.200000    0.542574    0.503841    0.580632
    8.300000    0.537254    0.490516    0.576176
    8.400000    0.533677    0.479725    0.570380
    8.500000    0.537902    0.469515    0.557773
    8.600000    0.545115    0.456641    0.543624
    8.700000    0.542824    0.439238    0.533574
    8.800000    0.523721    0.419361    0.526572
    8.900000    0.493794    0.401124    0.520386
    9.000000    0.466565    0.387227    0.513019
    9.100000    0.449284    0.377424    0.501489
    9.200000    0.437130    0.369100    0.486708
    9.300000    0.421931    0.361084    0.473595
    9.400000    0.401813    0.355053    0.465103
    9.500000    0.380591    0.351580    0.461552
    9.600000    0.362425    0.348951    0.462864
    9.700000    0.349306    0.347709    0.467462
    9.800000    0.342712    0.351429    0.470957
    9.900000    0.344265    0.361625    0.468473
   10.000000    0.353659    0.377109    0.459222
   10.100000    0.368283    0.394800    0.447383
   10.200000    0.384636    0.409851    0.438022
   10.300000    0.399978    0.420743    0.435014
   10.500000    0.416730    0.432628    0.450894
   11.000000    0.360713    0.389038    0.462214
   11.500000    0.338911    0.347016    0.435178
   12.000000    0.310704    0.309044    0.379271
   12.500000    0.277975    0.278255    0.333519
   13.000000    0.249430    0.257964    0.311317
   13.500000    0.230873    0.235873    0.265043
   14.000000    0.215100    0.217993    0.222356
   14.500000    0.178521    0.196551    0.206692
   15.000000    0.157071    0.166631    0.176618
   15.500000    0.148021    0.141372    0.157946
   16.000000    0.129321    0.136403    0.141772
   16.500000    0.119585    0.115694    0.126190
   17.000000    0.106565    0.106313    0.113475
   17.500000    0.102232    0.097085    0.101670
   18.000000    0.096041    0.083724    0.095409
   18.500000    0.079777    0.070934    0.085828
   19.000000    0.067935    0.063023    0.073887
   19.500000    0.051753    0.050624    0.057363
   20.000000    0.043763    0.042981    0.047888
```

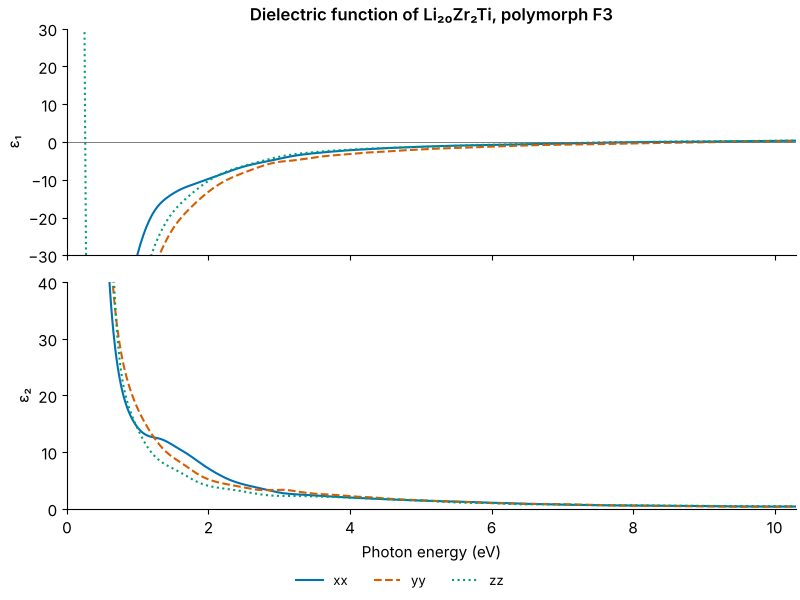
Ordering F3-4 (P1). The real (top) and imaginary (bottom) diagonal parts of the dielectric tensor from independent transitions in r²SCAN+rVV10, with the free electrons' term. It is drawn from 0.1 eV, with the scales cut.

The table gives the tensor that results, in the axes above, each value as a mean over 0.02 eV. The complex index is n + ik = √ε, the absorption coefficient is α = 4πk/λ, and the reflectance face on is |(√ε − 1)/(√ε + 1)|². In the table n, k and α are those of the mean of the tensor's diagonal, and R is the mean over its three principal polarisations.

| Energy (eV) | ε₁ xx | ε₁ yy | ε₁ zz | ε₂ xx | ε₂ yy | ε₂ zz | n | k | α (1/µm) | R (%) |
| --- | --- | --- | --- | --- | --- | --- | --- | --- | --- | --- |
| 0.2 | -269.04 | -338.15 | 188.33 | 500.43 | 907.62 | 662.50 | 16.801 | 20.540 | 41.64 | 91.1 |
| 0.3 | -236.60 | -414.75 | -102.04 | 279.93 | 476.64 | 522.24 | 11.037 | 19.312 | 58.72 | 91.6 |
| 0.4 | -190.14 | -328.59 | -215.81 | 141.09 | 201.70 | 308.33 | 6.417 | 16.912 | 68.56 | 92.6 |
| 0.5 | -135.57 | -218.54 | -201.95 | 70.88 | 87.82 | 147.12 | 3.618 | 14.087 | 71.39 | 93.4 |
| 0.6 | -94.39 | -146.33 | -147.67 | 40.17 | 48.53 | 64.52 | 2.203 | 11.590 | 70.48 | 93.8 |
| 0.7 | -67.30 | -104.09 | -101.20 | 26.51 | 33.07 | 32.53 | 1.589 | 9.664 | 68.56 | 93.4 |
| 0.8 | -49.61 | -78.18 | -71.81 | 19.89 | 25.39 | 21.60 | 1.348 | 8.268 | 67.04 | 92.4 |
| 0.9 | -37.78 | -61.31 | -54.37 | 16.37 | 20.82 | 17.06 | 1.245 | 7.260 | 66.22 | 91.0 |
| 1.0 | -29.55 | -49.76 | -43.35 | 14.32 | 17.65 | 14.08 | 1.180 | 6.502 | 65.90 | 89.5 |
| 1.1 | -23.60 | -41.45 | -35.54 | 13.16 | 15.19 | 11.66 | 1.130 | 5.900 | 65.78 | 87.9 |
| 1.2 | -19.40 | -35.19 | -29.52 | 12.66 | 13.13 | 9.82 | 1.098 | 5.407 | 65.77 | 86.1 |
| 1.3 | -16.67 | -30.22 | -24.83 | 12.40 | 11.41 | 8.58 | 1.078 | 5.007 | 65.97 | 84.5 |
| 1.4 | -14.94 | -26.16 | -21.23 | 11.92 | 10.06 | 7.74 | 1.059 | 4.680 | 66.40 | 83.1 |
| 1.5 | -13.65 | -22.90 | -18.51 | 11.21 | 9.06 | 7.09 | 1.035 | 4.407 | 67.01 | 81.9 |
| 1.6 | -12.61 | -20.35 | -16.42 | 10.47 | 8.23 | 6.43 | 1.002 | 4.179 | 67.77 | 80.9 |
| 1.7 | -11.81 | -18.29 | -14.69 | 9.69 | 7.37 | 5.71 | 0.954 | 3.980 | 68.57 | 80.3 |
| 1.8 | -11.13 | -16.46 | -13.10 | 8.83 | 6.50 | 5.00 | 0.894 | 3.790 | 69.14 | 79.9 |
| 1.9 | -10.45 | -14.74 | -11.62 | 7.93 | 5.75 | 4.44 | 0.838 | 3.602 | 69.36 | 79.5 |
| 2.0 | -9.76 | -13.18 | -10.30 | 7.10 | 5.19 | 4.05 | 0.795 | 3.423 | 69.38 | 78.7 |
| 2.1 | -9.08 | -11.82 | -9.19 | 6.35 | 4.78 | 3.78 | 0.763 | 3.257 | 69.33 | 77.8 |
| 2.2 | -8.40 | -10.66 | -8.27 | 5.68 | 4.48 | 3.59 | 0.737 | 3.107 | 69.27 | 76.7 |
| 2.3 | -7.72 | -9.69 | -7.52 | 5.10 | 4.23 | 3.43 | 0.716 | 2.970 | 69.24 | 75.6 |
| 2.4 | -7.08 | -8.87 | -6.90 | 4.64 | 3.99 | 3.24 | 0.696 | 2.846 | 69.23 | 74.6 |
| 2.5 | -6.51 | -8.13 | -6.35 | 4.28 | 3.74 | 3.03 | 0.675 | 2.729 | 69.16 | 73.6 |
| 2.6 | -6.02 | -7.41 | -5.82 | 3.98 | 3.51 | 2.80 | 0.655 | 2.617 | 68.97 | 72.7 |
| 2.7 | -5.61 | -6.73 | -5.32 | 3.69 | 3.34 | 2.59 | 0.640 | 2.509 | 68.65 | 71.5 |
| 2.8 | -5.23 | -6.12 | -4.82 | 3.40 | 3.27 | 2.42 | 0.631 | 2.405 | 68.26 | 70.2 |
| 2.9 | -4.85 | -5.61 | -4.33 | 3.11 | 3.29 | 2.31 | 0.629 | 2.308 | 67.84 | 68.6 |
| 3.0 | -4.45 | -5.26 | -3.91 | 2.86 | 3.34 | 2.27 | 0.635 | 2.223 | 67.59 | 66.7 |
| 3.1 | -4.05 | -5.06 | -3.57 | 2.68 | 3.31 | 2.26 | 0.639 | 2.152 | 67.63 | 65.0 |
| 3.2 | -3.69 | -4.88 | -3.29 | 2.57 | 3.15 | 2.25 | 0.637 | 2.088 | 67.73 | 63.6 |
| 3.3 | -3.40 | -4.65 | -3.05 | 2.50 | 2.95 | 2.23 | 0.633 | 2.025 | 67.74 | 62.2 |
| 3.4 | -3.17 | -4.38 | -2.85 | 2.43 | 2.79 | 2.21 | 0.630 | 1.965 | 67.73 | 60.9 |
| 3.5 | -2.97 | -4.10 | -2.68 | 2.35 | 2.66 | 2.17 | 0.627 | 1.909 | 67.72 | 59.7 |
| 3.6 | -2.79 | -3.85 | -2.51 | 2.27 | 2.57 | 2.12 | 0.625 | 1.855 | 67.70 | 58.5 |
| 3.7 | -2.62 | -3.65 | -2.36 | 2.19 | 2.50 | 2.09 | 0.625 | 1.808 | 67.78 | 57.2 |
| 3.8 | -2.46 | -3.49 | -2.24 | 2.11 | 2.42 | 2.06 | 0.622 | 1.766 | 68.01 | 56.2 |
| 3.9 | -2.31 | -3.34 | -2.14 | 2.04 | 2.31 | 2.01 | 0.614 | 1.725 | 68.19 | 55.5 |
| 4.0 | -2.18 | -3.17 | -2.03 | 1.98 | 2.20 | 1.94 | 0.606 | 1.682 | 68.18 | 54.7 |
| 4.1 | -2.06 | -2.99 | -1.92 | 1.91 | 2.13 | 1.89 | 0.603 | 1.639 | 68.13 | 53.7 |
| 4.2 | -1.95 | -2.85 | -1.82 | 1.84 | 2.08 | 1.85 | 0.600 | 1.603 | 68.23 | 52.7 |
| 4.3 | -1.84 | -2.75 | -1.75 | 1.78 | 2.02 | 1.81 | 0.595 | 1.571 | 68.46 | 52.0 |
| 4.4 | -1.73 | -2.66 | -1.69 | 1.73 | 1.92 | 1.75 | 0.585 | 1.539 | 68.62 | 51.6 |
| 4.5 | -1.64 | -2.55 | -1.61 | 1.68 | 1.81 | 1.68 | 0.574 | 1.504 | 68.61 | 51.1 |
| 4.6 | -1.56 | -2.41 | -1.53 | 1.63 | 1.72 | 1.62 | 0.565 | 1.468 | 68.44 | 50.5 |
| 4.7 | -1.48 | -2.29 | -1.45 | 1.58 | 1.66 | 1.56 | 0.558 | 1.432 | 68.23 | 49.7 |
| 4.8 | -1.40 | -2.18 | -1.38 | 1.53 | 1.60 | 1.52 | 0.554 | 1.399 | 68.07 | 48.9 |
| 4.9 | -1.33 | -2.08 | -1.32 | 1.49 | 1.54 | 1.50 | 0.550 | 1.370 | 68.03 | 48.2 |
| 5.0 | -1.26 | -1.98 | -1.29 | 1.44 | 1.48 | 1.46 | 0.544 | 1.343 | 68.06 | 47.7 |
| 5.1 | -1.20 | -1.88 | -1.26 | 1.40 | 1.43 | 1.39 | 0.534 | 1.316 | 68.00 | 47.3 |
| 5.2 | -1.13 | -1.79 | -1.21 | 1.36 | 1.39 | 1.31 | 0.526 | 1.286 | 67.78 | 46.9 |
| 5.3 | -1.07 | -1.71 | -1.15 | 1.32 | 1.35 | 1.24 | 0.519 | 1.257 | 67.52 | 46.3 |
| 5.4 | -1.02 | -1.65 | -1.08 | 1.30 | 1.31 | 1.17 | 0.512 | 1.229 | 67.29 | 45.7 |
| 5.5 | -0.98 | -1.59 | -1.01 | 1.27 | 1.26 | 1.11 | 0.505 | 1.203 | 67.03 | 45.3 |
| 5.6 | -0.95 | -1.53 | -0.92 | 1.24 | 1.20 | 1.06 | 0.496 | 1.175 | 66.68 | 44.8 |
| 5.7 | -0.92 | -1.46 | -0.84 | 1.19 | 1.13 | 1.04 | 0.489 | 1.146 | 66.19 | 44.2 |
| 5.8 | -0.87 | -1.39 | -0.78 | 1.13 | 1.07 | 1.04 | 0.485 | 1.117 | 65.65 | 43.5 |
| 5.9 | -0.82 | -1.30 | -0.75 | 1.09 | 1.03 | 1.04 | 0.483 | 1.091 | 65.24 | 42.8 |
| 6.0 | -0.77 | -1.22 | -0.74 | 1.07 | 0.99 | 1.01 | 0.479 | 1.068 | 64.97 | 42.3 |
| 6.1 | -0.74 | -1.16 | -0.72 | 1.04 | 0.96 | 0.95 | 0.471 | 1.046 | 64.68 | 42.0 |
| 6.2 | -0.72 | -1.09 | -0.68 | 1.00 | 0.93 | 0.88 | 0.460 | 1.020 | 64.11 | 41.8 |
| 6.3 | -0.69 | -1.03 | -0.61 | 0.95 | 0.90 | 0.83 | 0.451 | 0.989 | 63.18 | 41.3 |
| 6.4 | -0.64 | -0.96 | -0.54 | 0.90 | 0.88 | 0.79 | 0.448 | 0.956 | 62.01 | 40.2 |
| 6.5 | -0.60 | -0.90 | -0.46 | 0.86 | 0.87 | 0.77 | 0.451 | 0.924 | 60.89 | 38.7 |
| 6.6 | -0.55 | -0.85 | -0.40 | 0.83 | 0.86 | 0.78 | 0.459 | 0.899 | 60.14 | 37.2 |
| 6.7 | -0.51 | -0.81 | -0.36 | 0.81 | 0.85 | 0.79 | 0.464 | 0.881 | 59.81 | 36.1 |
| 6.8 | -0.47 | -0.78 | -0.35 | 0.78 | 0.84 | 0.79 | 0.464 | 0.865 | 59.61 | 35.6 |
| 6.9 | -0.43 | -0.75 | -0.34 | 0.75 | 0.82 | 0.77 | 0.460 | 0.847 | 59.20 | 35.1 |
| 7.0 | -0.39 | -0.71 | -0.32 | 0.73 | 0.80 | 0.73 | 0.456 | 0.825 | 58.56 | 34.6 |
| 7.1 | -0.35 | -0.68 | -0.29 | 0.71 | 0.78 | 0.69 | 0.453 | 0.803 | 57.82 | 33.9 |
| 7.2 | -0.32 | -0.66 | -0.24 | 0.70 | 0.76 | 0.66 | 0.451 | 0.782 | 57.03 | 33.2 |
| 7.3 | -0.29 | -0.64 | -0.19 | 0.68 | 0.73 | 0.64 | 0.449 | 0.759 | 56.17 | 32.5 |
| 7.4 | -0.27 | -0.61 | -0.15 | 0.65 | 0.69 | 0.63 | 0.448 | 0.736 | 55.20 | 31.7 |
| 7.5 | -0.23 | -0.58 | -0.11 | 0.63 | 0.66 | 0.63 | 0.449 | 0.712 | 54.14 | 30.9 |
| 7.6 | -0.19 | -0.54 | -0.08 | 0.61 | 0.63 | 0.63 | 0.451 | 0.688 | 53.03 | 29.9 |
| 7.7 | -0.15 | -0.50 | -0.05 | 0.59 | 0.59 | 0.64 | 0.456 | 0.666 | 52.01 | 29.0 |
| 7.8 | -0.12 | -0.46 | -0.04 | 0.59 | 0.57 | 0.64 | 0.462 | 0.647 | 51.18 | 28.0 |
| 7.9 | -0.09 | -0.41 | -0.03 | 0.58 | 0.55 | 0.63 | 0.466 | 0.630 | 50.45 | 27.2 |
| 8.0 | -0.07 | -0.38 | -0.02 | 0.57 | 0.54 | 0.61 | 0.469 | 0.613 | 49.66 | 26.4 |
| 8.1 | -0.05 | -0.35 | 0.00 | 0.57 | 0.52 | 0.59 | 0.472 | 0.594 | 48.80 | 25.6 |
| 8.2 | -0.03 | -0.31 | 0.03 | 0.57 | 0.51 | 0.57 | 0.476 | 0.576 | 47.87 | 24.7 |
| 8.3 | -0.02 | -0.28 | 0.06 | 0.56 | 0.49 | 0.56 | 0.482 | 0.558 | 46.94 | 23.8 |
| 8.4 | 0.00 | -0.25 | 0.08 | 0.55 | 0.48 | 0.56 | 0.488 | 0.542 | 46.14 | 22.9 |
| 8.5 | 0.02 | -0.22 | 0.10 | 0.53 | 0.48 | 0.55 | 0.494 | 0.528 | 45.46 | 22.1 |
| 8.6 | 0.03 | -0.20 | 0.12 | 0.52 | 0.46 | 0.55 | 0.498 | 0.514 | 44.84 | 21.4 |
| 8.7 | 0.04 | -0.17 | 0.13 | 0.51 | 0.45 | 0.55 | 0.501 | 0.501 | 44.17 | 20.9 |
| 8.8 | 0.06 | -0.15 | 0.14 | 0.49 | 0.43 | 0.54 | 0.503 | 0.487 | 43.41 | 20.4 |
| 8.9 | 0.07 | -0.12 | 0.14 | 0.48 | 0.42 | 0.53 | 0.505 | 0.471 | 42.50 | 19.8 |
| 9.0 | 0.09 | -0.09 | 0.15 | 0.46 | 0.40 | 0.51 | 0.507 | 0.454 | 41.37 | 19.0 |
| 9.1 | 0.11 | -0.06 | 0.17 | 0.45 | 0.39 | 0.49 | 0.511 | 0.434 | 40.00 | 18.2 |
| 9.2 | 0.13 | -0.03 | 0.19 | 0.44 | 0.38 | 0.48 | 0.519 | 0.414 | 38.59 | 17.1 |
| 9.3 | 0.15 | 0.00 | 0.22 | 0.43 | 0.37 | 0.47 | 0.531 | 0.397 | 37.41 | 15.9 |
| 9.4 | 0.17 | 0.03 | 0.25 | 0.42 | 0.36 | 0.47 | 0.543 | 0.384 | 36.54 | 14.9 |
| 9.5 | 0.18 | 0.06 | 0.26 | 0.40 | 0.36 | 0.47 | 0.553 | 0.372 | 35.80 | 14.0 |
| 9.6 | 0.20 | 0.09 | 0.27 | 0.39 | 0.36 | 0.47 | 0.563 | 0.360 | 35.02 | 13.0 |
| 9.7 | 0.22 | 0.12 | 0.29 | 0.38 | 0.36 | 0.47 | 0.575 | 0.349 | 34.27 | 12.1 |
| 9.8 | 0.25 | 0.14 | 0.30 | 0.37 | 0.36 | 0.46 | 0.588 | 0.339 | 33.70 | 11.2 |
| 9.9 | 0.27 | 0.17 | 0.31 | 0.37 | 0.36 | 0.46 | 0.600 | 0.333 | 33.39 | 10.4 |
| 10.0 | 0.29 | 0.19 | 0.32 | 0.38 | 0.38 | 0.45 | 0.611 | 0.329 | 33.30 | 9.8 |
| 10.1 | 0.31 | 0.20 | 0.33 | 0.38 | 0.39 | 0.45 | 0.621 | 0.325 | 33.28 | 9.3 |
| 10.2 | 0.32 | 0.21 | 0.34 | 0.38 | 0.39 | 0.44 | 0.629 | 0.322 | 33.26 | 8.9 |
| 10.5 | 0.34 | 0.24 | 0.38 | 0.39 | 0.41 | 0.44 | 0.649 | 0.318 | 33.88 | 8.1 |
| 11.0 | 0.38 | 0.26 | 0.40 | 0.37 | 0.39 | 0.46 | 0.664 | 0.304 | 33.94 | 7.4 |
| 11.5 | 0.39 | 0.27 | 0.39 | 0.35 | 0.36 | 0.44 | 0.658 | 0.290 | 33.79 | 7.3 |
| 12.0 | 0.42 | 0.30 | 0.40 | 0.31 | 0.32 | 0.38 | 0.664 | 0.252 | 30.70 | 6.4 |
| 12.5 | 0.46 | 0.34 | 0.43 | 0.28 | 0.28 | 0.35 | 0.678 | 0.221 | 27.99 | 5.5 |
| 13.0 | 0.49 | 0.40 | 0.43 | 0.26 | 0.25 | 0.31 | 0.691 | 0.198 | 26.03 | 4.7 |
| 13.5 | 0.51 | 0.43 | 0.46 | 0.24 | 0.23 | 0.26 | 0.705 | 0.173 | 23.64 | 4.0 |
| 14.0 | 0.53 | 0.46 | 0.50 | 0.21 | 0.22 | 0.22 | 0.720 | 0.150 | 21.24 | 3.4 |
| 14.5 | 0.56 | 0.48 | 0.54 | 0.18 | 0.20 | 0.20 | 0.737 | 0.131 | 19.30 | 2.9 |
| 15.0 | 0.58 | 0.50 | 0.56 | 0.16 | 0.17 | 0.18 | 0.749 | 0.114 | 17.38 | 2.5 |
| 15.5 | 0.61 | 0.54 | 0.58 | 0.14 | 0.14 | 0.16 | 0.764 | 0.098 | 15.46 | 2.1 |
| 16.0 | 0.64 | 0.57 | 0.60 | 0.12 | 0.13 | 0.14 | 0.780 | 0.084 | 13.65 | 1.8 |
| 16.5 | 0.66 | 0.59 | 0.64 | 0.12 | 0.12 | 0.12 | 0.797 | 0.075 | 12.59 | 1.5 |
| 17.0 | 0.68 | 0.62 | 0.66 | 0.11 | 0.11 | 0.12 | 0.810 | 0.068 | 11.77 | 1.3 |
| 17.5 | 0.69 | 0.63 | 0.68 | 0.10 | 0.10 | 0.10 | 0.819 | 0.062 | 10.93 | 1.1 |
| 18.0 | 0.71 | 0.65 | 0.69 | 0.09 | 0.08 | 0.09 | 0.830 | 0.054 | 9.81 | 1.0 |
| 18.5 | 0.72 | 0.68 | 0.71 | 0.08 | 0.07 | 0.08 | 0.840 | 0.048 | 8.92 | 0.8 |
| 19.0 | 0.73 | 0.69 | 0.72 | 0.07 | 0.06 | 0.07 | 0.846 | 0.041 | 7.90 | 0.7 |
| 19.5 | 0.75 | 0.71 | 0.74 | 0.05 | 0.05 | 0.06 | 0.857 | 0.031 | 6.13 | 0.6 |
| 20.0 | 0.77 | 0.73 | 0.76 | 0.04 | 0.04 | 0.05 | 0.869 | 0.026 | 5.19 | 0.5 |

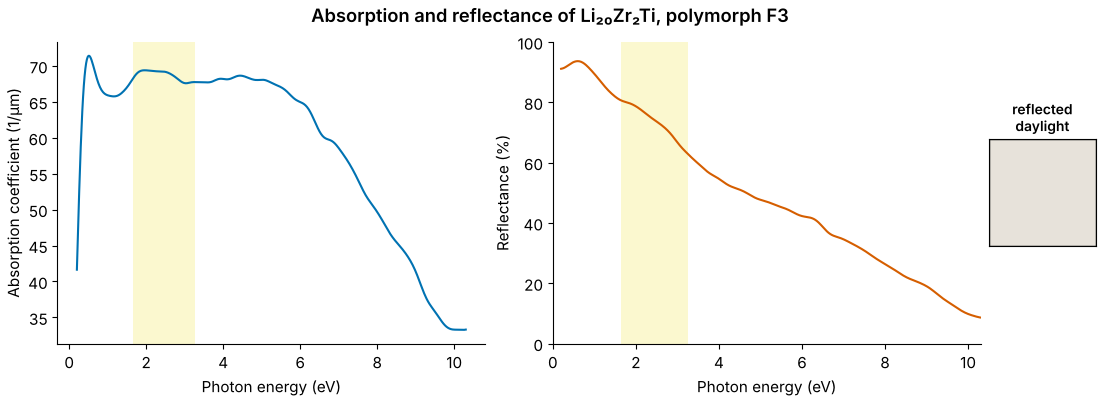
Ordering F3-4 (P1). The absorption coefficient of the mean permittivity (left), and the reflectance face on as a mean over polarisations, smoothed by 0.05 eV (middle). Yellow marks the visible range. The square is the colour of reflected daylight.

Reflected daylight has the CIELAB coordinates L* 90, a* 0, b* 4, which is light grey.

#### Energy loss and films

A fast electron loses energy in proportion to −Im(1/ε), which peaks at a plasmon, where ε₁ passes through zero. A peak at which ε₁ stays far from zero comes from transitions between bands, and the main plasmon can lie above the range shown. Local fields, which are left out, move such peaks.

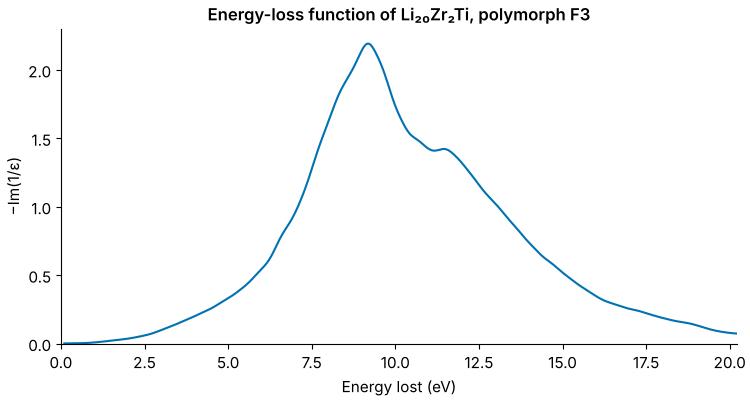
Ordering F3-4 (P1). The loss function of the mean permittivity, as fast electrons would see it at small angles, smoothed by 0.1 eV.

| Peak (eV) | −Im(1/ε) | ε₁ there | ε₂ there |
| --- | --- | --- | --- |
| 9.18 | 2.19 | 0.09 | 0.43 |

A free-standing film of thickness d passes the share |(1 − r²) e^(iδ) / (1 − r² e^(2iδ))|² of the light, with r = (√ε − 1)/(√ε + 1) and δ = 2π √ε d/λ. The table gives it in %, for the mean permittivity.

| Wavelength (nm) | 5 nm | 20 nm | 50 nm |
| --- | --- | --- | --- |
| 193 | 85.9 | 46.7 | 8.9 |
| 248 | 81.9 | 39.1 | 6.2 |
| 355 | 79.2 | 34.6 | 5.3 |
| 405 | 78.6 | 32.9 | 4.9 |
| 486 | 76.5 | 28.6 | 3.8 |
| 589 | 72.9 | 23.9 | 2.9 |
| 656 | 70.4 | 21.3 | 2.5 |
| 1064 | 62.2 | 14.1 | 1.6 |
| 1550 | 50.5 | 7.9 | 0.7 |
| 2500 | 23.8 | 2.4 | 0.2 |

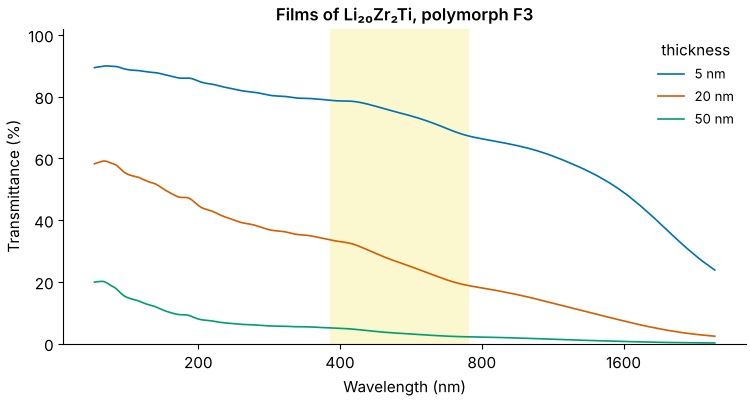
Ordering F3-4 (P1). The transmittance of free-standing films of fine grains. Yellow marks the visible range.

#### Error bars

Each value was found again on each mesh alone. Its error bar is their standard deviation. The meshes are close to each other, and all have the same count along a₃, so that covers only part of the sampling's error, and not the smearing, the functional or the assumed damping.

|  | Value | 7×4×2 | 8×4×2 | 9×5×2 | ± |
| --- | --- | --- | --- | --- | --- |
| Plasma edge along x, where ε₁ first rises through zero (eV) | 8.40 | 7.78 | 8.81 | 8.42 | 0.52 |
| Plasma edge along y, where ε₁ first rises through zero (eV) | 9.30 | 9.17 | 9.52 | 9.24 | 0.19 |
| Plasma energy of the free electrons, as a root mean square (eV) | 3.73 | 3.49 | 3.82 | 3.86 | 0.20 |
| Least principal plasma energy (eV) | 1.78 | 1.96 | 1.50 | 1.83 | 0.24 |
| Greatest principal plasma energy (eV) | 4.60 | 4.64 | 4.84 | 4.67 | 0.11 |
| Reflectance at 193 nm (%) | 39.9 | 37.9 | 41.5 | 39.9 | 1.8 |
| Reflectance at 450 nm (%) | 70.8 | 67.9 | 73.0 | 71.0 | 2.5 |
| Reflectance at 589 nm (%) | 77.7 | 75.8 | 78.8 | 78.2 | 1.6 |
| Reflectance at 1550 nm (%) | 92.4 | 91.3 | 93.0 | 92.6 | 0.9 |

### Means over the orderings

The weights are scaled to add to one: 0.972 and 0.028. The spread is the weighted standard deviation, and the error bar is the weighted mean of the orderings' own.

|  | F3-1 (P1) | F3-4 (P1) | Weighted mean | Spread |
| --- | --- | --- | --- | --- |
| Plasma energy of the free electrons, as a root mean square (eV) | 3.20 | 3.73 | 3.22 | 0.09 |
| Least principal plasma energy (eV) | 1.54 | 1.78 | 1.54 | 0.04 |
| Greatest principal plasma energy (eV) | 4.18 | 4.60 | 4.19 | 0.07 |
| Plasma edge along x, where ε₁ first rises through zero (eV) | 8.14 | 8.40 | 8.14 ± 0.48 | 0.04 |
| Reflectance at 193 nm (%) | 36.0 | 39.9 | 36.2 ± 1.4 | 0.6 |
| Reflectance at 450 nm (%) | 67.4 | 70.8 | 67.5 ± 2.8 | 0.6 |
| Reflectance at 589 nm (%) | 75.0 | 77.7 | 75.1 ± 1.2 | 0.4 |
| Reflectance at 1550 nm (%) | 91.9 | 92.4 | 91.9 ± 0.9 | 0.1 |

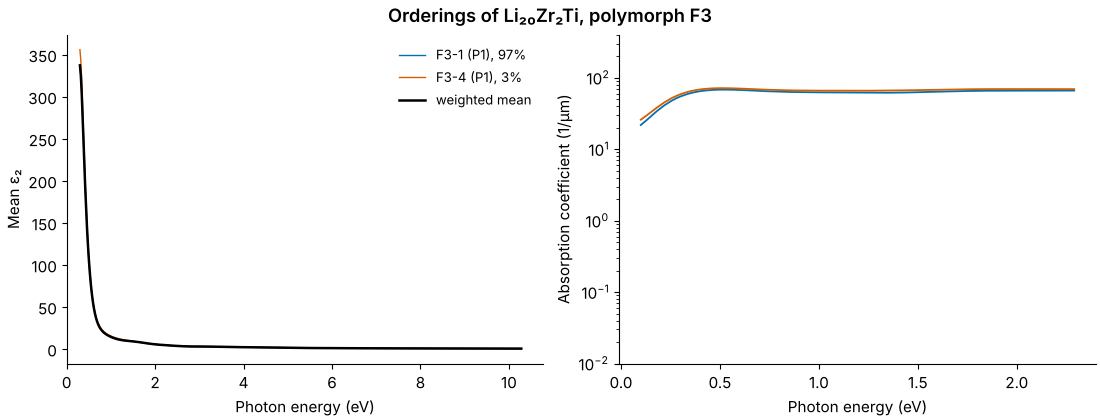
The mean ε₂ of each ordering, with the weight that it stands for at 300 K, and their weighted mean, smoothed by 0.05 eV (left), and each one's absorption near its edge (right). Any shift is each ordering's own.

### Limits

The means and the spread mix two methods: the principal plasma energies are BoltzTraP2's in F3-1 (P1) (1.538, 3.303 and 4.181 eV, from a separate interpolation of the bands), and VASP's rougher ones in F3-4 (P1).

The filling is smeared by 0.2 eV, which lowers the plasma energy of a band not much wider than that. The error bars don't cover it.

Along an axis with only two k-points symmetry can cancel the velocity, so VASP's plasma energy along it is probably too low, and a value near zero isn't a result.

n, k, α, the loss function and the films use the plain mean of ε, which is rough wherever ε₁ has unlike signs along the axes.



## Fermi surface and conduction of Li20Zr2Ti (F3)

The bands are VASP's, in r²SCAN, with a Hubbard U where the polymorph has one.

The values are those of state F3-1, which stands for 97% of the polymorph at 300 K. The other orderings are left out.

The cell, in Å, is the one relaxed in r²SCAN+rVV10, with 46 atoms. Tensors are in its Cartesian frame.

```
    3.0222     0.0320     0.0000
    1.5359     5.7438    -0.0119
    0.1423     0.6082    55.1404
```

The density was found in r²SCAN without spin polarisation or U, in VASP, with plane waves to 500 eV on an 11×6×2 mesh. The levels were then calculated on a 22×12×4 mesh, at 532 distinct points, and BoltzTraP2's Fourier series carried them to a 175×99×9 one. The series was made smooth as if the cell were 22 Å long, since the dispersion along a longer one would fade between the calculated points. All that took 11720 s on 60 CPUs (AMD EPYC). These are the levels of the 8 bands that come nearest to the Fermi level, in eV from VASP's value of it, at the 120 points where one is nearest.

| k | Band 85 | Band 87 | Band 88 | Band 89 | Band 91 | Band 94 | Band 97 | Band 99 |
| --- | --- | --- | --- | --- | --- | --- | --- | --- |
| (0.273, 0, 0) | −0.950 | −0.763 | −0.528 | −0.305 | −0.093 | 0.000 | 0.184 | 0.299 |
| (−0.273, 0.083, 0.25) | −0.897 | −0.744 | −0.603 | −0.567 | −0.471 | −0.238 | 0.000 | 0.112 |
| (0.409, 0.25, 0.25) | −0.585 | −0.303 | −0.112 | 0.000 | 0.281 | 0.791 | 1.129 | 1.305 |
| (0.5, 0.083, 0.5) | −0.069 | −0.028 | 0.000 | 0.052 | 0.195 | 0.459 | 0.694 | 0.772 |
| (0.5, 0.083, 0) | −0.069 | −0.025 | 0.001 | 0.059 | 0.211 | 0.452 | 0.692 | 0.776 |
| (−0.182, 0.083, 0) | −1.041 | −0.877 | −0.844 | −0.830 | −0.710 | −0.509 | −0.282 | −0.122 |
| (0.091, 0.167, 0) | −1.256 | −0.968 | −0.837 | −0.809 | −0.720 | −0.590 | −0.354 | −0.244 |
| (0.045, 0.333, 0) | −1.866 | −1.707 | −1.625 | −1.566 | −1.370 | −1.155 | −0.847 | −0.662 |
| (0.318, 0.333, 0) | −0.912 | −0.529 | −0.372 | −0.281 | 0.001 | 0.216 | 0.372 | 0.457 |
| (0.5, 0.333, 0) | −0.001 | 0.048 | 0.067 | 0.109 | 0.250 | 0.449 | 0.631 | 0.719 |
| (−0.273, 0.417, 0) | −1.283 | −1.106 | −1.079 | −1.027 | −0.901 | −0.614 | −0.375 | −0.088 |
| (0.182, 0.167, 0.25) | −1.031 | −0.743 | −0.598 | −0.394 | −0.246 | −0.118 | 0.001 | 0.139 |
| (−0.409, 0.167, 0.25) | −0.222 | −0.154 | −0.107 | −0.093 | 0.001 | 0.222 | 0.444 | 0.591 |
| (0.364, −0.417, 0.25) | −0.647 | −0.546 | −0.488 | −0.438 | −0.332 | 0.001 | 0.156 | 0.433 |
| (0.227, −0.083, 0.25) | −1.030 | −0.767 | −0.752 | −0.730 | −0.645 | −0.410 | −0.192 | −0.001 |
| (−0.182, 0.083, 0.5) | −1.051 | −0.876 | −0.867 | −0.813 | −0.675 | −0.447 | −0.296 | −0.109 |
| (0.455, 0.167, 0.5) | −0.259 | −0.001 | 0.115 | 0.316 | 0.495 | 0.731 | 0.900 | 1.024 |
| (−0.136, 0.417, 0.5) | −1.815 | −1.690 | −1.639 | −1.582 | −1.385 | −1.105 | −0.796 | −0.622 |
| (0.5, 0.25, 0) | 0.002 | 0.194 | 0.216 | 0.247 | 0.311 | 0.410 | 0.552 | 0.655 |
| (0.273, 0.333, 0) | −0.903 | −0.749 | −0.519 | −0.370 | −0.302 | −0.150 | 0.057 | 0.215 |
| (−0.182, 0.083, 0.25) | −1.056 | −0.875 | −0.861 | −0.815 | −0.690 | −0.487 | −0.307 | −0.124 |
| (−0.364, 0.167, 0.25) | −0.547 | −0.510 | −0.427 | −0.405 | −0.234 | −0.002 | 0.241 | 0.422 |
| (0.182, 0.333, 0.25) | −1.196 | −1.139 | −1.088 | −1.042 | −0.883 | −0.648 | −0.405 | −0.253 |
| (−0.409, 0.5, 0.25) | −0.369 | −0.102 | −0.002 | 0.243 | 0.290 | 0.411 | 0.607 | 0.735 |
| (−0.455, −0.333, 0.25) | −0.261 | −0.002 | 0.124 | 0.297 | 0.452 | 0.659 | 0.875 | 1.004 |
| (−0.182, −0.167, 0.25) | −1.037 | −0.720 | −0.576 | −0.470 | −0.251 | −0.124 | 0.002 | 0.131 |
| (0.182, −0.083, 0.25) | −1.026 | −0.878 | −0.852 | −0.825 | −0.684 | −0.466 | −0.291 | −0.111 |
| (0.045, 0, 0.5) | −1.304 | −0.977 | −0.820 | −0.741 | −0.397 | −0.254 | −0.122 | −0.077 |
| (0.455, 0.25, 0.5) | −0.257 | 0.002 | 0.097 | 0.305 | 0.477 | 0.740 | 0.910 | 1.041 |
| (0.455, 0.333, 0.5) | −0.274 | −0.002 | 0.123 | 0.308 | 0.473 | 0.663 | 0.873 | 1.002 |
| (0.318, 0.417, 0.5) | −0.791 | −0.531 | −0.388 | −0.359 | −0.269 | −0.049 | 0.147 | 0.343 |
| (0.091, 0, 0) | −1.309 | −0.965 | −0.676 | −0.653 | −0.368 | −0.286 | −0.135 | −0.017 |
| (−0.045, 0.167, 0) | −1.382 | −1.323 | −1.265 | −1.226 | −1.083 | −0.863 | −0.626 | −0.379 |
| (−0.091, 0, 0.25) | −1.267 | −0.962 | −0.693 | −0.647 | −0.366 | −0.298 | −0.133 | −0.026 |
| (0.045, 0.083, 0.25) | −1.298 | −1.033 | −0.778 | −0.733 | −0.530 | −0.423 | −0.246 | −0.139 |
| (−0.318, 0.167, 0.25) | −0.822 | −0.779 | −0.704 | −0.619 | −0.529 | −0.305 | 0.003 | 0.191 |
| (−0.045, 0.167, 0.25) | −1.386 | −1.341 | −1.242 | −1.225 | −1.061 | −0.843 | −0.612 | −0.438 |
| (0.5, 0.333, 0.25) | 0.003 | 0.052 | 0.057 | 0.107 | 0.237 | 0.456 | 0.634 | 0.717 |
| (0.455, 0.417, 0.25) | −0.292 | 0.003 | 0.186 | 0.263 | 0.384 | 0.599 | 0.812 | 0.941 |
| (−0.091, 0.5, 0.25) | −1.971 | −1.854 | −1.747 | −1.626 | −1.501 | −1.199 | −0.969 | −0.695 |
| (−0.227, −0.333, 0.25) | −1.068 | −0.820 | −0.781 | −0.767 | −0.678 | −0.414 | −0.219 | −0.003 |
| (−0.409, −0.167, 0.25) | −0.582 | −0.300 | −0.118 | 0.003 | 0.282 | 0.786 | 1.117 | 1.251 |
| (0, 0, 0.5) | −1.314 | −0.995 | −0.848 | −0.775 | −0.417 | −0.164 | −0.140 | −0.122 |
| (0.045, 0.25, 0.5) | −1.561 | −1.452 | −1.408 | −1.355 | −1.189 | −0.974 | −0.679 | −0.556 |
| (0.182, 0.25, 0.5) | −1.030 | −0.803 | −0.713 | −0.678 | −0.627 | −0.423 | −0.276 | −0.061 |
| (−0.364, 0.25, 0.5) | −0.730 | −0.608 | −0.564 | −0.470 | −0.383 | −0.070 | 0.141 | 0.344 |
| (0.364, 0.5, 0.5) | −0.596 | −0.292 | −0.266 | −0.248 | −0.109 | 0.028 | 0.292 | 0.482 |
| (0.318, 0, 0) | −0.911 | −0.532 | −0.370 | −0.291 | 0.004 | 0.187 | 0.366 | 0.446 |
| (−0.409, 0.167, 0) | −0.223 | −0.174 | −0.117 | −0.067 | 0.004 | 0.229 | 0.406 | 0.589 |
| (0.5, 0.5, 0) | −0.168 | −0.104 | −0.082 | −0.004 | 0.166 | 0.373 | 0.730 | 0.816 |
| (0, 0, 0.25) | −1.330 | −1.018 | −0.818 | −0.774 | −0.403 | −0.168 | −0.143 | −0.114 |
| (0.045, 0, 0.25) | −1.328 | −0.992 | −0.798 | −0.743 | −0.401 | −0.250 | −0.114 | −0.081 |
| (0.136, 0.083, 0.25) | −1.199 | −0.863 | −0.590 | −0.491 | −0.272 | 0.041 | 0.102 | 0.187 |
| (0.045, 0.167, 0.25) | −1.265 | −1.078 | −1.070 | −1.047 | −0.924 | −0.733 | −0.513 | −0.321 |
| (0.5, 0.5, 0.25) | −0.161 | −0.109 | −0.071 | −0.004 | 0.156 | 0.386 | 0.730 | 0.816 |
| (−0.045, −0.333, 0.25) | −1.878 | −1.724 | −1.659 | −1.539 | −1.417 | −1.118 | −0.810 | −0.682 |
| (0.091, 0.25, 0.5) | −1.354 | −1.300 | −1.243 | −1.180 | −1.052 | −0.791 | −0.573 | −0.412 |
| (−0.227, 0.333, 0.5) | −1.470 | −1.356 | −1.278 | −1.223 | −1.078 | −0.838 | −0.560 | −0.338 |
| (0.5, 0.5, 0.5) | −0.151 | −0.118 | −0.061 | −0.004 | 0.150 | 0.395 | 0.731 | 0.815 |
| (0.136, 0.083, 0) | −1.220 | −0.885 | −0.563 | −0.493 | −0.270 | 0.040 | 0.102 | 0.188 |
| (−0.136, 0.083, 0) | −1.126 | −0.926 | −0.896 | −0.857 | −0.761 | −0.559 | −0.328 | −0.184 |
| (−0.136, 0.333, 0) | −1.808 | −1.677 | −1.606 | −1.491 | −1.328 | −1.073 | −0.772 | −0.601 |
| (0, 0.417, 0) | −2.120 | −1.943 | −1.823 | −1.786 | −1.550 | −1.271 | −0.957 | −0.777 |
| (0, 0.25, 0.25) | −1.680 | −1.580 | −1.525 | −1.429 | −1.310 | −1.051 | −0.736 | −0.558 |
| (−0.227, 0.25, 0.25) | −1.389 | −1.239 | −1.212 | −1.173 | −0.972 | −0.784 | −0.478 | −0.266 |
| (−0.182, 0.5, 0.25) | −1.669 | −1.472 | −1.427 | −1.366 | −1.153 | −0.957 | −0.708 | −0.525 |
| (0.273, −0.167, 0.25) | −1.023 | −0.948 | −0.922 | −0.864 | −0.710 | −0.437 | −0.174 | 0.005 |
| (0.273, 0.083, 0.5) | −0.990 | −0.630 | −0.528 | −0.400 | −0.005 | 0.305 | 0.488 | 0.569 |
| (−0.227, 0.25, 0.5) | −1.366 | −1.272 | −1.217 | −1.139 | −1.027 | −0.732 | −0.533 | −0.262 |
| (−0.364, 0.333, 0.5) | −0.766 | −0.612 | −0.582 | −0.505 | −0.358 | −0.095 | 0.158 | 0.317 |
| (0.045, 0, 0) | −1.342 | −1.018 | −0.760 | −0.743 | −0.387 | −0.237 | −0.139 | −0.056 |
| (−0.455, 0.25, 0) | −0.059 | 0.014 | 0.058 | 0.105 | 0.146 | 0.204 | 0.273 | 0.411 |
| (0.273, 0, 0.25) | −0.958 | −0.683 | −0.572 | −0.275 | −0.109 | −0.006 | 0.155 | 0.312 |
| (0.182, 0.25, 0.25) | −1.032 | −0.793 | −0.711 | −0.698 | −0.616 | −0.392 | −0.241 | −0.086 |
| (−0.455, 0.25, 0.25) | −0.049 | 0.018 | 0.043 | 0.110 | 0.149 | 0.203 | 0.281 | 0.407 |
| (−0.455, 0.333, 0.25) | 0.006 | 0.105 | 0.129 | 0.150 | 0.161 | 0.225 | 0.326 | 0.444 |
| (0.318, 0.417, 0.25) | −0.819 | −0.494 | −0.438 | −0.359 | −0.263 | −0.041 | 0.122 | 0.349 |
| (−0.364, 0.5, 0.25) | −0.623 | −0.304 | −0.279 | −0.247 | −0.109 | 0.034 | 0.294 | 0.524 |
| (0.227, −0.333, 0.25) | −1.509 | −1.352 | −1.275 | −1.210 | −1.074 | −0.840 | −0.532 | −0.330 |
| (−0.364, −0.333, 0.25) | −0.653 | −0.434 | −0.303 | −0.171 | 0.303 | 0.618 | 0.731 | 0.857 |
| (0.5, −0.083, 0.25) | −0.066 | −0.032 | 0.006 | 0.056 | 0.207 | 0.456 | 0.697 | 0.771 |
| (−0.455, −0.083, 0.25) | −0.304 | −0.006 | 0.189 | 0.295 | 0.473 | 0.680 | 0.859 | 0.966 |
| (0.136, 0.083, 0.5) | −1.189 | −0.830 | −0.629 | −0.491 | −0.273 | 0.043 | 0.108 | 0.187 |
| (−0.318, 0.167, 0.5) | −0.827 | −0.746 | −0.707 | −0.620 | −0.539 | −0.263 | 0.006 | 0.180 |
| (0.091, 0.5, 0.5) | −1.988 | −1.837 | −1.758 | −1.634 | −1.485 | −1.198 | −0.948 | −0.690 |
| (0.227, 0, 0) | −1.044 | −0.695 | −0.597 | −0.501 | −0.240 | −0.140 | 0.032 | 0.150 |
| (0.364, 0.083, 0) | −0.695 | −0.458 | −0.284 | −0.241 | 0.244 | 0.631 | 0.839 | 0.919 |
| (0.409, 0.167, 0) | −0.574 | −0.329 | −0.108 | 0.007 | 0.285 | 0.793 | 1.114 | 1.251 |
| (−0.364, 0.167, 0) | −0.547 | −0.497 | −0.443 | −0.406 | −0.236 | 0.007 | 0.219 | 0.404 |
| (0.136, 0.25, 0) | −1.142 | −1.059 | −1.030 | −0.968 | −0.835 | −0.671 | −0.422 | −0.213 |
| (−0.364, 0.25, 0) | −0.720 | −0.604 | −0.567 | −0.515 | −0.358 | −0.054 | 0.157 | 0.319 |
| (−0.364, 0.333, 0) | −0.739 | −0.628 | −0.582 | −0.482 | −0.370 | −0.099 | 0.148 | 0.343 |
| (−0.364, 0.333, 0.25) | −0.742 | −0.664 | −0.589 | −0.466 | −0.384 | −0.061 | 0.172 | 0.372 |
| (0.455, 0.5, 0.25) | −0.200 | 0.069 | 0.168 | 0.228 | 0.307 | 0.518 | 0.721 | 0.762 |
| (0.091, −0.167, 0.25) | −1.421 | −1.338 | −1.256 | −1.218 | −1.121 | −0.851 | −0.629 | −0.390 |
| (0, −0.083, 0.25) | −1.343 | −1.016 | −0.843 | −0.779 | −0.698 | −0.537 | −0.373 | −0.185 |
| (0.091, −0.083, 0.25) | −1.288 | −0.927 | −0.914 | −0.886 | −0.772 | −0.645 | −0.371 | −0.249 |
| (−0.136, −0.083, 0.25) | −1.204 | −0.849 | −0.605 | −0.492 | −0.270 | 0.042 | 0.105 | 0.187 |
| (0, 0.167, 0.5) | −1.324 | −1.252 | −1.194 | −1.161 | −1.024 | −0.840 | −0.629 | −0.407 |
| (−0.045, 0.167, 0.5) | −1.385 | −1.331 | −1.265 | −1.228 | −1.079 | −0.839 | −0.651 | −0.442 |
| (0.273, 0.5, 0.5) | −1.131 | −1.078 | −0.981 | −0.932 | −0.808 | −0.549 | −0.311 | −0.007 |
| (−0.273, 0.167, 0) | −1.036 | −0.971 | −0.885 | −0.852 | −0.702 | −0.419 | −0.181 | 0.008 |
| (0.409, 0.25, 0) | −0.576 | −0.326 | −0.109 | 0.008 | 0.274 | 0.789 | 1.138 | 1.313 |
| (−0.136, 0.167, 0.25) | −1.380 | −1.283 | −1.260 | −1.211 | −1.019 | −0.776 | −0.527 | −0.383 |
| (−0.318, −0.417, 0.25) | −0.798 | −0.528 | −0.386 | −0.361 | −0.266 | −0.064 | 0.153 | 0.316 |
| (0.091, 0.167, 0.5) | −1.240 | −0.952 | −0.837 | −0.810 | −0.741 | −0.587 | −0.370 | −0.186 |
| (−0.409, 0.417, 0.5) | −0.193 | −0.116 | −0.083 | −0.044 | 0.053 | 0.244 | 0.477 | 0.589 |
| (0.091, 0.083, 0) | −1.317 | −0.961 | −0.677 | −0.648 | −0.342 | −0.216 | −0.093 | −0.009 |
| (−0.091, 0.083, 0) | −1.243 | −0.966 | −0.919 | −0.890 | −0.765 | −0.612 | −0.368 | −0.276 |
| (0.364, 0.25, 0) | −0.690 | −0.454 | −0.282 | −0.238 | 0.199 | 0.722 | 1.010 | 1.154 |
| (0.455, 0.417, 0) | −0.268 | 0.009 | 0.189 | 0.250 | 0.374 | 0.600 | 0.805 | 0.941 |
| (0.091, 0.25, 0.25) | −1.360 | −1.311 | −1.215 | −1.192 | −1.028 | −0.778 | −0.535 | −0.403 |
| (−0.227, 0.417, 0.25) | −1.506 | −1.369 | −1.279 | −1.211 | −1.085 | −0.834 | −0.512 | −0.339 |
| (0.136, −0.333, 0.25) | −1.836 | −1.633 | −1.588 | −1.551 | −1.307 | −1.099 | −0.801 | −0.560 |
| (0.5, −0.333, 0.25) | 0.009 | 0.047 | 0.069 | 0.107 | 0.247 | 0.450 | 0.631 | 0.728 |
| (−0.273, −0.333, 0.25) | −0.932 | −0.715 | −0.539 | −0.369 | −0.297 | −0.150 | 0.086 | 0.188 |
| (−0.091, −0.167, 0.25) | −1.289 | −0.924 | −0.838 | −0.807 | −0.751 | −0.608 | −0.333 | −0.196 |
| (0.364, 0.083, 0.5) | −0.681 | −0.413 | −0.380 | −0.183 | 0.229 | 0.663 | 0.823 | 0.911 |
| (−0.136, 0.167, 0.5) | −1.385 | −1.298 | −1.241 | −1.192 | −1.015 | −0.833 | −0.552 | −0.374 |
| (0.045, 0.333, 0.5) | −1.868 | −1.752 | −1.642 | −1.523 | −1.392 | −1.051 | −0.847 | −0.650 |

For the density VASP printed:

```
       N       E                     dE             d eps       ncg     rms          rms(c)
DAV:   1    -0.127511345245E+04   -0.12751E+04   -0.46189E+03 33915   0.124E+02    0.716E+01
DAV:   2    -0.580077181974E+03    0.69504E+03   -0.76660E+02 28950   0.466E+01    0.387E+01
DAV:   3    -0.955545136523E+03   -0.37547E+03   -0.11570E+04 32820   0.311E+01    0.121E+02
DAV:   4    -0.374369782253E+03    0.58118E+03   -0.14674E+03 34710   0.195E+02    0.680E+01
DAV:   5    -0.347879975333E+03    0.26490E+02   -0.48515E+02 33660   0.510E+01    0.313E+01
DAV:   6    -0.364763146344E+03   -0.16883E+02   -0.23637E+02 30210   0.318E+01    0.328E+01
DAV:   7    -0.299234454431E+03    0.65529E+02   -0.23986E+02 31485   0.174E+01    0.234E+01
DAV:   8    -0.322779497469E+03   -0.23545E+02   -0.15902E+02 29685   0.204E+01    0.236E+01
DAV:   9    -0.303149228490E+03    0.19630E+02   -0.35994E+01 32415   0.828E+00    0.147E+01
DAV:  10    -0.307266666924E+03   -0.41174E+01   -0.10203E+01 29640   0.457E+00    0.164E+01
DAV:  11    -0.300954994232E+03    0.63117E+01   -0.57005E+00 32625   0.367E+00    0.109E+01
DAV:  12    -0.298713736299E+03    0.22413E+01   -0.17529E+00 32550   0.192E+00    0.887E+00
DAV:  13    -0.297992518198E+03    0.72122E+00   -0.32383E-01 33555   0.165E+00    0.845E+00
DAV:  14    -0.296634627717E+03    0.13579E+01   -0.79897E-01 31290   0.175E+00    0.717E+00
DAV:  15    -0.293358677731E+03    0.32759E+01   -0.10618E+01 29580   0.248E+00    0.291E+00
DAV:  16    -0.293156198481E+03    0.20248E+00   -0.67409E-01 30060   0.164E+00    0.178E+00
DAV:  17    -0.293218271610E+03   -0.62073E-01   -0.11004E-01 30045   0.662E-01    0.178E+00
DAV:  18    -0.293165738673E+03    0.52533E-01   -0.12053E-01 31770   0.677E-01    0.138E+00
DAV:  19    -0.293100372451E+03    0.65366E-01   -0.87346E-01 34065   0.128E+00    0.126E+00
DAV:  20    -0.293087224196E+03    0.13148E-01   -0.96601E-02 30360   0.537E-01    0.740E-01
DAV:  21    -0.293084097494E+03    0.31267E-02   -0.20879E-02 31350   0.310E-01    0.577E-01
DAV:  22    -0.293082061907E+03    0.20356E-02   -0.70430E-03 29715   0.189E-01    0.393E-01
DAV:  23    -0.293081915917E+03    0.14599E-03   -0.12413E-03 31605   0.103E-01    0.303E-01
DAV:  24    -0.293081872663E+03    0.43254E-04   -0.18730E-03 28590   0.157E-01    0.172E-01
DAV:  25    -0.293081155169E+03    0.71749E-03   -0.10632E-02 28080   0.141E-01    0.736E-02
DAV:  26    -0.293080941436E+03    0.21373E-03   -0.50463E-04 24885   0.707E-02    0.490E-02
DAV:  27    -0.293081084794E+03   -0.14336E-03   -0.18860E-04 15780   0.481E-02    0.452E-02
DAV:  28    -0.293080986088E+03    0.98705E-04   -0.10821E-03 14745   0.511E-02    0.180E-02
DAV:  29    -0.293081017777E+03   -0.31689E-04   -0.20892E-05 14625   0.352E-02    0.122E-02
DAV:  30    -0.293081013840E+03    0.39370E-05   -0.12669E-05 14130   0.256E-02
   1 F= -.29308101E+03 E0= -.29302231E+03  d E =-.117402E+00
```

### The Fermi surface

Counting the electrons on the fine mesh at 300 K puts the Fermi level +2 meV from VASP's. The sheets are:

| Band | Share of the zone filled | States per eV and cell | Speed (10⁶ m/s) | Width (eV) |
| --- | --- | --- | --- | --- |
| 84 | 0.994 | 0.325 | 0.25 | 2.23 |
| 85 | 0.975 | 0.652 | 0.32 | 2.21 |
| 86 | 0.950 | 0.897 | 0.36 | 2.18 |
| 87 | 0.910 | 1.19 | 0.41 | 2.18 |
| 88 | 0.857 | 0.978 | 0.49 | 2.08 |
| 89 | 0.813 | 0.791 | 0.51 | 2.17 |
| 90 | 0.765 | 0.866 | 0.46 | 2.14 |
| 91 | 0.711 | 0.989 | 0.46 | 2.13 |
| 92 | 0.662 | 0.852 | 0.50 | 2.15 |
| 93 | 0.636 | 0.809 | 0.56 | 2.17 |
| 94 | 0.611 | 0.802 | 0.56 | 2.12 |
| 95 | 0.586 | 0.697 | 0.63 | 2.13 |
| 96 | 0.559 | 0.883 | 0.51 | 2.12 |
| 97 | 0.533 | 0.861 | 0.51 | 2.19 |
| 98 | 0.489 | 0.903 | 0.47 | 2.08 |
| 99 | 0.455 | 1.11 | 0.39 | 2.12 |
| 100 | 0.407 | 1.22 | 0.36 | 2.04 |
| 101 | 0.350 | 1.51 | 0.30 | 1.97 |
| 102 | 0.291 | 1.64 | 0.28 | 1.89 |
| 103 | 0.215 | 1.74 | 0.27 | 1.86 |
| 104 | 0.145 | 1.52 | 0.23 | 1.72 |
| 105 | 0.078 | 1.35 | 0.18 | 1.69 |
| 106 | 0.010 | 0.580 | 0.11 | 1.62 |

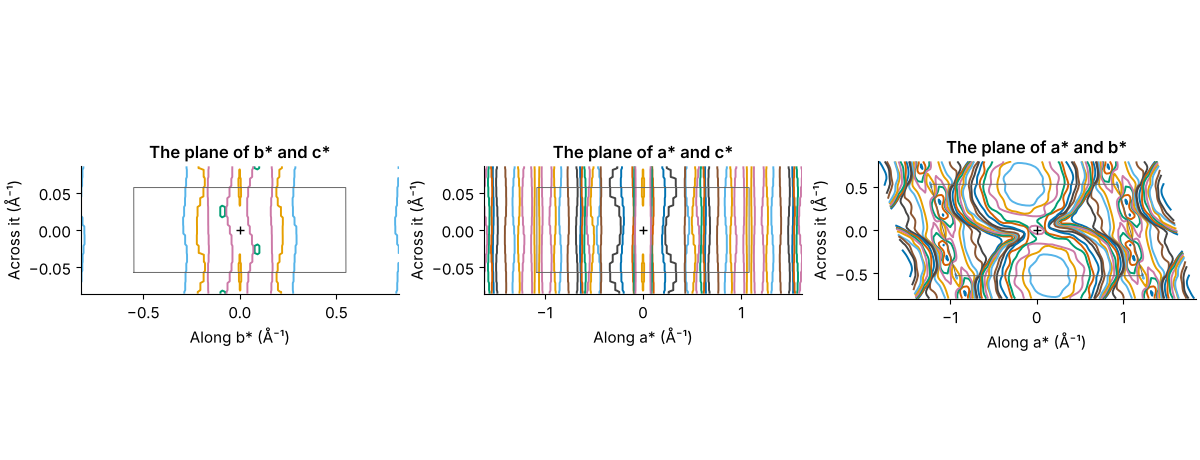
The Fermi surface of Li20Zr2Ti (F3), cut by three planes through Γ, which the cross marks. The grey outline is one cell of the reciprocal lattice, whose a*, b* and c* lie along the Cartesian directions (0.97, −0.26, 0.00), (−0.01, 1.00, −0.01) and (0.00, 0.00, 1.00). A long, thin plane is stretched, so its two axes have different scales. Colours tell neighbouring bands apart, and repeat.

### Conduction

With one time τ between collisions, σ/τ = e² ∑ vv (−∂f/∂E) over a unit volume. At 300 K, in 10¹⁹ S/(m s), it is:

```
   35.713     0.390    -0.033
    0.390    22.301     0.045
   -0.033     0.045     4.834
```

Each principal value gives a plasma energy ħ√(σ/τε₀). With one free path λ instead, σ/λ is the same sum with each term over its speed. In 10¹⁴ S/m² it is:

```
    7.986     0.107    -0.007
    0.107     4.727     0.000
   -0.007     0.000     1.395
```

23 bands cross the Fermi level, with 0.50 states per eV and atom and a root mean square speed of 0.40×10⁶ m/s. The unscreened plasma energies along the principal axes are 1.5, 3.3 and 4.2 eV. The product of the resistivity and the free path is 21×10⁻¹⁶ Ω m², the inverse of the mean σ/λ, which is for grains side by side.

| T (K) | Fermi level (meV) | States per eV and atom | σ/τ (S/(m s)) | σ/τ on the coarser mesh | S (μV/K) | S on the coarser mesh |
| --- | --- | --- | --- | --- | --- | --- |
| 300 | +2 | 0.505 | 2.09×10²⁰ | 1.59×10²⁰ | +4.3 | +4.2 |
| 600 | 0 | 0.511 | 2.10×10²⁰ | 1.60×10²⁰ | +8.5 | +8.0 |
| 900 | −3 | 0.516 | 2.12×10²⁰ | 1.63×10²⁰ | +12.1 | +11.5 |

### Limits

Two bands touch within 0.1 eV of the Fermi level. The Fourier series rounds that crossing, which tends to make the density of states too high and the speeds too low. A mesh twice as coarse, on the same density, changes the mean σ/τ by 24%, and a Fourier series smooths the places where bands cross. Spin–orbit coupling is left out. The time between collisions wasn't calculated, since that needs the coupling to phonons, so no resistivity is predicted. One time for all carriers often gives a metal's Seebeck coefficient the wrong sign.
